# Simulated properties of KSe5Br3N4O3, polymorph S44 (part 1 of 2)

The nominal charges in KSe5Br3N4O3 are K +1, Se +4, Br -1, N -3 and O -2. A structure search gave the polymorphs and their orderings their names. “The learned potential” is the interatomic potential of that search. PET-MAD and PET-OMat are open learned potentials, and are named wherever they're used. Our DFT code, like VASP, is a plane-wave DFT code. These logs supplement a report on the compound, whose other calculations supply the inputs that aren't derived here.

S44, an ordered state, as relaxed in r²SCAN+rVV10 with no U, in fractional coordinates:
P1; a 6.642, b 10.200, c 13.234, α 74.5, β 82.5, γ 71.9
K 0.111 0.198 0.646
K 0.430 0.805 0.635
Se 0.081 0.360 0.869
Se 0.347 0.514 0.543
Se 0.897 0.416 0.020
Se 0.546 0.458 0.989
Se 0.628 0.936 0.812
Se 0.577 0.832 0.999
Se 0.905 0.948 0.520
Se 0.287 0.008 0.045
Se 0.997 0.934 0.036
Se 0.942 0.599 0.758
Br 0.602 0.180 0.488
Br 0.453 0.267 0.112
Br 0.729 0.501 0.588
Br 0.684 0.157 0.825
Br 0.027 0.742 0.186
Br 0.127 0.716 0.842
N 0.911 0.080 0.262
N 0.101 0.340 0.411
N 0.098 0.403 0.329
N 0.023 0.140 0.259
N 0.549 0.564 0.295
N 0.520 0.886 0.397
N 0.507 0.914 0.311
N 0.644 0.514 0.233
O 0.260 0.416 0.649
O 0.388 0.989 0.769
O 0.229 0.681 0.544
O 0.794 0.858 0.622
O 0.081 0.000 0.564
O 0.702 0.654 0.812
K has 7 or 8 Br/N/O at 2.61–3.62 Å; Se has 0 to 2 Br/O at 1.64–2.47 Å (uncounted ones from 2.56); N–N contacts of 1.10 Å; Se–Se contacts of 2.30–2.45 Å.
By those neighbours, the K polyhedra share corners and edges with one another and form chains; no two Se share an anion. All the bonds between cations and anions together form isolated groups and sheets.

A calculation below may use another cell or other axes, or relax the structure again.

## Elastic constants of KSe5Br3N4O3, polymorph S44

The elastic tensor says how hard the crystal is to deform in each way, and so whether it is mechanically stable, how stiff a polycrystal or a film of it would be, and how fast sound travels in it. It is found here by straining the cell a little, relaxing the atoms and reading the stress.

### The set-up

The calculations are in VASP, with the projector augmented-wave method, plane waves up to 600 eV and r²SCAN+rVV10. The cell has 32 atoms, and its k-mesh is 3×2×2, centred on Γ. There is no spin polarisation or spin–orbit coupling. Every distorted cell keeps that mesh and the same Fourier grids, of which the finer is 96×150×192, so that the errors of the grids cancel between cells. VASP calculates one fixed geometry at a time, which is called a point, and a quasi-Newton optimiser outside it moves the atoms between points, with a first guess at the curvatures that it corrects as it goes. The first point of a run starts from rough orbitals in PBE.

These settings move the minimum a little, so the cell was relaxed again, from where an earlier relaxation had ended, and then the atoms alone. The points' volumes were 820.50, 804.20, 820.99, 820.79, 820.87, 820.10, 819.33, 817.95, 817.92, 818.46, 818.80, 818.07, 818.15, 818.00, 817.79, 817.58, 815.37, 817.30, 817.45, 817.51, 817.41, 817.57, 818.15, 817.81, 817.81, 817.81, 817.81, 817.81, 817.81, 817.81, 817.81, 817.81, 817.81, 817.81, 817.81, 817.81, 817.81, 817.81, 817.81, 817.81, 817.81, 817.81 and 817.81 Å³. The second is a deliberate change, which tests the stress against the energy. A soft crystal's stress depends strongly on where its atoms sit, so the limit on forces is 3 meV/Å, or 6 after eight points. VASP's input for the last of these points was:

```
ENCUT = 600
PREC = Normal
LASPH = True
GGA_COMPAT = False
LMAXMIX = 6
LREAL = False
ISIF = 2
ALGO = Normal
EDIFF = 1.6e-06
NELM = 100
NELMIN = 14
NBANDS = 127
ISMEAR = 0
SIGMA = 0.03
NGXF = 96
NGYF = 150
NGZF = 192
NGX = 48
NGY = 64
NGZ = 90
AMIX = 0.4
AMIX_MAG = 0.6
BMIX_MAG = 0.3
AMIN = 0.1
METAGGA = R2SCAN
LUSE_VDW = True
IVDW_NL = 2
BPARAM = 11.95
CPARAM = 0.0093
```

At the first point the electrons settled in these cycles, whose columns are the step, the energy in eV, its change, the change of the band energy, the number of evaluations, and the residuals of the orbitals and of the density:

```
DAV:   1    -0.357187683964E+03   -0.35719E+03   -0.41444E+00  2608   0.128E+01    0.166E+00
DAV:   2    -0.357148958854E+03    0.38725E-01   -0.53777E-01  3056   0.442E+00    0.961E-01
DAV:   3    -0.357145448726E+03    0.35101E-02   -0.90517E-02  3016   0.127E+00    0.703E-01
DAV:   4    -0.357141925655E+03    0.35231E-02   -0.23674E-02  3520   0.121E+00    0.311E-01
DAV:   5    -0.357139400786E+03    0.25249E-02   -0.10713E-02  3256   0.606E-01    0.161E-01
DAV:   6    -0.357139244585E+03    0.15620E-03   -0.41354E-03  3264   0.305E-01    0.915E-02
DAV:   7    -0.357138854681E+03    0.38990E-03   -0.57648E-04  3096   0.155E-01    0.401E-02
DAV:   8    -0.357138667923E+03    0.18676E-03   -0.34840E-04  2840   0.947E-02    0.284E-02
DAV:   9    -0.357138633778E+03    0.34145E-04   -0.23600E-04  3160   0.700E-02    0.167E-02
DAV:  10    -0.357138640028E+03   -0.62502E-05   -0.82363E-05  3232   0.384E-02    0.739E-03
DAV:  11    -0.357138640251E+03   -0.22297E-06   -0.10849E-05  2584   0.195E-02
```

For each point the next listing has VASP's last cycle, its energy in eV and its stress, and then the largest force. The stress is in kbar, in the order xx, yy, zz, xy, yz, zx, and is positive in compression. Below, stresses are multiplied by −0.1, to be in GPa and positive in tension, and are put in the order xx, yy, zz, yz, xz, xy.

```
point 1
DAV:  11    -0.357138640251E+03   -0.22297E-06   -0.10849E-05  2584   0.195E-02
   1 F= -.35713864E+03 E0= -.35713864E+03  d E =-.705312E-31
  in kB      -0.43932    -1.21711    -1.01415    -0.07243    -0.05910    -0.14154
  largest force 71.0 meV/Å
point 2
DAV:  12    -0.357128704278E+03   -0.17055E-06   -0.19952E-06  1264   0.791E-03
   1 F= -.35712870E+03 E0= -.35712870E+03  d E =-.261463E-27
  in kB       1.33038     0.55922     0.61604    -0.16742     0.01945    -0.26638
  largest force 77.9 meV/Å
point 3
DAV:  12    -0.357141085258E+03   -0.94882E-06   -0.36312E-06  1928   0.974E-03
   1 F= -.35714109E+03 E0= -.35714109E+03  d E =-.167673E-23
  in kB      -0.95582    -0.94474    -1.08558     0.13478    -0.05027     0.06866
  largest force 50.1 meV/Å
point 4
DAV:   9    -0.357142387548E+03    0.16994E-06   -0.29298E-06  1608   0.851E-03
   1 F= -.35714239E+03 E0= -.35714239E+03  d E =-.923861E-23
  in kB      -0.81511    -0.74694    -0.92987    -0.01095    -0.03903    -0.12239
  largest force 15.5 meV/Å
point 5
DAV:   8    -0.357142812720E+03    0.20515E-06   -0.89960E-06  2128   0.158E-02
   1 F= -.35714281E+03 E0= -.35714281E+03  d E =-.182143E-22
  in kB      -0.87980    -0.87522    -0.90601    -0.04695    -0.00877    -0.04423
  largest force 17.8 meV/Å
point 6
DAV:   9    -0.357143155412E+03    0.13370E-07   -0.11634E-06  1216   0.969E-03
   1 F= -.35714316E+03 E0= -.35714316E+03  d E =-.963191E-22
  in kB      -0.88287    -0.89522    -0.90758    -0.02536    -0.00203    -0.00147
  largest force 25.6 meV/Å
point 7
DAV:   9    -0.357143600104E+03    0.85874E-07   -0.11504E-06  1392   0.876E-03
   1 F= -.35714360E+03 E0= -.35714360E+03  d E =-.189593E-21
  in kB      -0.93785    -0.95014    -1.03466     0.01548    -0.03146     0.01748
  largest force 61.5 meV/Å
point 8
DAV:   9    -0.357144091328E+03    0.27555E-06   -0.65062E-06  2472   0.156E-02
   1 F= -.35714409E+03 E0= -.35714409E+03  d E =-.857934E-22
  in kB      -1.16689    -1.18672    -1.41001     0.04826    -0.16645     0.12408
  largest force 253.3 meV/Å
point 9
DAV:   7    -0.357144565189E+03    0.10212E-05   -0.57044E-06  2336   0.236E-02
   1 F= -.35714457E+03 E0= -.35714457E+03  d E =-.465127E-22
  in kB      -1.04726    -1.04874    -1.20326     0.02920    -0.07360     0.08098
  largest force 132.6 meV/Å
point 10
DAV:   9    -0.357144922265E+03   -0.53881E-06   -0.10263E-05  2832   0.180E-02
   1 F= -.35714492E+03 E0= -.35714492E+03  d E =-.278136E-22
  in kB      -1.05638    -1.01056    -1.20724    -0.05105    -0.01970     0.02431
  largest force 104.2 meV/Å
point 11
DAV:   9    -0.357145114189E+03    0.30389E-06   -0.26400E-06  1608   0.121E-02
   1 F= -.35714511E+03 E0= -.35714511E+03  d E =-.596518E-22
  in kB      -0.89117    -0.79678    -0.79898    -0.05795     0.07682    -0.06568
  largest force 107.4 meV/Å
point 12
DAV:   8    -0.357145203231E+03   -0.14684E-05   -0.16383E-06  1504   0.123E-02
   1 F= -.35714520E+03 E0= -.35714520E+03  d E =-.704725E-22
  in kB      -1.00326    -1.11938    -1.15498     0.04909    -0.16876     0.09934
  largest force 162.4 meV/Å
point 13
DAV:   8    -0.357145330444E+03    0.53857E-07   -0.98799E-06  2296   0.142E-02
   1 F= -.35714533E+03 E0= -.35714533E+03  d E =-.624409E-22
  in kB      -0.81588    -0.86830    -0.83024     0.04308    -0.01247     0.03071
  largest force 38.5 meV/Å
point 14
DAV:   7    -0.357145411969E+03    0.60443E-06   -0.44847E-06  2192   0.220E-02
   1 F= -.35714541E+03 E0= -.35714541E+03  d E =-.617376E-22
  in kB      -0.93381    -0.88827    -0.94183    -0.02045    -0.00620     0.01975
  largest force 37.6 meV/Å
point 15
DAV:   7    -0.357145418104E+03    0.67703E-06   -0.47102E-06  2232   0.214E-02
   1 F= -.35714542E+03 E0= -.35714542E+03  d E =-.945397E-22
  in kB      -0.98429    -0.97416    -1.04389     0.00426    -0.08503     0.03212
  largest force 78.5 meV/Å
point 16
DAV:   6    -0.357145431169E+03   -0.50963E-06   -0.11914E-05  2800   0.157E-02
   1 F= -.35714543E+03 E0= -.35714543E+03  d E =-.364817E-22
  in kB      -0.91404    -0.95425    -0.98349     0.02074    -0.08597     0.02226
  largest force 74.3 meV/Å
point 17
DAV:  11    -0.357130088865E+03   -0.10202E-05   -0.62715E-06  2184   0.106E-02
   1 F= -.35713009E+03 E0= -.35713009E+03  d E =-.516969E-29
  in kB      -1.97264    -3.61574    -3.59588     0.21905    -1.26550     0.49853
  largest force 1504.8 meV/Å
point 18
DAV:  11    -0.357144721972E+03    0.43474E-06   -0.66995E-06  2360   0.104E-02
   1 F= -.35714472E+03 E0= -.35714472E+03  d E =-.112823E-23
  in kB      -0.52585    -0.59492    -0.32917     0.04470     0.20107    -0.11103
  largest force 251.9 meV/Å
point 19
DAV:   8    -0.357145553293E+03    0.14025E-05   -0.10510E-05  2608   0.202E-02
   1 F= -.35714555E+03 E0= -.35714555E+03  d E =-.109085E-22
  in kB      -0.81539    -0.82784    -0.80752     0.02076     0.03203     0.00321
  largest force 34.5 meV/Å
point 20
DAV:   6    -0.357145566065E+03    0.11918E-05   -0.58756E-06  2040   0.119E-02
   1 F= -.35714557E+03 E0= -.35714557E+03  d E =-.125589E-22
  in kB      -0.82924    -0.85020    -0.81401     0.03182     0.01000    -0.00285
  largest force 43.2 meV/Å
point 21
DAV:   7    -0.357145477971E+03    0.13596E-05   -0.60251E-06  2368   0.191E-02
   1 F= -.35714548E+03 E0= -.35714548E+03  d E =-.612734E-23
  in kB      -0.82978    -0.89935    -0.81888     0.06716    -0.06221     0.01532
  largest force 52.7 meV/Å
point 22
DAV:   7    -0.357145580065E+03    0.82736E-06   -0.11747E-06  1256   0.967E-03
   1 F= -.35714558E+03 E0= -.35714558E+03  d E =-.699666E-23
  in kB      -0.88236    -0.89660    -0.88694     0.02271    -0.03517     0.03191
  largest force 25.7 meV/Å
point 23
DAV:  10    -0.357143158250E+03    0.15026E-06   -0.27324E-06  1680   0.731E-03
   1 F= -.35714316E+03 E0= -.35714316E+03  d E =-.123881E-22
  in kB      -1.22123    -0.78460    -1.24995    -0.32048     0.22042     0.11843
  largest force 206.2 meV/Å
point 24
DAV:  10    -0.357145687415E+03    0.28089E-07   -0.14158E-06  1416   0.700E-03
   1 F= -.35714569E+03 E0= -.35714569E+03  d E =-.674597E-23
  in kB      -0.88864    -0.87016    -0.91038     0.00866    -0.01582     0.01160
  largest force 17.6 meV/Å
point 25
DAV:   5    -0.357145687608E+03   -0.12664E-07   -0.10004E-07  1216   0.202E-03
   1 F= -.35714569E+03 E0= -.35714569E+03  d E =-.722316E-23
  in kB      -0.89305    -0.87648    -0.91185     0.00901    -0.01675     0.01097
  largest force 17.6 meV/Å
point 26
DAV:   6    -0.357145679892E+03    0.21319E-06   -0.14411E-05  3088   0.194E-02
   1 F= -.35714568E+03 E0= -.35714568E+03  d E =-.891265E-23
  in kB      -0.92126    -0.93122    -0.86737     0.01159    -0.02095    -0.01126
  largest force 17.1 meV/Å
point 27
DAV:  12    -0.357128990034E+03    0.29629E-06   -0.34027E-06  1872   0.122E-02
   1 F= -.35712899E+03 E0= -.35712899E+03  d E =-.256994E-23
  in kB      -2.25546    -2.29587    -1.15594    -0.33773     0.15553    -0.18380
  largest force 189.6 meV/Å
point 28
DAV:  12    -0.357145603768E+03    0.64399E-06   -0.21434E-06  1568   0.884E-03
   1 F= -.35714560E+03 E0= -.35714560E+03  d E =-.638818E-23
  in kB      -0.95403    -0.97111    -0.87152     0.02553    -0.01348    -0.00401
  largest force 27.2 meV/Å
point 29
DAV:  14    -0.357145672851E+03    0.10914E-10   -0.33721E-08  1216   0.126E-03
   1 F= -.35714567E+03 E0= -.35714567E+03  d E =-.123699E-22
  in kB      -0.95769    -0.95607    -0.90961     0.00218    -0.01638     0.01028
  largest force 20.6 meV/Å
point 30
DAV:  14    -0.357145719871E+03    0.87311E-10   -0.51304E-08  1216   0.151E-03
   1 F= -.35714572E+03 E0= -.35714572E+03  d E =-.122185E-22
  in kB      -0.95513    -0.89719    -0.92361    -0.02175     0.02215     0.00598
  largest force 10.7 meV/Å
point 31
DAV:  14    -0.357145727269E+03    0.25648E-09   -0.15802E-08  1216   0.866E-04
   1 F= -.35714573E+03 E0= -.35714573E+03  d E =-.849810E-23
  in kB      -0.92583    -0.93584    -0.95119     0.01127    -0.04941     0.03371
  largest force 51.5 meV/Å
point 32
DAV:  14    -0.357145738644E+03   -0.54533E-08   -0.14024E-08  1200   0.784E-04
   1 F= -.35714574E+03 E0= -.35714574E+03  d E =-.101697E-22
  in kB      -0.90741    -0.88476    -0.91142     0.00627    -0.01463     0.01888
  largest force 17.1 meV/Å
point 33
DAV:  14    -0.357145745387E+03   -0.89312E-09   -0.76083E-09  1120   0.590E-04
   1 F= -.35714575E+03 E0= -.35714575E+03  d E =-.988741E-23
  in kB      -0.91676    -0.88064    -0.91135    -0.00169    -0.00682     0.01355
  largest force 7.5 meV/Å
point 34
DAV:  14    -0.357145759966E+03   -0.52751E-10   -0.99291E-09  1192   0.752E-04
   1 F= -.35714576E+03 E0= -.35714576E+03  d E =-.102835E-22
  in kB      -0.94976    -0.91665    -0.93910    -0.00011    -0.01373     0.02065
  largest force 17.4 meV/Å
point 35
DAV:  14    -0.357145789264E+03   -0.14006E-08   -0.17280E-08  1168   0.847E-04
   1 F= -.35714579E+03 E0= -.35714579E+03  d E =-.980462E-23
  in kB      -0.97731    -0.90513    -0.97307    -0.01764     0.01344     0.03183
  largest force 6.7 meV/Å
point 36
DAV:  14    -0.357145807564E+03   -0.12969E-08   -0.11415E-08  1192   0.705E-04
   1 F= -.35714581E+03 E0= -.35714581E+03  d E =-.861023E-23
  in kB      -0.97041    -0.92510    -1.01786     0.00410    -0.01479     0.04293
  largest force 26.2 meV/Å
point 37
DAV:  14    -0.357145822524E+03   -0.54752E-09   -0.14036E-08  1216   0.850E-04
   1 F= -.35714582E+03 E0= -.35714582E+03  d E =-.848110E-23
  in kB      -0.95018    -0.88540    -0.97476     0.00727    -0.00525     0.05769
  largest force 15.1 meV/Å
point 38
DAV:  14    -0.357145831989E+03    0.39108E-09   -0.15508E-08  1192   0.789E-04
   1 F= -.35714583E+03 E0= -.35714583E+03  d E =-.680008E-23
  in kB      -0.92514    -0.86030    -0.94498    -0.00042     0.00386     0.06014
  largest force 6.3 meV/Å
point 39
DAV:  14    -0.357145841237E+03   -0.67121E-09   -0.11497E-08  1104   0.702E-04
   1 F= -.35714584E+03 E0= -.35714584E+03  d E =-.589407E-23
  in kB      -0.92901    -0.86370    -0.95490     0.00714     0.00310     0.07346
  largest force 7.9 meV/Å
point 40
DAV:  14    -0.357145852272E+03   -0.11132E-08   -0.10566E-08  1216   0.654E-04
   1 F= -.35714585E+03 E0= -.35714585E+03  d E =-.528847E-23
  in kB      -0.94937    -0.88095    -0.96282     0.00699     0.00353     0.07791
  largest force 8.6 meV/Å
point 41
DAV:  14    -0.357145866664E+03   -0.26248E-08   -0.15876E-08  1216   0.743E-04
   1 F= -.35714587E+03 E0= -.35714587E+03  d E =-.387000E-23
  in kB      -0.96730    -0.91444    -0.96883     0.01705    -0.01043     0.09708
  largest force 25.6 meV/Å
point 42
DAV:  14    -0.357145876921E+03   -0.92768E-09   -0.11772E-08  1216   0.688E-04
   1 F= -.35714588E+03 E0= -.35714588E+03  d E =-.253500E-23
  in kB      -0.95735    -0.88448    -0.95014     0.01520     0.01246     0.08346
  largest force 4.0 meV/Å
point 43
DAV:  14    -0.357145876929E+03    0.15825E-09   -0.23555E-10  1168   0.877E-05
   1 F= -.35714588E+03 E0= -.35714588E+03  d E =-.255070E-23
  in kB      -0.95730    -0.88449    -0.95001     0.01521     0.01253     0.08358
  largest force 3.9 meV/Å
```

The last point's cell, and its atoms' positions in Å and forces in eV/Å, follow. The atoms are in the order 8 N, 6 O, 2 K, 10 Se and 6 Br.

```
  volume of cell :      817.81
      direct lattice vectors                 reciprocal lattice vectors
     6.681848789  0.006711834 -0.047243836     0.149656762 -0.049169333 -0.007327196
     3.190147227  9.717406738 -0.050674949    -0.000283461  0.102868316 -0.025476453
     1.640845171  3.119770665 12.578691338     0.000560948  0.000229746  0.079369371

 POSITION                                       TOTAL-FORCE (eV/Angst)
 -----------------------------------------------------------------------------------
      6.78596      1.66393      3.27169        -0.000395      0.000628     -0.000517
      2.41036      4.59865      5.13593        -0.000305     -0.001947      0.003085
      2.50687      4.93568      4.09590         0.000109      0.001828     -0.003455
      1.08525      2.14828      3.26892         0.001293     -0.000470      0.000385
      6.02973      6.45111      3.62665         0.001440     -0.000741     -0.002152
      6.91984      9.84591      4.89297        -0.000313      0.000465      0.003475
      6.87942      9.86235      3.79654         0.000069     -0.000379     -0.003662
      6.30347      5.60738      2.98016        -0.001288      0.000558      0.002499
      4.07758      6.06907      8.08496        -0.000471     -0.000001     -0.000591
      7.01995     12.00397      9.61661         0.000739     -0.000399     -0.000438
      4.56333      8.31375      6.77074        -0.000335     -0.002882     -0.000368
      9.03167     10.28193      7.74366         0.001262      0.001087     -0.001961
      4.60944     11.45772      7.04588        -0.002412     -0.000971     -0.000719
      8.11714      8.90275     10.16604        -0.000293     -0.000232      0.000824
      2.41972      3.93022      8.10837        -0.000303     -0.000404      0.000097
      6.46115      9.80268      7.91982         0.000295      0.000585     -0.000187
      3.11901      6.20624     10.88772        -0.000230      0.000243     -0.000078
      4.81455      6.69203      6.75115         0.001094      0.002723      0.000328
      7.37670      4.09033      0.20173        -0.000422     -0.000177      0.000105
      6.77133      7.53134     12.36826         0.000341     -0.000869     -0.000202
      8.51641     11.62294     10.15838        -0.000245      0.000866      0.001389
      6.54109      8.15598     -0.01692        -0.001043      0.000953     -0.000748
      9.87864     10.83876      6.44155         0.000698      0.001074      0.002592
      1.99979      0.26311      0.54479        -0.000034     -0.001264     -0.000313
      9.70767      9.19264      0.37118         0.000960     -0.000207      0.000872
      9.43411      8.19953      9.45597         0.000197      0.000370     -0.000247
      5.35888      3.26904      6.09579         0.000022     -0.001079      0.000707
      4.09037      2.93508      1.32377         0.000001      0.000221     -0.000379
      7.37831      6.68812      7.36250        -0.000011     -0.000116     -0.000022
      6.43402      4.08806     10.32262        -0.000333     -0.000147      0.000248
      2.91404      7.85484      2.36612        -0.000101      0.000861     -0.000720
      4.51510      9.55989     10.55365         0.000016     -0.000179      0.000153
 -----------------------------------------------------------------------------------
    total drift:                                0.000572      0.001198      0.003494
```

This is the unstrained structure of polymorph S44. Reduced by its symmetry, with the conventional cell in Å and degrees and one atom of each site, it is:

```
P1; a 6.682, b 10.228, c 13.063, α 74.9, β 83.2, γ 71.8
K 0.109 0.197 0.646
K 0.427 0.805 0.634
Se 0.082 0.360 0.867
Se 0.342 0.515 0.540
Se 0.901 0.414 0.021
Se 0.552 0.458 0.987
Se 0.629 0.934 0.814
Se 0.578 0.838 0.004
Se 0.898 0.948 0.519
Se 0.282 0.013 0.044
Se 0.998 0.933 0.037
Se 0.939 0.600 0.758
Br 0.597 0.179 0.488
Br 0.458 0.267 0.108
Br 0.721 0.498 0.590
Br 0.686 0.156 0.824
Br 0.033 0.747 0.191
Br 0.128 0.713 0.842
N 0.910 0.086 0.264
N 0.097 0.342 0.410
N 0.102 0.403 0.328
N 0.033 0.137 0.261
N 0.559 0.570 0.293
N 0.516 0.886 0.394
N 0.517 0.916 0.307
N 0.646 0.499 0.241
O 0.253 0.417 0.645
O 0.390 0.988 0.770
O 0.225 0.681 0.542
O 0.789 0.858 0.622
O 0.075 0.998 0.564
O 0.703 0.655 0.813
K has 7 or 8 Br/N/O at 2.61–3.62 Å; Se has 0 to 2 Br/O at 1.64–2.47 Å; N–N contacts of 1.10 Å; Se–Se contacts of 2.31–2.45 Å.
```

Tensors and directions refer to the Cartesian frame of the conventional cell's vectors. In it the conventional cell's vectors, in Å, are:

```
a = 6.6818 0.0067 -0.0472
b = 3.1901 9.7174 -0.0507
c = 1.6408 3.1198 12.5787
```

### The strained cells

Hooke's law in Voigt's notation is σ = C ε, where the indices 1 to 6 stand for xx, yy, zz, yz, xz and xy, and a shear is the engineering strain, twice the tensor's entry. The symmetry of this cell leaves 21 independent constants. Each strain gives six stresses, and 6 strains fix them all. Each is taken with both signs, and half the difference of the two stresses is used, which cancels the stress at rest and the term of second order. In each run the first point has the atoms carried along by the strain, and the later ones relax them at a fixed cell. The last geometry is calculated again, from its own orbitals, since the stress settles later than the energy. The forces' change between such repeats is their noise, and can take them a little over the limit.

Strain 1 is ε₁ = 1%.

```
point 1
DAV:  11    -0.357116362326E+03    0.10779E-07   -0.87876E-06  2472   0.194E-02
   1 F= -.35711636E+03 E0= -.35711636E+03  d E =-.380413E-29
  in kB     -12.20435    -4.34694    -3.43797    -0.93690     0.00186    -0.05532
  largest force 1323.4 meV/Å
point 2
DAV:  10    -0.357140751470E+03    0.81118E-06   -0.80449E-06  2288   0.148E-02
   1 F= -.35714075E+03 E0= -.35714075E+03  d E =-.356627E-24
  in kB      -2.53685    -1.37327    -1.49623     0.13241     0.06488     0.21918
  largest force 61.3 meV/Å
point 3
DAV:  10    -0.357139925161E+03    0.77066E-06   -0.26278E-06  1560   0.108E-02
   1 F= -.35713993E+03 E0= -.35713993E+03  d E =-.650252E-21
  in kB      -1.91639    -1.45100    -1.11379     0.18440    -0.00730     0.00870
  largest force 95.1 meV/Å
point 4
DAV:   9    -0.357141587078E+03   -0.10640E-05   -0.14148E-05  2768   0.168E-02
   1 F= -.35714159E+03 E0= -.35714159E+03  d E =-.236015E-22
  in kB      -2.39727    -1.34046    -1.26976     0.21705     0.02494     0.10867
  largest force 12.8 meV/Å
point 5
DAV:  14    -0.357141586117E+03   -0.80090E-08   -0.51619E-08  1216   0.154E-03
   1 F= -.35714159E+03 E0= -.35714159E+03  d E =-.467705E-22
  in kB      -2.53856    -1.47517    -1.37627     0.16463     0.00460     0.09351
  largest force 8.4 meV/Å
point 6
DAV:  14    -0.357141684634E+03   -0.32524E-08   -0.34174E-08  1216   0.116E-03
   1 F= -.35714168E+03 E0= -.35714168E+03  d E =-.521582E-22
  in kB      -2.50024    -1.45042    -1.37400     0.18204     0.02300     0.09856
  largest force 4.5 meV/Å
point 7
DAV:  14    -0.357141707638E+03    0.42019E-09   -0.24107E-08  1216   0.944E-04
   1 F= -.35714171E+03 E0= -.35714171E+03  d E =-.396589E-22
  in kB      -2.48282    -1.44009    -1.38291     0.18678     0.02523     0.10718
  largest force 4.5 meV/Å
point 8
DAV:  14    -0.357141727683E+03    0.26739E-09   -0.10077E-08  1216   0.737E-04
   1 F= -.35714173E+03 E0= -.35714173E+03  d E =-.330074E-22
  in kB      -2.46936    -1.43114    -1.39335     0.19807     0.02817     0.11461
  largest force 5.8 meV/Å
point 9
DAV:  14    -0.357141750972E+03   -0.64028E-09   -0.23304E-08  1216   0.935E-04
   1 F= -.35714175E+03 E0= -.35714175E+03  d E =-.321240E-22
  in kB      -2.45592    -1.43255    -1.43358     0.20440     0.02793     0.11193
  largest force 12.6 meV/Å
point 10
DAV:  14    -0.357141758385E+03   -0.11914E-08   -0.77131E-09  1176   0.613E-04
   1 F= -.35714176E+03 E0= -.35714176E+03  d E =-.300189E-22
  in kB      -2.44971    -1.42566    -1.40882     0.20334     0.02025     0.10842
  largest force 6.8 meV/Å
point 11
DAV:  14    -0.357141764011E+03   -0.15643E-08   -0.86475E-09  1168   0.649E-04
   1 F= -.35714176E+03 E0= -.35714176E+03  d E =-.300979E-22
  in kB      -2.44561    -1.42633    -1.39357     0.20686     0.01813     0.10463
  largest force 2.0 meV/Å
point 12
DAV:  14    -0.357141764015E+03   -0.70941E-10   -0.34273E-10  1072   0.122E-04
   1 F= -.35714176E+03 E0= -.35714176E+03  d E =-.301169E-22
  in kB      -2.44561    -1.42639    -1.39346     0.20685     0.01811     0.10471
  largest force 2.0 meV/Å
```

The last point's cell, positions and forces are:

```
  volume of cell :      825.99
      direct lattice vectors                 reciprocal lattice vectors
     6.748667300  0.006711800 -0.047243800     0.148175011 -0.049169333 -0.007327196
     3.222048700  9.717406700 -0.050674900    -0.000280653  0.102868316 -0.025476454
     1.657253700  3.119770700 12.578691300     0.000555394  0.000229745  0.079369371

 POSITION                                       TOTAL-FORCE (eV/Angst)
 -----------------------------------------------------------------------------------
      6.85930      1.66468      3.26276        -0.001402     -0.000829      0.000303
      2.43891      4.59552      5.14847        -0.000819     -0.000316      0.001774
      2.52340      4.94029      4.10997         0.000677      0.000265     -0.001789
      1.09666      2.14000      3.27022         0.001645      0.000858     -0.000247
      6.09680      6.45419      3.62642         0.000177      0.000356      0.000157
      6.98160      9.85520      4.89004        -0.000019      0.000214      0.000727
      6.96838      9.86307      3.79283         0.000228     -0.000020     -0.001014
      6.36839      5.60467      2.98670        -0.000041     -0.000501      0.000089
      4.10845      6.06844      8.08281         0.000327     -0.000569      0.000304
      7.10062     12.00286      9.61741        -0.000065     -0.000013     -0.000375
      4.62034      8.31570      6.78388        -0.000383      0.001091      0.000391
      9.10402     10.26680      7.73181        -0.000248     -0.000356      0.000181
      4.62731     11.45972      7.09829         0.000458      0.000337      0.000321
      8.20368      8.90654     10.16292         0.000339      0.000240      0.000208
      2.44477      3.93250      8.12501        -0.000074      0.000237      0.000047
      6.52416      9.81028      7.92134         0.000258      0.000142     -0.000056
      3.13389      6.20766     10.88683         0.000349      0.000234      0.000172
      4.86543      6.69321      6.76127         0.000194     -0.000717     -0.000706
      7.43142      4.09154      0.19626        -0.000178     -0.000122      0.000390
      6.84366      7.53222     12.35700        -0.000058      0.000085     -0.000222
      8.60304     11.63057     10.15001         0.000089     -0.000043      0.000121
      6.63182      8.16815     -0.02140        -0.000201     -0.000115      0.000120
      9.97850     10.84104      6.45578        -0.000430     -0.000003     -0.000449
      2.03657      0.25840      0.54117         0.000148     -0.000045     -0.000060
      3.09839      9.17672      0.39528         0.000121      0.000048      0.000122
      9.51675      8.19994      9.45039        -0.000427     -0.000198     -0.000676
      5.41717      3.26438      6.09965        -0.000493     -0.000067     -0.000624
      4.13475      2.93460      1.30380        -0.000070     -0.000092      0.000190
      7.42957      6.67922      7.38890        -0.000305     -0.000122     -0.000056
      6.47680      4.09814     10.30232         0.000177      0.000137      0.000549
      2.95847      7.84584      2.33998         0.000069     -0.000073     -0.000035
      4.53993      9.55452     10.54220        -0.000041     -0.000043      0.000142
 -----------------------------------------------------------------------------------
    total drift:                                0.002304      0.000511      0.001848
```

Strain 1 reversed is ε₁ = −1%.

```
point 1
DAV:  11    -0.357115913038E+03   -0.58885E-06   -0.10880E-05  2640   0.192E-02
   1 F= -.35711591E+03 E0= -.35711591E+03  d E =-.303072E-30
  in kB      11.09562     2.80226     1.65631     1.06996     0.01923     0.29448
  largest force 1412.6 meV/Å
point 2
DAV:  10    -0.357139531923E+03    0.61876E-06   -0.40072E-06  1896   0.154E-02
   1 F= -.35713953E+03 E0= -.35713953E+03  d E =-.250203E-28
  in kB       0.80052    -0.47136    -0.41312    -0.25042     0.04531     0.03560
  largest force 138.4 meV/Å
point 3
DAV:  10    -0.357133567968E+03   -0.49924E-07   -0.98875E-06  2736   0.213E-02
   1 F= -.35713357E+03 E0= -.35713357E+03  d E =-.484003E-11
  in kB      -0.58059    -0.44987    -0.99014    -0.04139     0.06425     0.23197
  largest force 263.9 meV/Å
point 4
DAV:  10    -0.357141748876E+03    0.10626E-05   -0.53891E-06  2408   0.157E-02
   1 F= -.35714175E+03 E0= -.35714175E+03  d E =-.932177E-28
  in kB       0.82934    -0.07291    -0.47752    -0.19660    -0.08552    -0.01609
  largest force 43.5 meV/Å
point 5
DAV:  14    -0.357141705973E+03    0.43965E-08   -0.90750E-08  1216   0.222E-03
   1 F= -.35714171E+03 E0= -.35714171E+03  d E =-.304475E-27
  in kB       0.70587    -0.13160    -0.48743    -0.13930    -0.00684     0.05439
  largest force 19.5 meV/Å
point 6
DAV:  14    -0.357142027866E+03   -0.36471E-08   -0.35907E-08  1216   0.130E-03
   1 F= -.35714203E+03 E0= -.35714203E+03  d E =-.101463E-26
  in kB       0.70487    -0.19337    -0.51426    -0.18216    -0.00968     0.02641
  largest force 4.2 meV/Å
point 7
DAV:  14    -0.357142042983E+03   -0.49131E-08   -0.24340E-08  1216   0.990E-04
   1 F= -.35714204E+03 E0= -.35714204E+03  d E =-.563955E-26
  in kB       0.69768    -0.23485    -0.55032    -0.17283    -0.02124     0.05143
  largest force 4.4 meV/Å
point 8
DAV:  14    -0.357142080071E+03   -0.34343E-08   -0.21791E-08  1216   0.961E-04
   1 F= -.35714208E+03 E0= -.35714208E+03  d E =-.275413E-26
  in kB       0.67582    -0.22793    -0.54812    -0.18600    -0.01539     0.03677
  largest force 3.9 meV/Å
point 9
DAV:  14    -0.357142099118E+03   -0.17299E-08   -0.14222E-08  1192   0.729E-04
   1 F= -.35714210E+03 E0= -.35714210E+03  d E =-.262794E-26
  in kB       0.66783    -0.20389    -0.53277    -0.18439    -0.01253     0.04130
  largest force 4.2 meV/Å
point 10
DAV:  14    -0.357142099121E+03   -0.24738E-09   -0.28546E-10  1120   0.116E-04
   1 F= -.35714210E+03 E0= -.35714210E+03  d E =-.268071E-26
  in kB       0.66769    -0.20378    -0.53275    -0.18442    -0.01252     0.04114
  largest force 4.3 meV/Å
```

The last point's cell, positions and forces are:

```
  volume of cell :      809.63
      direct lattice vectors                 reciprocal lattice vectors
     6.615030300  0.006711800 -0.047243800     0.151168446 -0.049169332 -0.007327195
     3.158245700  9.717406700 -0.050674900    -0.000286323  0.102868316 -0.025476454
     1.624436700  3.119770700 12.578691300     0.000566614  0.000229745  0.079369371

 POSITION                                       TOTAL-FORCE (eV/Angst)
 -----------------------------------------------------------------------------------
      6.72110      1.66458      3.27992        -0.000431      0.001243      0.000681
      2.38533      4.60241      5.10913        -0.000309      0.001381     -0.000403
      2.48917      4.93681      4.06888         0.000684     -0.001585      0.000094
      1.08605      2.15118      3.27605         0.000114     -0.001133     -0.000624
      5.96318      6.45123      3.62549         0.000426      0.000723     -0.001589
      6.84860      9.83879      4.89725         0.002893     -0.000465     -0.003035
      6.79912      9.85659      3.80117        -0.003012      0.000470      0.003025
      6.23018      5.60352      2.98137        -0.000301     -0.000848      0.001941
      4.04522      6.06813      8.08610         0.000976     -0.000063      0.000912
      6.93757     12.00800      9.61351         0.000127      0.000068      0.000597
      4.50435      8.31013      6.75737         0.000595     -0.000126      0.000140
      8.95686     10.29588      7.75489         0.000700      0.000034     -0.000400
      4.58922     11.45217      6.99592        -0.001648      0.000190     -0.000748
      8.02948      8.89837     10.17126         0.000758      0.000238      0.000562
      2.39098      3.92747      8.08618        -0.000210     -0.000044     -0.000031
      6.39523      9.79369      7.92159         0.000110      0.000016      0.000101
      3.10354      6.20430     10.88963         0.000569     -0.000356      0.000351
      4.76344      6.68965      6.74127        -0.001488      0.000208     -0.000873
      7.32272      4.08764      0.20930        -0.000456      0.000435      0.000407
      6.69985      7.53019     12.38310        -0.000056     -0.000692     -0.001019
      8.42822     11.61922     10.16453        -0.000138      0.000005     -0.000769
      6.44986      8.14387     -0.01556         0.000140      0.000530      0.000202
      9.77708     10.83531      6.42859         0.001888     -0.000232      0.000490
      1.96682      0.26896      0.54920        -0.000623      0.000195     -0.000653
      9.57168      9.20504      0.39247         0.000020     -0.000298      0.000176
      9.35134      8.19993      9.46443        -0.001049      0.000165     -0.000464
      5.30282      3.27444      6.09418         0.000012     -0.000068      0.000044
      4.04847      2.93449      1.34707        -0.000226      0.000179      0.000053
      7.32656      6.69761      7.33756        -0.000347      0.000134     -0.000369
      6.38728      4.08193     10.34279         0.000382     -0.000115      0.000459
      2.87111      7.86495      2.38793        -0.000221      0.000274      0.000441
      4.48776      9.56682     10.57051         0.000123     -0.000463      0.000301
 -----------------------------------------------------------------------------------
    total drift:                                0.000072      0.001144      0.002116
```

Strain 2 is ε₂ = 1%.

```
point 1
DAV:  11    -0.357125631803E+03    0.70360E-07   -0.97058E-06  2560   0.194E-02
   1 F= -.35712563E+03 E0= -.35712563E+03  d E =-.171720E-28
  in kB      -4.45281    -8.70052    -4.09723     0.32642    -0.45025     0.69744
  largest force 998.0 meV/Å
point 2
DAV:  10    -0.357141661493E+03    0.13259E-05   -0.75924E-06  2056   0.132E-02
   1 F= -.35714166E+03 E0= -.35714166E+03  d E =-.207644E-24
  in kB      -1.52094    -2.06020    -1.55100     0.06296    -0.00810     0.11886
  largest force 56.4 meV/Å
point 3
DAV:  10    -0.357141749591E+03    0.38706E-06   -0.89104E-07  1240   0.930E-03
   1 F= -.35714175E+03 E0= -.35714175E+03  d E =-.681418E-22
  in kB      -1.41663    -1.91902    -1.10580    -0.01287    -0.01892    -0.09687
  largest force 65.9 meV/Å
point 4
DAV:   8    -0.357142502518E+03    0.86312E-06   -0.10479E-05  2632   0.200E-02
   1 F= -.35714250E+03 E0= -.35714250E+03  d E =-.566528E-23
  in kB      -1.48382    -2.27483    -1.37393     0.06141    -0.02806     0.02878
  largest force 9.7 meV/Å
point 5
DAV:  14    -0.357142548854E+03   -0.88221E-09   -0.22384E-08  1216   0.932E-04
   1 F= -.35714255E+03 E0= -.35714255E+03  d E =-.212962E-22
  in kB      -1.55281    -2.26386    -1.43542     0.05616    -0.00305     0.04542
  largest force 7.5 meV/Å
point 6
DAV:  14    -0.357142603580E+03   -0.12842E-08   -0.25710E-08  1216   0.989E-04
   1 F= -.35714260E+03 E0= -.35714260E+03  d E =-.203514E-22
  in kB      -1.55501    -2.23177    -1.45673     0.05336    -0.00463     0.05416
  largest force 8.2 meV/Å
point 7
DAV:  14    -0.357142651858E+03   -0.22246E-08   -0.22652E-08  1216   0.961E-04
   1 F= -.35714265E+03 E0= -.35714265E+03  d E =-.101956E-22
  in kB      -1.50433    -2.19962    -1.43389     0.06371    -0.01627     0.07378
  largest force 7.2 meV/Å
point 8
DAV:  14    -0.357142664441E+03   -0.20264E-08   -0.22550E-08  1192   0.942E-04
   1 F= -.35714266E+03 E0= -.35714266E+03  d E =-.994420E-23
  in kB      -1.50387    -2.19007    -1.44486     0.06483    -0.02400     0.06854
  largest force 8.4 meV/Å
point 9
DAV:  14    -0.357142672195E+03   -0.77125E-09   -0.76971E-09  1216   0.600E-04
   1 F= -.35714267E+03 E0= -.35714267E+03  d E =-.990438E-23
  in kB      -1.50299    -2.18813    -1.44915     0.06637    -0.02040     0.07211
  largest force 4.6 meV/Å
point 10
DAV:  14    -0.357142672195E+03    0.32742E-09   -0.22894E-10  1144   0.100E-04
   1 F= -.35714267E+03 E0= -.35714267E+03  d E =-.988200E-23
  in kB      -1.50297    -2.18821    -1.44916     0.06635    -0.02042     0.07209
  largest force 4.6 meV/Å
```

The last point's cell, positions and forces are:

```
  volume of cell :      825.99
      direct lattice vectors                 reciprocal lattice vectors
     6.681848800  0.006778900 -0.047243800     0.149656761 -0.048682507 -0.007327196
     3.190147200  9.814580800 -0.050674900    -0.000283460  0.101849817 -0.025476453
     1.640845200  3.150968400 12.578691300     0.000560948  0.000227471  0.079369371

 POSITION                                       TOTAL-FORCE (eV/Angst)
 -----------------------------------------------------------------------------------
      6.78982      1.69858      3.26424        -0.000121      0.001108      0.000197
      2.42298      4.64632      5.12874        -0.000134     -0.000146     -0.000319
      2.52102      4.98747      4.09020         0.000253     -0.000149      0.000093
      1.08994      2.18133      3.26340        -0.000106     -0.000790     -0.000201
      6.03941      6.51646      3.61849         0.001630     -0.002677     -0.003249
      6.90975      9.96095      4.89487         0.000454     -0.000616      0.000027
      6.87057      9.97972      3.79842        -0.000412      0.001195      0.000071
      6.29566      5.65538      2.98785        -0.001720      0.002535      0.003494
      4.06663      6.12980      8.08037        -0.000778     -0.000127      0.000335
      7.02124     12.10212      9.60246        -0.000071      0.000042      0.000002
      4.56627      8.38534      6.78884         0.000196     -0.000412     -0.000124
      9.02982     10.38661      7.73671        -0.000459     -0.000062      0.000917
      4.61718     11.56427      7.07161         0.000737      0.000425      0.000359
      8.11702      8.99073     10.16601         0.000083      0.000030      0.000143
      2.43327      3.96248      8.10185        -0.000004     -0.000101     -0.000122
      6.46222      9.88500      7.92369         0.000075      0.000010     -0.000017
      3.11400      6.28546     10.87661        -0.000218     -0.000052     -0.000132
      4.81582      6.76374      6.75848         0.000525      0.000377     -0.000508
      7.36905      4.12746      0.19500         0.000235      0.000019     -0.000039
      6.76355      7.59612     12.36229        -0.000007      0.000280      0.000239
      8.51574     11.72751     10.15315        -0.000036     -0.000084     -0.000239
      6.53190      8.24160     -0.02155         0.000021      0.000060      0.000081
      9.88658     10.96093      6.44912        -0.000144     -0.000396     -0.000855
      1.99340      0.25874      0.52812         0.000024     -0.000186      0.000002
      9.70184      9.28584      0.37279        -0.000035     -0.000001     -0.000149
      9.43253      8.28732      9.45515        -0.000056     -0.000013      0.000126
      5.38429      3.30839      6.11853        -0.000301      0.000018     -0.001064
      4.08475      2.94966      1.30136        -0.000001      0.000084     -0.000179
      7.37555      6.74631      7.38883         0.000129     -0.000147     -0.000066
      6.42558      4.09948     10.30956         0.000339     -0.000193      0.001112
      2.91067      7.97897      2.38941        -0.000098     -0.000008     -0.000036
      4.51283      9.64383     10.55851         0.000001     -0.000020      0.000100
 -----------------------------------------------------------------------------------
    total drift:                                0.002883      0.001345      0.006057
```

Strain 2 reversed is ε₂ = −1%.

```
point 1
DAV:  11    -0.357124910538E+03   -0.82436E-06   -0.11710E-05  2616   0.174E-02
   1 F= -.35712491E+03 E0= -.35712491E+03  d E =-.405160E-23
  in kB       2.69324     7.44117     2.33753    -0.34782     0.50799    -0.56477
  largest force 1037.5 meV/Å
point 2
DAV:  11    -0.357138780010E+03    0.11463E-06   -0.56813E-06  1904   0.112E-02
   1 F= -.35713878E+03 E0= -.35713878E+03  d E =-.294606E-21
  in kB      -0.74455     0.20738    -0.53706    -0.35424     0.18984    -0.08377
  largest force 99.9 meV/Å
point 3
DAV:  10    -0.357133306289E+03    0.13759E-05   -0.10471E-05  2712   0.219E-02
   1 F= -.35713331E+03 E0= -.35713331E+03  d E =-.712744E-31
  in kB      -0.71078    -0.97627    -1.38135     0.41089    -0.14225     0.66642
  largest force 316.6 meV/Å
point 4
DAV:  11    -0.357141729339E+03    0.80551E-06   -0.93567E-06  2456   0.164E-02
   1 F= -.35714173E+03 E0= -.35714173E+03  d E =-.263569E-23
  in kB      -0.35565     0.61481    -0.46107    -0.06096     0.00422     0.05728
  largest force 31.2 meV/Å
point 5
DAV:  14    -0.357141886123E+03   -0.51841E-08   -0.77269E-08  1216   0.169E-03
   1 F= -.35714189E+03 E0= -.35714189E+03  d E =-.245316E-24
  in kB      -0.24186     0.68212    -0.47132     0.01193     0.02110     0.10990
  largest force 19.0 meV/Å
point 6
DAV:  14    -0.357142027986E+03   -0.16698E-08   -0.56719E-08  1216   0.161E-03
   1 F= -.35714203E+03 E0= -.35714203E+03  d E =-.420662E-24
  in kB      -0.29458     0.63708    -0.46572    -0.02636     0.04747     0.12618
  largest force 5.8 meV/Å
point 7
DAV:  14    -0.357142056701E+03   -0.48130E-08   -0.22370E-08  1216   0.946E-04
   1 F= -.35714206E+03 E0= -.35714206E+03  d E =-.978670E-24
  in kB      -0.30344     0.62679    -0.46716    -0.05809     0.05322     0.09971
  largest force 2.6 meV/Å
point 8
DAV:  14    -0.357142066712E+03   -0.38926E-08   -0.18853E-08  1192   0.905E-04
   1 F= -.35714207E+03 E0= -.35714207E+03  d E =-.750615E-24
  in kB      -0.30594     0.61647    -0.45183    -0.04538     0.04313     0.09404
  largest force 2.4 meV/Å
point 9
DAV:  14    -0.357142066723E+03    0.13824E-09   -0.35174E-10  1144   0.109E-04
   1 F= -.35714207E+03 E0= -.35714207E+03  d E =-.749866E-24
  in kB      -0.30594     0.61648    -0.45172    -0.04534     0.04307     0.09400
  largest force 2.6 meV/Å
```

The last point's cell, positions and forces are:

```
  volume of cell :      809.63
      direct lattice vectors                 reciprocal lattice vectors
     6.681848800  0.006644700 -0.047243800     0.149656761 -0.049665993 -0.007327196
     3.190147200  9.620232600 -0.050674900    -0.000283460  0.103907390 -0.025476454
     1.640845200  3.088573000 12.578691300     0.000560948  0.000232066  0.079369371

 POSITION                                       TOTAL-FORCE (eV/Angst)
 -----------------------------------------------------------------------------------
      6.78658      1.63636      3.27893         0.000081     -0.000604     -0.000865
      2.39759      4.55088      5.14178         0.000314     -0.000217      0.000153
      2.49127      4.88622      4.10091        -0.000384      0.000524     -0.000174
      1.08870      2.11521      3.27656         0.000380      0.000211      0.000903
      6.02662      6.38955      3.63159        -0.001034      0.000294      0.000107
      6.92491      9.73214      4.88913        -0.000564      0.001445     -0.000632
      6.88639      9.74477      3.79254         0.000987     -0.002451      0.000245
      6.30289      5.54929      2.98170         0.000908     -0.000295     -0.000073
      4.08945      6.00620      8.08804        -0.001176     -0.001319      0.001352
      7.01944     11.90348      9.62930        -0.000119     -0.000348      0.000257
      4.55997      8.24000      6.75174         0.000666      0.001894      0.000376
      9.03397     10.17868      7.75061        -0.000885     -0.001265     -0.000493
      4.60077     11.35255      7.01912         0.000622      0.000285      0.000719
      8.11790      8.81450     10.16645        -0.000307     -0.000153     -0.000227
      2.40623      3.89701      8.11630        -0.000324     -0.000200     -0.000591
      6.46000      9.72147      7.91310         0.000559      0.000737     -0.000407
      3.12432      6.12664     10.89863         0.000325     -0.000382     -0.000319
      4.81502      6.61870      6.74342         0.000123     -0.000856     -0.001188
      7.38387      4.05222      0.20822        -0.000012      0.000693      0.000354
      6.77862      7.46492     12.37416        -0.000045     -0.000618     -0.000523
      8.51730     11.51709     10.16417         0.000255     -0.000062      0.000104
      6.54854      8.07059     -0.01208        -0.000289      0.000166      0.000080
      9.87038     10.71723      6.43373         0.000222      0.000877     -0.000799
      2.00529      0.26847      0.56021        -0.000111      0.000262     -0.000043
      9.71252      9.10129      0.37145        -0.000056     -0.000019     -0.000018
      9.43583      8.11125      9.45639        -0.000167      0.000835      0.000543
      5.33216      3.22840      6.07182        -0.000433     -0.000178      0.000909
      4.09579      2.91853      1.34509         0.000144      0.000231      0.000561
      7.38132      6.62968      7.33918         0.000286      0.000126      0.000037
      6.44123      4.07583     10.33554         0.000031      0.000044     -0.000073
      2.91700      7.73920      2.34839         0.000060     -0.000072     -0.000104
      4.51902      9.47434     10.54697        -0.000059      0.000414     -0.000171
 -----------------------------------------------------------------------------------
    total drift:                                0.001031     -0.000652      0.004212
```

Strain 3 is ε₃ = 1%.

```
point 1
DAV:  11    -0.357112327030E+03   -0.38304E-06   -0.89068E-06  2432   0.182E-02
   1 F= -.35711233E+03 E0= -.35711233E+03  d E =-.468668E-26
  in kB      -3.44463    -4.00758   -13.79381    -0.10936     1.47423     1.64877
  largest force 1647.4 meV/Å
point 2
DAV:   9    -0.357142275684E+03    0.14633E-06   -0.50705E-06  1976   0.137E-02
   1 F= -.35714228E+03 E0= -.35714228E+03  d E =-.207892E-23
  in kB      -1.46478    -1.31811    -2.16410     0.05944    -0.00183     0.28829
  largest force 68.2 meV/Å
point 3
DAV:   9    -0.357142422489E+03   -0.13624E-06   -0.42460E-06  1744   0.129E-02
   1 F= -.35714242E+03 E0= -.35714242E+03  d E =-.158367E-21
  in kB      -1.18542    -1.18835    -1.88554     0.00947     0.03941     0.21944
  largest force 43.0 meV/Å
point 4
DAV:   8    -0.357142815794E+03    0.30891E-06   -0.81751E-06  2168   0.131E-02
   1 F= -.35714282E+03 E0= -.35714282E+03  d E =-.675677E-22
  in kB      -1.32231    -1.26620    -2.02581     0.02905     0.04415     0.24820
  largest force 9.2 meV/Å
point 5
DAV:  14    -0.357142842025E+03   -0.48512E-08   -0.33509E-08  1216   0.109E-03
   1 F= -.35714284E+03 E0= -.35714284E+03  d E =-.111269E-21
  in kB      -1.39389    -1.33786    -2.05785     0.00437     0.03922     0.27024
  largest force 11.0 meV/Å
point 6
DAV:  14    -0.357142888984E+03    0.50386E-09   -0.25910E-08  1216   0.105E-03
   1 F= -.35714289E+03 E0= -.35714289E+03  d E =-.120906E-21
  in kB      -1.36640    -1.31301    -2.04184     0.01332     0.02804     0.27938
  largest force 13.7 meV/Å
point 7
DAV:  14    -0.357142944874E+03   -0.15443E-08   -0.33507E-08  1216   0.123E-03
   1 F= -.35714294E+03 E0= -.35714294E+03  d E =-.255296E-21
  in kB      -1.34556    -1.28916    -1.95988     0.01418     0.02145     0.27202
  largest force 13.2 meV/Å
point 8
DAV:  14    -0.357142992384E+03    0.13606E-08   -0.23145E-08  1216   0.979E-04
   1 F= -.35714299E+03 E0= -.35714299E+03  d E =-.225622E-21
  in kB      -1.34180    -1.30136    -1.92267     0.02626    -0.00074     0.27206
  largest force 28.0 meV/Å
point 9
DAV:  14    -0.357143038647E+03    0.14916E-09   -0.20560E-08  1216   0.870E-04
   1 F= -.35714304E+03 E0= -.35714304E+03  d E =-.276270E-21
  in kB      -1.37805    -1.36463    -1.91443     0.02016    -0.03665     0.26146
  largest force 52.1 meV/Å
point 10
DAV:  14    -0.357143075853E+03   -0.43856E-08   -0.26866E-08  1216   0.105E-03
   1 F= -.35714308E+03 E0= -.35714308E+03  d E =-.284887E-21
  in kB      -1.37210    -1.33174    -1.85393     0.02175    -0.00575     0.24033
  largest force 20.3 meV/Å
point 11
DAV:  14    -0.357143089177E+03   -0.37217E-08   -0.16571E-08  1192   0.790E-04
   1 F= -.35714309E+03 E0= -.35714309E+03  d E =-.332408E-21
  in kB      -1.35298    -1.30256    -1.85187     0.00589     0.03336     0.21507
  largest force 13.0 meV/Å
point 12
DAV:  14    -0.357143103489E+03    0.10805E-08   -0.16399E-08  1216   0.865E-04
   1 F= -.35714310E+03 E0= -.35714310E+03  d E =-.408975E-21
  in kB      -1.35544    -1.33238    -1.89620     0.01313     0.02020     0.21322
  largest force 10.0 meV/Å
point 13
DAV:  14    -0.357143115963E+03   -0.18917E-09   -0.12271E-08  1192   0.777E-04
   1 F= -.35714312E+03 E0= -.35714312E+03  d E =-.462804E-21
  in kB      -1.34967    -1.32772    -1.88723     0.01482     0.02053     0.21764
  largest force 12.5 meV/Å
point 14
DAV:  14    -0.357143130451E+03   -0.68576E-09   -0.17598E-08  1192   0.877E-04
   1 F= -.35714313E+03 E0= -.35714313E+03  d E =-.530883E-21
  in kB      -1.35545    -1.35106    -1.85637     0.01339     0.00554     0.21739
  largest force 24.7 meV/Å
point 15
DAV:  14    -0.357143137987E+03   -0.11132E-08   -0.71599E-09  1168   0.610E-04
   1 F= -.35714314E+03 E0= -.35714314E+03  d E =-.535167E-21
  in kB      -1.35332    -1.33031    -1.86885    -0.00024     0.02719     0.20886
  largest force 4.5 meV/Å
point 16
DAV:  14    -0.357143137988E+03   -0.22374E-09   -0.39363E-10  1120   0.111E-04
   1 F= -.35714314E+03 E0= -.35714314E+03  d E =-.537330E-21
  in kB      -1.35340    -1.33023    -1.86891    -0.00018     0.02718     0.20887
  largest force 4.5 meV/Å
```

The last point's cell, positions and forces are:

```
  volume of cell :      825.99
      direct lattice vectors                 reciprocal lattice vectors
     6.681848800  0.006711800 -0.047716200     0.149656761 -0.049169333 -0.007254649
     3.190147200  9.717406700 -0.051181600    -0.000283460  0.102868316 -0.025224211
     1.640845200  3.119770700 12.704478200     0.000560947  0.000229745  0.078583536

 POSITION                                       TOTAL-FORCE (eV/Angst)
 -----------------------------------------------------------------------------------
      6.78315      1.65003      3.31533         0.001081      0.000859     -0.000729
      2.40831      4.60743      5.19887        -0.000031      0.000231     -0.001899
      2.50960      4.95498      4.16274        -0.000151     -0.000138      0.002114
      1.07386      2.14834      3.29069        -0.000882     -0.001060      0.001092
      5.98663      6.40309      3.67476         0.000336     -0.001775     -0.000494
      6.92016      9.82560      4.95444        -0.000008     -0.000139     -0.004545
      6.85355      9.81875      3.85912         0.000124      0.000152      0.004485
      6.30741      5.61404      2.98260        -0.000410      0.002021      0.000879
      4.08211      6.07317      8.18042         0.000045     -0.000032      0.000299
      7.02282     12.01188      9.70936         0.000255      0.000156     -0.000314
      4.56974      8.31522      6.86186         0.000239      0.000065     -0.000156
      9.03827     10.29033      7.83079        -0.000028     -0.000025     -0.000115
      4.61432     11.46392      7.12692        -0.000021     -0.000054      0.000010
      8.12119      8.91124     10.26255        -0.000070     -0.000142      0.000202
      2.42434      3.93465      8.19325        -0.000103     -0.000216     -0.000229
      6.46765      9.81066      8.00478        -0.000088     -0.000047     -0.000073
      3.11789      6.21223     10.99202         0.000082     -0.000038      0.000129
      4.82023      6.69336      6.84597        -0.000069     -0.000225     -0.000188
      7.37936      4.10012      0.17982         0.000077     -0.000190      0.000228
      6.77214      7.53755     12.48286         0.000049      0.000081     -0.000362
      8.51775     11.63115     10.25590        -0.000245     -0.000151      0.000139
      6.53936      8.15884     -0.04583         0.000015      0.000071      0.000018
      9.88354     10.84177      6.52552         0.000112      0.000009     -0.000290
      2.00102      0.26348      0.53433        -0.000022      0.000079      0.000080
      9.70793      9.19506      0.35325         0.000124      0.000113     -0.000037
      9.43678      8.20416      9.55446        -0.000136      0.000282     -0.000361
      5.36024      3.26842      6.16795         0.000005     -0.000013     -0.000081
      4.09687      2.93987      1.31548        -0.000155      0.000111      0.000148
      7.38432      6.69166      7.45927         0.000020     -0.000175      0.000000
      6.43616      4.09470     10.42411         0.000020     -0.000028      0.000097
      2.91175      7.83437      2.33218        -0.000195      0.000186      0.000045
      4.52244      9.56324     10.64447         0.000027      0.000035     -0.000090
 -----------------------------------------------------------------------------------
    total drift:                               -0.001026     -0.001544     -0.005490
```

Strain 3 reversed is ε₃ = −1%.

```
point 1
DAV:  11    -0.357111605642E+03   -0.43613E-06   -0.11052E-05  2552   0.181E-02
   1 F= -.35711161E+03 E0= -.35711161E+03  d E =-.285456E-18
  in kB       1.64971     2.42901    12.79842     0.17533    -1.61936    -1.63352
  largest force 1799.2 meV/Å
point 2
DAV:   9    -0.357141978036E+03   -0.30552E-06   -0.37052E-06  1728   0.943E-03
   1 F= -.35714198E+03 E0= -.35714198E+03  d E =-.548863E-12
  in kB      -0.38036    -0.22415     0.98178    -0.08412    -0.07064    -0.27244
  largest force 191.0 meV/Å
point 3
DAV:   9    -0.357141450872E+03   -0.14356E-06   -0.89574E-06  2336   0.120E-02
   1 F= -.35714145E+03 E0= -.35714145E+03  d E =-.129546E-14
  in kB      -0.57026    -0.47820    -0.26343     0.15306     0.01464     0.10078
  largest force 119.5 meV/Å
point 4
DAV:   9    -0.357143263545E+03   -0.88553E-06   -0.10207E-05  2416   0.117E-02
   1 F= -.35714326E+03 E0= -.35714326E+03  d E =-.310346E-32
  in kB      -0.46261    -0.40354     0.25823    -0.01298    -0.02250    -0.13356
  largest force 12.4 meV/Å
point 5
DAV:  14    -0.357143411787E+03   -0.50222E-08   -0.65639E-08  1216   0.178E-03
   1 F= -.35714341E+03 E0= -.35714341E+03  d E =-.118726E-28
  in kB      -0.42532    -0.29278     0.03981     0.07072    -0.01122    -0.06853
  largest force 41.4 meV/Å
point 6
DAV:  14    -0.357143529102E+03   -0.14748E-07   -0.85055E-08  1216   0.204E-03
   1 F= -.35714353E+03 E0= -.35714353E+03  d E =-.204606E-26
  in kB      -0.55611    -0.38748     0.07728     0.02663    -0.03237    -0.15145
  largest force 19.0 meV/Å
point 7
DAV:  14    -0.357143648551E+03   -0.97843E-08   -0.59002E-08  1216   0.158E-03
   1 F= -.35714365E+03 E0= -.35714365E+03  d E =-.786194E-27
  in kB      -0.57207    -0.37805     0.12557     0.02515    -0.04684    -0.16614
  largest force 13.2 meV/Å
point 8
DAV:  14    -0.357143757441E+03   -0.32178E-08   -0.25947E-08  1216   0.103E-03
   1 F= -.35714376E+03 E0= -.35714376E+03  d E =-.804582E-26
  in kB      -0.55924    -0.35563     0.09239     0.02280    -0.06192    -0.14038
  largest force 17.9 meV/Å
point 9
DAV:  14    -0.357143890006E+03   -0.10095E-08   -0.30011E-08  1216   0.113E-03
   1 F= -.35714389E+03 E0= -.35714389E+03  d E =-.287213E-25
  in kB      -0.53826    -0.33724    -0.00438     0.07041    -0.06670    -0.11679
  largest force 32.7 meV/Å
point 10
DAV:  14    -0.357144058049E+03   -0.20482E-08   -0.21910E-08  1216   0.111E-03
   1 F= -.35714406E+03 E0= -.35714406E+03  d E =-.168475E-25
  in kB      -0.54375    -0.36845    -0.11235     0.07535    -0.09635    -0.11038
  largest force 73.0 meV/Å
point 11
DAV:  14    -0.357144172228E+03   -0.57098E-08   -0.24187E-08  1216   0.114E-03
   1 F= -.35714417E+03 E0= -.35714417E+03  d E =-.142572E-25
  in kB      -0.55681    -0.42064    -0.15527     0.08895    -0.09503    -0.11722
  largest force 96.3 meV/Å
point 12
DAV:  14    -0.357144258934E+03   -0.31905E-08   -0.21318E-08  1192   0.112E-03
   1 F= -.35714426E+03 E0= -.35714426E+03  d E =-.696920E-26
  in kB      -0.47892    -0.29862    -0.05274     0.07653    -0.00792    -0.13780
  largest force 12.1 meV/Å
point 13
DAV:  14    -0.357144291610E+03   -0.44638E-08   -0.17189E-08  1216   0.926E-04
   1 F= -.35714429E+03 E0= -.35714429E+03  d E =-.620764E-26
  in kB      -0.47755    -0.29721    -0.08047     0.06375     0.00427    -0.14859
  largest force 10.6 meV/Å
point 14
DAV:  14    -0.357144308529E+03   -0.15752E-08   -0.16108E-08  1192   0.838E-04
   1 F= -.35714431E+03 E0= -.35714431E+03  d E =-.995916E-26
  in kB      -0.50296    -0.34293    -0.14915     0.06971    -0.00866    -0.12357
  largest force 33.0 meV/Å
point 15
DAV:  14    -0.357144328717E+03   -0.11751E-08   -0.13790E-08  1192   0.819E-04
   1 F= -.35714433E+03 E0= -.35714433E+03  d E =-.109345E-25
  in kB      -0.47337    -0.27996    -0.11880     0.06540     0.03506    -0.12936
  largest force 16.7 meV/Å
point 16
DAV:  14    -0.357144347544E+03   -0.69303E-09   -0.12877E-08  1192   0.760E-04
   1 F= -.35714435E+03 E0= -.35714435E+03  d E =-.794882E-26
  in kB      -0.47768    -0.28049    -0.13580     0.06465     0.03619    -0.13233
  largest force 12.3 meV/Å
point 17
DAV:  14    -0.357144368782E+03   -0.10186E-08   -0.16448E-08  1192   0.798E-04
   1 F= -.35714437E+03 E0= -.35714437E+03  d E =-.638119E-26
  in kB      -0.47539    -0.28376    -0.13004     0.06283     0.03642    -0.12886
  largest force 6.0 meV/Å
point 18
DAV:  14    -0.357144368782E+03    0.52751E-09   -0.33797E-10  1096   0.101E-04
   1 F= -.35714437E+03 E0= -.35714437E+03  d E =-.638255E-26
  in kB      -0.47533    -0.28387    -0.13008     0.06282     0.03642    -0.12890
  largest force 6.0 meV/Å
```

The last point's cell, positions and forces are:

```
  volume of cell :      809.63
      direct lattice vectors                 reciprocal lattice vectors
     6.681848800  0.006711800 -0.046771400     0.149656761 -0.049169333 -0.007401208
     3.190147200  9.717406700 -0.050168200    -0.000283460  0.102868316 -0.025733791
     1.640845200  3.119770700 12.452904400     0.000560948  0.000229746  0.080171082

 POSITION                                       TOTAL-FORCE (eV/Angst)
 -----------------------------------------------------------------------------------
      6.79799      1.69835      3.23560        -0.004621     -0.003872     -0.000353
      2.41805      4.60134      5.05156         0.000981      0.001441     -0.004595
      2.49500      4.90929      4.00083        -0.001504     -0.001492      0.004307
      1.12350      2.12861      3.25663         0.004204      0.004012      0.000247
      6.06776      6.49466      3.55932        -0.000276      0.003536      0.002206
      6.91302      9.86392      4.83031         0.000829     -0.000481      0.000709
      6.90510      9.88233      3.73317        -0.001110      0.000610     -0.000480
      6.27534      5.57980      2.98929         0.000037     -0.003715     -0.002305
      4.07288      6.06790      7.98488        -0.000144     -0.000120      0.000653
      7.01897     12.00074      9.52592        -0.000069     -0.000024      0.000197
      4.55693      8.31651      6.67791        -0.000604     -0.000406     -0.000380
      9.02301     10.27454      7.66107        -0.000171     -0.000886     -0.000505
      4.59998     11.45512      6.96823         0.000126     -0.000627     -0.000092
      8.11406      8.89350     10.07326        -0.000332      0.000057     -0.000330
      2.41818      3.92889      8.01689        -0.000245      0.000123      0.000038
      6.45234      9.79941      7.83732         0.000326      0.000135     -0.000488
      3.12315      6.19985     10.78106        -0.000092     -0.000319     -0.000195
      4.80984      6.69519      6.65319         0.000771      0.000430     -0.000599
      7.37561      4.07548      0.22333         0.000302     -0.000074     -0.000057
      6.77259      7.52023     12.25150         0.000374      0.000394      0.000131
      8.51575     11.61655     10.06419         0.000457     -0.000105     -0.000201
      6.54151      8.15473      0.01475        -0.000487      0.000112      0.000469
      9.86999     10.83741      6.36142         0.000749      0.001341      0.000084
      1.99724      0.26553      0.55352         0.000315     -0.000242      0.000237
      9.70691      9.19204      0.39811        -0.000089     -0.000072      0.000066
      9.43263      8.19671      9.35940        -0.000266     -0.000118      0.000508
      5.35069      3.26891      6.02764         0.000230      0.000184      0.000528
      4.08570      2.92184      1.32538        -0.000146      0.000110      0.000132
      7.37194      6.68825      7.26579         0.000128     -0.000055     -0.000395
      6.43753      4.08062     10.22485         0.000179     -0.000409     -0.000062
      2.91907      7.89764      2.42265        -0.000012      0.000069      0.000310
      4.50864      9.55741     10.46699         0.000161      0.000461      0.000211
 -----------------------------------------------------------------------------------
    total drift:                                0.000886      0.001524      0.000987
```

Strain 4 is ε₄ = 1.5%.

```
point 1
DAV:  11    -0.357127336603E+03   -0.20516E-06   -0.10943E-05  2648   0.182E-02
   1 F= -.35712734E+03 E0= -.35712734E+03  d E =-.115953E-31
  in kB      -0.93832    -1.53665     1.46691     1.06399    -4.86288    -0.09800
  largest force 1143.0 meV/Å
point 2
DAV:  10    -0.357143093437E+03   -0.10013E-06   -0.27405E-06  1576   0.942E-03
   1 F= -.35714309E+03 E0= -.35714309E+03  d E =-.725534E-29
  in kB      -0.89095    -0.85180    -0.82453    -0.06628    -0.64015     0.12303
  largest force 68.7 meV/Å
point 3
DAV:  10    -0.357142648087E+03    0.13551E-06   -0.91465E-07  1304   0.804E-03
   1 F= -.35714265E+03 E0= -.35714265E+03  d E =-.113706E-30
  in kB      -0.93304    -0.94951    -0.92687    -0.08691    -0.33177     0.15645
  largest force 112.6 meV/Å
point 4
DAV:   9    -0.357143923292E+03   -0.88272E-06   -0.11042E-05  2688   0.129E-02
   1 F= -.35714392E+03 E0= -.35714392E+03  d E =-.765853E-29
  in kB      -0.82930    -0.81780    -0.84874    -0.03513    -0.54507     0.15672
  largest force 16.7 meV/Å
point 5
DAV:  14    -0.357143978651E+03   -0.12420E-07   -0.96235E-08  1216   0.217E-03
   1 F= -.35714398E+03 E0= -.35714398E+03  d E =-.820589E-26
  in kB      -0.95156    -0.92996    -0.95549    -0.06053    -0.47651     0.11177
  largest force 37.7 meV/Å
point 6
DAV:  14    -0.357144136388E+03   -0.11933E-08   -0.43584E-08  1216   0.127E-03
   1 F= -.35714414E+03 E0= -.35714414E+03  d E =-.608102E-24
  in kB      -0.87346    -0.85986    -0.93963     0.01459    -0.45851     0.16871
  largest force 22.6 meV/Å
point 7
DAV:  14    -0.357144267301E+03   -0.77744E-08   -0.41945E-08  1216   0.135E-03
   1 F= -.35714427E+03 E0= -.35714427E+03  d E =-.120182E-23
  in kB      -0.87998    -0.90158    -0.91623    -0.02062    -0.46655     0.13570
  largest force 11.0 meV/Å
point 8
DAV:  14    -0.357144353339E+03   -0.60390E-09   -0.26748E-08  1216   0.105E-03
   1 F= -.35714435E+03 E0= -.35714435E+03  d E =-.406626E-23
  in kB      -0.89183    -0.89093    -0.93464    -0.03170    -0.44387     0.14946
  largest force 16.6 meV/Å
point 9
DAV:  14    -0.357144473083E+03   -0.44311E-08   -0.32753E-08  1216   0.121E-03
   1 F= -.35714447E+03 E0= -.35714447E+03  d E =-.771300E-23
  in kB      -0.92613    -0.91028    -1.03409    -0.02659    -0.38869     0.14765
  largest force 46.4 meV/Å
point 10
DAV:  14    -0.357144573145E+03   -0.39490E-08   -0.25718E-08  1216   0.113E-03
   1 F= -.35714457E+03 E0= -.35714457E+03  d E =-.572527E-23
  in kB      -0.91504    -0.91571    -1.15103    -0.02216    -0.33245     0.16542
  largest force 81.4 meV/Å
point 11
DAV:  14    -0.357144669930E+03   -0.49131E-08   -0.22917E-08  1216   0.107E-03
   1 F= -.35714467E+03 E0= -.35714467E+03  d E =-.385643E-23
  in kB      -0.92531    -0.89997    -1.08814    -0.01810    -0.32170     0.14767
  largest force 43.8 meV/Å
point 12
DAV:  14    -0.357144745747E+03   -0.41528E-08   -0.26601E-08  1216   0.117E-03
   1 F= -.35714475E+03 E0= -.35714475E+03  d E =-.356962E-23
  in kB      -0.92604    -0.88061    -0.97691    -0.00729    -0.32360     0.13621
  largest force 10.8 meV/Å
point 13
DAV:  14    -0.357144777594E+03   -0.41946E-08   -0.25321E-08  1216   0.115E-03
   1 F= -.35714478E+03 E0= -.35714478E+03  d E =-.362625E-23
  in kB      -0.95829    -0.91297    -1.14981    -0.01545    -0.27473     0.13323
  largest force 47.4 meV/Å
point 14
DAV:  14    -0.357144805764E+03    0.17099E-09   -0.16542E-08  1216   0.902E-04
   1 F= -.35714481E+03 E0= -.35714481E+03  d E =-.432833E-23
  in kB      -0.94360    -0.88123    -0.94420    -0.02544    -0.31063     0.11978
  largest force 31.0 meV/Å
point 15
DAV:  14    -0.357144832776E+03    0.38744E-09   -0.16914E-08  1192   0.814E-04
   1 F= -.35714483E+03 E0= -.35714483E+03  d E =-.551357E-23
  in kB      -0.93113    -0.88100    -0.97483    -0.02627    -0.29880     0.13549
  largest force 18.0 meV/Å
point 16
DAV:  14    -0.357144857802E+03   -0.15571E-08   -0.15112E-08  1216   0.741E-04
   1 F= -.35714486E+03 E0= -.35714486E+03  d E =-.605738E-23
  in kB      -0.93360    -0.88790    -1.02166    -0.03780    -0.28804     0.15118
  largest force 5.2 meV/Å
point 17
DAV:  14    -0.357144857803E+03    0.74579E-09   -0.27344E-10  1144   0.110E-04
   1 F= -.35714486E+03 E0= -.35714486E+03  d E =-.606916E-23
  in kB      -0.93357    -0.88789    -1.02177    -0.03775    -0.28807     0.15110
  largest force 5.2 meV/Å
```

The last point's cell, positions and forces are:

```
  volume of cell :      817.76
      direct lattice vectors                 reciprocal lattice vectors
     6.681848800  0.006357500 -0.047193500     0.149656761 -0.049117142 -0.006958817
     3.190147200  9.717026600  0.022205700    -0.000283460  0.103065187 -0.026249443
     1.640845200  3.214110900 12.602089600     0.000560948 -0.000365546  0.079372113

 POSITION                                       TOTAL-FORCE (eV/Angst)
 -----------------------------------------------------------------------------------
      6.78361      1.65834      3.28543         0.003727      0.003148      0.000031
      2.40756      4.65314      5.16384         0.000838     -0.000472     -0.002074
      2.46068      4.89168      4.09379        -0.001464     -0.000036      0.001669
      1.09560      2.11695      3.28318        -0.004110     -0.003127      0.000314
      6.03726      6.46592      3.64714        -0.000788      0.002814      0.002849
      6.93772      9.91063      4.97190         0.000843     -0.001254      0.002481
      6.89036      9.87709      3.87612        -0.000465      0.001773     -0.002230
      6.26760      5.60087      3.01202         0.000620     -0.002924     -0.002604
      4.08372      6.15886      8.12633         0.000238     -0.000542      0.000387
      7.02050     12.08044      9.71300         0.000213      0.000548     -0.000452
      4.56737      8.41361      6.82919         0.000212      0.000126      0.000160
      9.03859     10.37933      7.83764         0.000558      0.000681      0.000459
      1.42566      1.83851      7.11621        -0.000043      0.000132     -0.000130
      8.11964      8.97383     10.23359         0.000782      0.000677      0.000198
      2.42595      4.02222      8.14129        -0.000113     -0.000269      0.000006
      6.46786      9.89198      7.99463        -0.000791     -0.001217      0.000072
      3.12551      6.27865     10.93600        -0.000063      0.000288      0.000080
      4.81568      6.79148      6.79447        -0.000248      0.000895     -0.001107
      7.37718      4.05476      0.23160         0.000063      0.000302      0.000420
      6.77342      7.59106     12.41254        -0.000178     -0.000114     -0.000097
      8.51531     11.69613     10.25681         0.000011     -0.000185     -0.000478
      6.53604      8.12790      0.05625        -0.000308     -0.000634      0.000110
      9.88581     10.93409      6.53429        -0.000456     -0.001161      0.000313
      1.99481      0.23549      0.54969         0.000484     -0.000257     -0.000057
      9.70200      9.16915      0.45485         0.000241     -0.000131     -0.000370
      9.43958      8.28059      9.51905        -0.000787     -0.000560     -0.000142
      5.36441      3.35881      6.10794         0.000723      0.001039     -0.000781
      4.08821      2.89728      1.33781         0.000007      0.000533      0.000181
      7.38136      6.77997      7.39729         0.000227     -0.000156      0.000148
      6.43549      4.16026     10.35420        -0.000050     -0.000320      0.000319
      2.89781      7.85969      2.46860        -0.000295      0.000425      0.000362
      4.51843      9.63542     10.62716         0.000374     -0.000022     -0.000037
 -----------------------------------------------------------------------------------
    total drift:                               -0.000189      0.003883      0.000104
```

Strain 4 reversed is ε₄ = −1.5%.

```
point 1
DAV:  11    -0.357127236849E+03   -0.52620E-06   -0.10270E-05  2568   0.190E-02
   1 F= -.35712724E+03 E0= -.35712724E+03  d E =-.523231E-11
  in kB      -0.91173    -0.09964    -3.17078    -1.04251     4.87852     0.18446
  largest force 1201.7 meV/Å
point 2
DAV:  10    -0.357143462390E+03    0.29053E-07   -0.28628E-06  1528   0.771E-03
   1 F= -.35714346E+03 E0= -.35714346E+03  d E =-.333271E-30
  in kB      -0.82852    -0.66248    -0.91205     0.03451     0.68485     0.01250
  largest force 118.8 meV/Å
point 3
DAV:   9    -0.357143838324E+03   -0.20912E-06   -0.41271E-06  1744   0.119E-02
   1 F= -.35714384E+03 E0= -.35714384E+03  d E =-.186190E-26
  in kB      -0.97699    -0.77124    -0.90067     0.05060     0.48005    -0.02863
  largest force 32.2 meV/Å
point 4
DAV:   8    -0.357144067808E+03   -0.47399E-07   -0.71366E-06  2096   0.121E-02
   1 F= -.35714407E+03 E0= -.35714407E+03  d E =-.666171E-27
  in kB      -0.95674    -0.81102    -1.02210     0.07892     0.50336    -0.00249
  largest force 29.6 meV/Å
point 5
DAV:  14    -0.357144133094E+03   -0.31196E-08   -0.32201E-08  1216   0.112E-03
   1 F= -.35714413E+03 E0= -.35714413E+03  d E =-.164705E-26
  in kB      -0.92289    -0.83654    -1.07819     0.07476     0.52025     0.03279
  largest force 27.2 meV/Å
point 6
DAV:  14    -0.357144251778E+03   -0.68321E-08   -0.33357E-08  1216   0.116E-03
   1 F= -.35714425E+03 E0= -.35714425E+03  d E =-.845503E-26
  in kB      -0.97684    -0.87068    -1.13800     0.05563     0.51763     0.02503
  largest force 58.6 meV/Å
point 7
DAV:  14    -0.357144371193E+03   -0.41418E-08   -0.43818E-08  1216   0.148E-03
   1 F= -.35714437E+03 E0= -.35714437E+03  d E =-.320751E-25
  in kB      -0.98665    -0.79912    -1.21556     0.07279     0.47819     0.01483
  largest force 88.2 meV/Å
point 8
DAV:  14    -0.357144425698E+03   -0.25830E-09   -0.18630E-08  1216   0.929E-04
   1 F= -.35714443E+03 E0= -.35714443E+03  d E =-.543063E-25
  in kB      -0.97448    -0.78081    -1.04896     0.08255     0.40972    -0.01274
  largest force 12.3 meV/Å
point 9
DAV:  14    -0.357144452819E+03   -0.15643E-09   -0.23571E-08  1216   0.981E-04
   1 F= -.35714445E+03 E0= -.35714445E+03  d E =-.321129E-25
  in kB      -0.93735    -0.75461    -0.94989     0.10868     0.38806    -0.02118
  largest force 21.0 meV/Å
point 10
DAV:  14    -0.357144479636E+03    0.11387E-08   -0.14831E-08  1216   0.816E-04
   1 F= -.35714448E+03 E0= -.35714448E+03  d E =-.248511E-25
  in kB      -0.93233    -0.76603    -1.02302     0.10263     0.40868    -0.00173
  largest force 17.3 meV/Å
point 11
DAV:  14    -0.357144495708E+03   -0.12860E-08   -0.15250E-08  1200   0.833E-04
   1 F= -.35714450E+03 E0= -.35714450E+03  d E =-.258301E-25
  in kB      -0.94924    -0.77386    -1.02512     0.09525     0.40894     0.00700
  largest force 9.4 meV/Å
point 12
DAV:  14    -0.357144504390E+03   -0.23228E-08   -0.14877E-08  1192   0.821E-04
   1 F= -.35714450E+03 E0= -.35714450E+03  d E =-.218808E-25
  in kB      -0.96328    -0.77815    -1.03160     0.10083     0.39543     0.00949
  largest force 9.3 meV/Å
point 13
DAV:  14    -0.357144507664E+03   -0.57298E-09   -0.82971E-09  1152   0.630E-04
   1 F= -.35714451E+03 E0= -.35714451E+03  d E =-.232928E-25
  in kB      -0.96363    -0.77229    -1.00076     0.10092     0.38464     0.00150
  largest force 8.0 meV/Å
point 14
DAV:  14    -0.357144509924E+03   -0.20555E-09   -0.53560E-09  1168   0.460E-04
   1 F= -.35714451E+03 E0= -.35714451E+03  d E =-.243459E-25
  in kB      -0.95890    -0.77306    -1.00640     0.10519     0.38685     0.00055
  largest force 4.6 meV/Å
point 15
DAV:  14    -0.357144509926E+03    0.22192E-09   -0.29793E-10  1120   0.115E-04
   1 F= -.35714451E+03 E0= -.35714451E+03  d E =-.243130E-25
  in kB      -0.95887    -0.77310    -1.00641     0.10517     0.38684     0.00062
  largest force 4.5 meV/Å
```

The last point's cell, positions and forces are:

```
  volume of cell :      817.76
      direct lattice vectors                 reciprocal lattice vectors
     6.681848800  0.007066100 -0.047294100     0.149656761 -0.049227055 -0.007696399
     3.190147200  9.717786800 -0.123555500    -0.000283459  0.102683018 -0.024706331
     1.640845200  3.025430500 12.555293000     0.000560947  0.000825063  0.079375559

 POSITION                                       TOTAL-FORCE (eV/Angst)
 -----------------------------------------------------------------------------------
      6.78779      1.68132      3.26163        -0.000196     -0.001001      0.000377
      2.41800      4.55328      5.08500        -0.000213     -0.001549      0.004275
      2.54840      4.96844      4.07743         0.000348      0.001726     -0.004180
      1.08919      2.16142      3.26224         0.000215      0.001017     -0.000533
      6.02865      6.43452      3.59347        -0.000209     -0.000723     -0.001031
      6.89854      9.78548      4.81527        -0.000454      0.000047      0.000016
      6.86275      9.83091      3.71948         0.000484      0.000077     -0.000142
      6.31442      5.58374      2.96159         0.000321      0.000716      0.001076
      4.07338      5.98394      8.03833        -0.000238      0.000038      0.000111
      7.02128     11.93239      9.52245         0.000141      0.000388     -0.000106
      4.56193      8.21921      6.70939        -0.000159     -0.000169      0.000203
      9.02576     10.18679      7.65324        -0.000294     -0.000172      0.000073
      4.60107     11.36580      6.95451        -0.000046     -0.000048      0.000003
      8.11577      8.83041     10.10107         0.000039     -0.000040     -0.000419
      2.41755      3.84302      8.06917        -0.000002     -0.000071     -0.000059
      6.45453      9.72025      7.84592        -0.000034      0.000012      0.000041
      3.11507      6.13200     10.83488         0.000089     -0.000076      0.000188
      4.81710      6.59836      6.70418         0.000371     -0.000034     -0.000319
      7.37723      4.11743      0.17016         0.000040      0.000070     -0.000324
      6.77113      7.46628     12.31975         0.000048      0.000000      0.000090
      8.51791     11.55148     10.06409        -0.000013     -0.000525      0.000144
      6.54336      8.18638     -0.08664        -0.000227      0.000078     -0.000076
      9.86971     10.74767      6.35153         0.000227      0.000066      0.000058
      2.00084      0.29351      0.53929         0.000157      0.000025      0.000174
      9.71053      9.21667      0.29666        -0.000008     -0.000007     -0.000140
      9.43011      8.12002      9.39365         0.000089      0.000172      0.000328
      5.34727      3.18071      6.09059        -0.000113      0.000073      0.000041
      4.09164      2.96614      1.30181         0.000048     -0.000165      0.000163
      7.37743      6.60118      7.32695        -0.000221     -0.000011     -0.000004
      6.43896      4.01440     10.29479        -0.000010      0.000130      0.000090
      2.93039      7.86812      2.28497         0.000006     -0.000148     -0.000078
      4.51318      9.48418     10.48326        -0.000190      0.000102     -0.000040
 -----------------------------------------------------------------------------------
    total drift:                                0.001224      0.001247      0.000693
```

Strain 5 is ε₅ = 1.5%.

```
point 1
DAV:  11    -0.357131925946E+03   -0.31431E-06   -0.10819E-05  2632   0.182E-02
   1 F= -.35713193E+03 E0= -.35713193E+03  d E =-.293610E-28
  in kB      -1.17052     0.08782     1.55207     0.12102    -0.13992    -3.74834
  largest force 518.1 meV/Å
point 2
DAV:  10    -0.357141959545E+03    0.12756E-05   -0.74332E-06  2264   0.151E-02
   1 F= -.35714196E+03 E0= -.35714196E+03  d E =-.116436E-26
  in kB      -0.69125    -0.50588    -0.61076     0.24001     0.17872    -0.14638
  largest force 62.9 meV/Å
point 3
DAV:  10    -0.357140374343E+03    0.46273E-06   -0.84768E-06  2568   0.155E-02
   1 F= -.35714037E+03 E0= -.35714037E+03  d E =-.885911E-23
  in kB      -0.99538    -1.57102    -1.23685    -0.00819     0.12071     0.12816
  largest force 118.3 meV/Å
point 4
DAV:  10    -0.357144319924E+03    0.90021E-06   -0.25811E-06  1592   0.111E-02
   1 F= -.35714432E+03 E0= -.35714432E+03  d E =-.128337E-24
  in kB      -0.62795    -0.69703    -0.52843     0.25252     0.05967    -0.48012
  largest force 33.1 meV/Å
point 5
DAV:  14    -0.357144522240E+03   -0.12662E-07   -0.91522E-08  1216   0.231E-03
   1 F= -.35714452E+03 E0= -.35714452E+03  d E =-.115631E-23
  in kB      -0.86273    -0.90846    -0.67782     0.12574     0.05325    -0.46020
  largest force 15.7 meV/Å
point 6
DAV:  14    -0.357144761992E+03   -0.15478E-07   -0.85628E-08  1216   0.197E-03
   1 F= -.35714476E+03 E0= -.35714476E+03  d E =-.114435E-24
  in kB      -0.92694    -0.92749    -0.73644     0.13612     0.09415    -0.39169
  largest force 13.3 meV/Å
point 7
DAV:  14    -0.357144852858E+03   -0.12951E-08   -0.28369E-08  1216   0.106E-03
   1 F= -.35714485E+03 E0= -.35714485E+03  d E =-.140448E-24
  in kB      -0.87329    -0.87914    -0.69056     0.14092     0.07754    -0.39295
  largest force 8.0 meV/Å
point 8
DAV:  14    -0.357144913006E+03   -0.13679E-08   -0.21562E-08  1216   0.931E-04
   1 F= -.35714491E+03 E0= -.35714491E+03  d E =-.151016E-24
  in kB      -0.87217    -0.86164    -0.69502     0.14058     0.07516    -0.38777
  largest force 8.3 meV/Å
point 9
DAV:  14    -0.357145003564E+03   -0.49276E-08   -0.21536E-08  1216   0.950E-04
   1 F= -.35714500E+03 E0= -.35714500E+03  d E =-.123151E-24
  in kB      -0.90438    -0.87495    -0.72777     0.14313     0.06753    -0.35642
  largest force 18.0 meV/Å
point 10
DAV:  14    -0.357145073765E+03   -0.58153E-08   -0.31795E-08  1216   0.121E-03
   1 F= -.35714507E+03 E0= -.35714507E+03  d E =-.169883E-25
  in kB      -0.94731    -0.91486    -0.82336     0.12994     0.04338    -0.29171
  largest force 40.6 meV/Å
point 11
DAV:  14    -0.357145112660E+03   -0.24975E-08   -0.16259E-08  1216   0.865E-04
   1 F= -.35714511E+03 E0= -.35714511E+03  d E =-.261225E-25
  in kB      -0.92159    -0.87468    -0.72832     0.13471     0.04909    -0.28777
  largest force 21.5 meV/Å
point 12
DAV:  14    -0.357145135493E+03   -0.20555E-09   -0.11956E-08  1192   0.781E-04
   1 F= -.35714514E+03 E0= -.35714514E+03  d E =-.187218E-25
  in kB      -0.91037    -0.83810    -0.64632     0.13462     0.05428    -0.28431
  largest force 14.2 meV/Å
point 13
DAV:  14    -0.357145159464E+03   -0.15607E-08   -0.14360E-08  1216   0.727E-04
   1 F= -.35714516E+03 E0= -.35714516E+03  d E =-.163527E-25
  in kB      -0.90896    -0.84558    -0.65158     0.13611     0.05038    -0.27299
  largest force 18.4 meV/Å
point 14
DAV:  14    -0.357145188828E+03   -0.34070E-08   -0.16856E-08  1168   0.772E-04
   1 F= -.35714519E+03 E0= -.35714519E+03  d E =-.918484E-26
  in kB      -0.91597    -0.86590    -0.69726     0.14034     0.04838    -0.26657
  largest force 18.5 meV/Å
point 15
DAV:  14    -0.357145214971E+03   -0.21737E-08   -0.14068E-08  1168   0.830E-04
   1 F= -.35714521E+03 E0= -.35714521E+03  d E =-.873746E-26
  in kB      -0.93505    -0.84390    -0.71249     0.12670     0.08999    -0.27604
  largest force 19.2 meV/Å
point 16
DAV:  14    -0.357145229957E+03   -0.30050E-08   -0.19864E-08  1216   0.845E-04
   1 F= -.35714523E+03 E0= -.35714523E+03  d E =-.543945E-26
  in kB      -0.94064    -0.85236    -0.77583     0.13491     0.08695    -0.26503
  largest force 10.1 meV/Å
point 17
DAV:  14    -0.357145237436E+03   -0.10568E-08   -0.10073E-08  1168   0.691E-04
   1 F= -.35714524E+03 E0= -.35714524E+03  d E =-.545331E-26
  in kB      -0.93470    -0.82783    -0.75474     0.13596     0.09483    -0.27313
  largest force 2.4 meV/Å
point 18
DAV:  14    -0.357145237436E+03   -0.24374E-09   -0.42933E-10  1120   0.123E-04
   1 F= -.35714524E+03 E0= -.35714524E+03  d E =-.546631E-26
  in kB      -0.93472    -0.82784    -0.75475     0.13598     0.09488    -0.27305
  largest force 2.4 meV/Å
```

The last point's cell, positions and forces are:

```
  volume of cell :      817.76
      direct lattice vectors                 reciprocal lattice vectors
     6.681494500  0.006711800  0.002870100     0.149720136 -0.049169332 -0.008450097
     3.189767100  9.717406700 -0.026748800    -0.000092392  0.102868316 -0.025475761
     1.735185400  3.119770700 12.590997600    -0.000034325  0.000229745  0.079369629

 POSITION                                       TOTAL-FORCE (eV/Angst)
 -----------------------------------------------------------------------------------
      6.76647      1.66207      3.30051        -0.000589      0.000407      0.000257
      2.47919      4.58148      5.15866         0.000848     -0.000485     -0.002206
      2.53542      4.92007      4.11616        -0.000868     -0.000010      0.002168
      1.05911      2.16162      3.26720         0.000513     -0.000140     -0.000154
      6.06850      6.48034      3.64056         0.000385      0.001795      0.000418
      6.97710      9.87733      4.94551        -0.001209      0.000332     -0.001190
      6.87849      9.90910      3.85313         0.001147      0.000418      0.001166
      6.29105      5.58479      3.04617        -0.000341     -0.001876     -0.000498
      4.15998      6.07016      8.11219         0.000512      0.000082     -0.000415
      7.09812     12.00622      9.67513         0.000191     -0.000074     -0.000231
      4.65602      8.31625      6.80429        -0.000429     -0.000035     -0.000130
      9.11352     10.27168      7.80773        -0.000249     -0.000475     -0.000010
      4.69372     11.45946      7.08822        -0.000027      0.000019      0.000201
      8.19084      8.89950     10.22875         0.000420      0.000192     -0.000003
      2.50487      3.93051      8.13141        -0.000059      0.000009     -0.000093
      6.54308      9.80425      7.97360        -0.000209     -0.000114      0.000095
      3.19351      6.20398     10.90833         0.000093      0.000072     -0.000068
      4.90668      6.69453      6.78437        -0.000196     -0.000146      0.000413
      7.34703      4.08562      0.25747        -0.000081     -0.000191      0.000237
      6.83882      7.52953     12.42679         0.000004     -0.000056     -0.000093
      8.59464     11.62510     10.21694        -0.000180      0.000037      0.000103
      6.52327      8.14713      0.02708        -0.000193     -0.000044      0.000007
      9.96909     10.84113      6.51729         0.000217      0.000410     -0.000295
      1.98078      0.25207      0.56416         0.000133     -0.000085      0.000257
      9.68900      9.18176      0.44237         0.000147      0.000071      0.000036
      9.51341      8.19864      9.52757        -0.000260     -0.000221     -0.000159
      5.44313      3.27074      6.15699         0.000161      0.000256     -0.000290
      4.05656      2.92319      1.35478        -0.000072      0.000156      0.000124
      7.46416      6.68944      7.41580         0.000158     -0.000052     -0.000037
      6.50919      4.09033     10.37206         0.000112     -0.000051      0.000275
      2.87999      7.83471      2.37910        -0.000059     -0.000004      0.000075
      4.58399      9.56058     10.59331        -0.000020     -0.000197      0.000042
 -----------------------------------------------------------------------------------
    total drift:                               -0.000152      0.001366      0.003105
```

Strain 5 reversed is ε₅ = −1.5%.

```
point 1
DAV:  11    -0.357130681101E+03   -0.55884E-06   -0.10480E-05  2616   0.193E-02
   1 F= -.35713068E+03 E0= -.35713068E+03  d E =-.442257E-32
  in kB      -0.64985    -1.80684    -3.36861    -0.08665     0.14210     3.87098
  largest force 509.8 meV/Å
point 2
DAV:  10    -0.357141525820E+03    0.41931E-07   -0.28907E-06  1600   0.112E-02
   1 F= -.35714153E+03 E0= -.35714153E+03  d E =-.555392E-25
  in kB      -1.18831    -0.87802    -1.34654    -0.34308     0.00537     0.44431
  largest force 52.6 meV/Å
point 3
DAV:  10    -0.357141006428E+03    0.93575E-06   -0.48379E-06  2048   0.155E-02
   1 F= -.35714101E+03 E0= -.35714101E+03  d E =-.222947E-26
  in kB      -0.60798    -0.44369    -0.73683     0.08499    -0.15353     0.20143
  largest force 89.8 meV/Å
point 4
DAV:  10    -0.357142845543E+03    0.52853E-06   -0.46808E-06  1896   0.128E-02
   1 F= -.35714285E+03 E0= -.35714285E+03  d E =-.353842E-23
  in kB      -1.02960    -0.73879    -1.15948    -0.24392    -0.08648     0.58400
  largest force 13.9 meV/Å
point 5
DAV:  14    -0.357143446675E+03   -0.34270E-08   -0.93199E-08  1216   0.223E-03
   1 F= -.35714345E+03 E0= -.35714345E+03  d E =-.429161E-24
  in kB      -0.96083    -0.74746    -1.22822    -0.14792    -0.04040     0.61780
  largest force 7.3 meV/Å
point 6
DAV:  14    -0.357143574286E+03   -0.10197E-07   -0.56643E-08  1216   0.168E-03
   1 F= -.35714357E+03 E0= -.35714357E+03  d E =-.202103E-24
  in kB      -0.97443    -0.81548    -1.22396    -0.08220    -0.04454     0.55791
  largest force 9.8 meV/Å
point 7
DAV:  14    -0.357143674375E+03   -0.61955E-08   -0.35422E-08  1216   0.129E-03
   1 F= -.35714367E+03 E0= -.35714367E+03  d E =-.375978E-24
  in kB      -0.96209    -0.80172    -1.25454    -0.09557    -0.05318     0.51983
  largest force 9.5 meV/Å
point 8
DAV:  14    -0.357143736896E+03   -0.12351E-08   -0.19217E-08  1216   0.926E-04
   1 F= -.35714374E+03 E0= -.35714374E+03  d E =-.746267E-24
  in kB      -0.96283    -0.81371    -1.28870    -0.11163    -0.06441     0.51291
  largest force 11.8 meV/Å
point 9
DAV:  14    -0.357143800145E+03   -0.86948E-09   -0.20407E-08  1216   0.897E-04
   1 F= -.35714380E+03 E0= -.35714380E+03  d E =-.105982E-23
  in kB      -0.96628    -0.82012    -1.32845    -0.11329    -0.06571     0.49097
  largest force 20.2 meV/Å
point 10
DAV:  14    -0.357143862688E+03    0.72760E-10   -0.27138E-08  1192   0.102E-03
   1 F= -.35714386E+03 E0= -.35714386E+03  d E =-.834210E-24
  in kB      -0.98236    -0.85246    -1.34806    -0.11756    -0.06702     0.46904
  largest force 28.3 meV/Å
point 11
DAV:  14    -0.357143887111E+03    0.11260E-08   -0.18803E-08  1216   0.823E-04
   1 F= -.35714389E+03 E0= -.35714389E+03  d E =-.657027E-24
  in kB      -0.95309    -0.83255    -1.27393    -0.10507    -0.06241     0.46168
  largest force 9.7 meV/Å
point 12
DAV:  14    -0.357143898074E+03   -0.11132E-08   -0.12926E-08  1192   0.778E-04
   1 F= -.35714390E+03 E0= -.35714390E+03  d E =-.541944E-24
  in kB      -0.94240    -0.83184    -1.22550    -0.09984    -0.05819     0.45075
  largest force 6.9 meV/Å
point 13
DAV:  14    -0.357143903319E+03   -0.56571E-09   -0.82831E-09  1176   0.642E-04
   1 F= -.35714390E+03 E0= -.35714390E+03  d E =-.546007E-24
  in kB      -0.93180    -0.82905    -1.22376    -0.10410    -0.05561     0.45288
  largest force 8.7 meV/Å
point 14
DAV:  14    -0.357143911008E+03   -0.98771E-09   -0.88049E-09  1120   0.627E-04
   1 F= -.35714391E+03 E0= -.35714391E+03  d E =-.515839E-24
  in kB      -0.92523    -0.82825    -1.24102    -0.10498    -0.05546     0.45511
  largest force 3.6 meV/Å
point 15
DAV:  14    -0.357143911009E+03    0.11278E-09   -0.38835E-10  1072   0.113E-04
   1 F= -.35714391E+03 E0= -.35714391E+03  d E =-.517410E-24
  in kB      -0.92526    -0.82816    -1.24105    -0.10490    -0.05549     0.45513
  largest force 3.6 meV/Å
```

The last point's cell, positions and forces are:

```
  volume of cell :      817.76
      direct lattice vectors                 reciprocal lattice vectors
     6.682203100  0.006711800 -0.097357700     0.149610223 -0.049169333 -0.006205119
     3.190527300  9.717406700 -0.074601000    -0.000474560  0.102868316 -0.025480013
     1.546505000  3.119770700 12.566385000     0.001156284  0.000229745  0.079378043

 POSITION                                       TOTAL-FORCE (eV/Angst)
 -----------------------------------------------------------------------------------
      6.80845      1.67679      3.24535        -0.001140     -0.000801     -0.000503
      2.34286      4.61609      5.10582         0.000102     -0.000274      0.000600
      2.47275      4.94563      4.06699        -0.000241      0.000663     -0.000708
      1.12183      2.12887      3.27451         0.001187      0.000885      0.000336
      5.99124      6.42566      3.60076         0.000296     -0.003329     -0.001339
      6.85782      9.81508      4.84019         0.000882     -0.000376      0.002750
      6.86867      9.80246      3.74297        -0.000914      0.000000     -0.002737
      6.28918      5.60755      2.93242        -0.000397      0.003431      0.001007
      3.99922      6.06870      8.05444        -0.000124      0.000336     -0.000271
      6.94409     12.00304      9.55687        -0.001275      0.000033     -0.000073
      4.47255      8.31300      6.73534         0.000531      0.000290      0.000021
      8.95165     10.29384      7.68075         0.000019     -0.000116      0.000400
      4.52629     11.45754      7.00467         0.000852      0.000258      0.000094
      8.04592      8.90610     10.10410         0.000176     -0.000274     -0.000136
      2.33682      3.93199      8.08303         0.000134     -0.000042      0.000235
      6.38121      9.80368      7.86512         0.000026      0.000087      0.000084
      3.04779      6.20895     10.86565        -0.000127      0.000040     -0.000245
      4.72635      6.69173      6.71539        -0.000660     -0.000845      0.000676
      7.40732      4.09248      0.14536         0.000072     -0.000049     -0.000098
      6.70493      7.52904     12.30836         0.000161      0.000070      0.000111
      8.43928     11.62144     10.10130         0.000920      0.000116      0.000138
      6.55603      8.16676     -0.06005         0.000511     -0.000224      0.000099
      9.78946     10.83836      6.36705        -0.000806     -0.000311     -0.000061
      2.01574      0.27700      0.52292        -0.000143      0.000048     -0.000523
      3.04169      9.19946      0.40070        -0.000158      0.000027      0.000034
      9.35747      8.20191      9.38441        -0.000087      0.000294      0.000123
      5.27524      3.26822      6.03790         0.000038     -0.000149     -0.000549
      4.12604      2.93984      1.28810        -0.000109      0.000084      0.000013
      7.29590      6.68984      7.30692         0.000150     -0.000031      0.000059
      6.36122      4.08568     10.27388         0.000109      0.000140      0.000475
      2.94678      7.88999      2.36462        -0.000064     -0.000056     -0.000083
      4.44902      9.55988     10.51408         0.000081      0.000075      0.000073
 -----------------------------------------------------------------------------------
    total drift:                                0.000818      0.002301      0.003895
```

Strain 6 is ε₆ = 1.5%.

```
point 1
DAV:  11    -0.357127287940E+03   -0.30326E-06   -0.98781E-06  2656   0.202E-02
   1 F= -.35712729E+03 E0= -.35712729E+03  d E =-.224206E-28
  in kB      -2.33047    -0.31681    -1.13574    -4.83862     1.07391     0.18592
  largest force 999.4 meV/Å
point 2
DAV:  10    -0.357140473246E+03    0.98030E-06   -0.21815E-06  1592   0.117E-02
   1 F= -.35714047E+03 E0= -.35714047E+03  d E =-.351481E-28
  in kB      -0.68668    -0.66880    -0.88185    -0.70087    -0.01466     0.35169
  largest force 52.9 meV/Å
point 3
DAV:  10    -0.357140131961E+03    0.22844E-06   -0.16991E-06  1472   0.138E-02
   1 F= -.35714013E+03 E0= -.35714013E+03  d E =-.869223E-25
  in kB      -0.38650    -0.83549    -0.85447    -0.43855    -0.19329     0.09684
  largest force 189.7 meV/Å
point 4
DAV:  10    -0.357142292493E+03    0.24572E-06   -0.15574E-06  1344   0.854E-03
   1 F= -.35714229E+03 E0= -.35714229E+03  d E =-.822702E-27
  in kB      -0.45960    -0.66525    -0.85873    -0.84313    -0.02183     0.24660
  largest force 12.0 meV/Å
point 5
DAV:  14    -0.357142561218E+03   -0.11833E-07   -0.99374E-08  1216   0.212E-03
   1 F= -.35714256E+03 E0= -.35714256E+03  d E =-.257157E-26
  in kB      -0.67661    -0.75895    -0.93583    -0.86406    -0.03401     0.20000
  largest force 15.9 meV/Å
point 6
DAV:  14    -0.357142660216E+03   -0.42946E-08   -0.50324E-08  1216   0.145E-03
   1 F= -.35714266E+03 E0= -.35714266E+03  d E =-.237975E-26
  in kB      -0.68034    -0.76976    -1.01457    -0.84711    -0.03174     0.19073
  largest force 6.4 meV/Å
point 7
DAV:  14    -0.357142694213E+03   -0.42983E-08   -0.20447E-08  1216   0.988E-04
   1 F= -.35714269E+03 E0= -.35714269E+03  d E =-.204171E-26
  in kB      -0.63584    -0.76358    -1.01920    -0.82719    -0.03742     0.17724
  largest force 5.6 meV/Å
point 8
DAV:  14    -0.357142719095E+03    0.66939E-09   -0.23838E-08  1216   0.977E-04
   1 F= -.35714272E+03 E0= -.35714272E+03  d E =-.131697E-26
  in kB      -0.62394    -0.74136    -1.01862    -0.82273    -0.03915     0.18557
  largest force 4.5 meV/Å
point 9
DAV:  14    -0.357142741096E+03    0.16935E-08   -0.13854E-08  1192   0.796E-04
   1 F= -.35714274E+03 E0= -.35714274E+03  d E =-.159445E-26
  in kB      -0.62744    -0.72900    -1.02073    -0.82159    -0.03745     0.18192
  largest force 4.5 meV/Å
point 10
DAV:  14    -0.357142741092E+03    0.25102E-09   -0.41278E-10  1120   0.127E-04
   1 F= -.35714274E+03 E0= -.35714274E+03  d E =-.159119E-26
  in kB      -0.62736    -0.72911    -1.02075    -0.82160    -0.03749     0.18211
  largest force 4.6 meV/Å
```

The last point's cell, positions and forces are:

```
  volume of cell :      817.76
      direct lattice vectors                 reciprocal lattice vectors
     6.681899100  0.056825700 -0.047243800     0.150033972 -0.050294589 -0.007327196
     3.263027800  9.741332800 -0.050674900    -0.001055032  0.102876229 -0.025476453
     1.664243500  3.132077000 12.578691300     0.000559256  0.000225551  0.079369371

 POSITION                                       TOTAL-FORCE (eV/Angst)
 -----------------------------------------------------------------------------------
      6.81001      1.71758      3.28167         0.001310      0.000760     -0.000160
      2.43870      4.62417      5.09451        -0.001039      0.000684     -0.003186
      2.55038      4.96516      4.05724         0.000972     -0.000874      0.004003
      1.10386      2.16254      3.27983        -0.001450     -0.000634      0.000191
      6.08989      6.49913      3.61927         0.003419     -0.000886     -0.002881
      6.98123      9.90511      4.91146        -0.001534      0.000203     -0.000983
      6.95166      9.92154      3.81461         0.001692      0.000081      0.000975
      6.34323      5.64890      2.97298        -0.002988      0.000816      0.003366
      4.12323      6.10219      8.06844        -0.000299     -0.000109      0.000762
      7.10196     12.07277      9.63800        -0.000524      0.000341     -0.001275
      4.61712      8.36250      6.78362         0.000170      0.001525      0.000056
      9.07979     10.35767      7.74157         0.000448      0.000468     -0.000262
      4.66587     11.49364      7.08776        -0.000336      0.000008     -0.000094
      8.17397      8.95856     10.17229        -0.002129      0.000139     -0.000551
      2.46665      3.94844      8.07466         0.000099      0.000245     -0.000326
      6.52027      9.84465      7.95034         0.000071      0.000010      0.000031
      3.17587      6.20796     10.87720         0.000257     -0.000561      0.000067
      4.86531      6.74042      6.74469         0.000063     -0.001497     -0.000896
      7.41005      4.11591      0.19898         0.000398     -0.000099     -0.000641
      6.82850      7.57120     12.36618        -0.000440      0.000763      0.000074
      8.60477     11.68411     10.15636         0.000623     -0.000405      0.000569
      6.64284      8.21029     -0.01293         0.000273     -0.000365      0.000224
      9.94926     10.91781      6.45590        -0.000279     -0.000265     -0.000022
      2.01225      0.28054      0.54696        -0.000302      0.000000      0.000183
      3.11857      9.20966      0.41204        -0.000212      0.000273      0.000563
      9.49364      8.26074      9.46246         0.001737     -0.000082      0.000336
      5.36378      3.32145      6.08001        -0.000292     -0.000022     -0.000114
      4.12077      2.95272      1.31035         0.000180     -0.000522      0.000316
      7.42509      6.73848      7.36386        -0.000186     -0.000222      0.000049
      6.46872      4.11681     10.29701        -0.000353      0.000339     -0.000181
      2.99604      7.90174      2.37511         0.000505     -0.000150     -0.000217
      4.56866      9.57262     10.57790         0.000143      0.000037      0.000024
 -----------------------------------------------------------------------------------
    total drift:                               -0.000981      0.000087     -0.006685
```

Strain 6 reversed is ε₆ = −1.5%.

```
point 1
DAV:  11    -0.357127060556E+03   -0.16742E-06   -0.99914E-06  2520   0.185E-02
   1 F= -.35712706E+03 E0= -.35712706E+03  d E =-.288288E-16
  in kB       0.67702    -1.32813    -0.70960     4.89938    -1.03214    -0.02159
  largest force 1047.8 meV/Å
point 2
DAV:  10    -0.357139813349E+03    0.46292E-06   -0.54030E-06  1992   0.151E-02
   1 F= -.35713981E+03 E0= -.35713981E+03  d E =-.179425E-23
  in kB      -1.35129    -1.27760    -1.14143     0.69838     0.09797    -0.22993
  largest force 100.5 meV/Å
point 3
DAV:  10    -0.357137207261E+03    0.14199E-06   -0.88839E-06  2648   0.182E-02
   1 F= -.35713721E+03 E0= -.35713721E+03  d E =-.723926E-28
  in kB      -1.09862    -0.25264    -0.87883     0.11437     0.43985     0.14522
  largest force 254.8 meV/Å
point 4
DAV:  10    -0.357142394903E+03    0.87505E-06   -0.45501E-06  2080   0.141E-02
   1 F= -.35714239E+03 E0= -.35714239E+03  d E =-.353577E-23
  in kB      -1.18878    -0.82563    -0.87959     0.88140    -0.00347    -0.07737
  largest force 31.3 meV/Å
point 5
DAV:  14    -0.357142503210E+03   -0.41564E-08   -0.54841E-08  1216   0.153E-03
   1 F= -.35714250E+03 E0= -.35714250E+03  d E =-.612755E-23
  in kB      -1.21140    -0.84322    -0.99891     0.89221     0.06393    -0.07837
  largest force 10.5 meV/Å
point 6
DAV:  14    -0.357142600373E+03   -0.66357E-08   -0.33607E-08  1216   0.121E-03
   1 F= -.35714260E+03 E0= -.35714260E+03  d E =-.127717E-22
  in kB      -1.21225    -0.90808    -0.98109     0.86042     0.06732    -0.04810
  largest force 8.0 meV/Å
point 7
DAV:  14    -0.357142647524E+03   -0.70395E-08   -0.30495E-08  1216   0.114E-03
   1 F= -.35714265E+03 E0= -.35714265E+03  d E =-.222944E-22
  in kB      -1.21931    -0.94946    -0.99170     0.82902     0.06344    -0.03592
  largest force 7.8 meV/Å
point 8
DAV:  14    -0.357142687476E+03   -0.26466E-08   -0.27500E-08  1216   0.114E-03
   1 F= -.35714269E+03 E0= -.35714269E+03  d E =-.333706E-22
  in kB      -1.22560    -0.93608    -0.98947     0.80873     0.05244    -0.04027
  largest force 3.5 meV/Å
point 9
DAV:  14    -0.357142708537E+03   -0.19609E-08   -0.16788E-08  1216   0.821E-04
   1 F= -.35714271E+03 E0= -.35714271E+03  d E =-.305520E-22
  in kB      -1.23008    -0.93339    -0.99903     0.79984     0.04994    -0.04543
  largest force 3.6 meV/Å
point 10
DAV:  14    -0.357142708544E+03   -0.28194E-09   -0.16256E-10  1168   0.114E-04
   1 F= -.35714271E+03 E0= -.35714271E+03  d E =-.317002E-22
  in kB      -1.23010    -0.93330    -0.99900     0.79984     0.04988    -0.04548
  largest force 3.7 meV/Å
```

The last point's cell, positions and forces are:

```
  volume of cell :      817.76
      direct lattice vectors                 reciprocal lattice vectors
     6.681798500 -0.043402100 -0.047243800     0.149296388 -0.048049609 -0.007327196
     3.117266600  9.693480600 -0.050674900     0.000488080  0.102871976 -0.025476454
     1.617446900  3.107464400 12.578691300     0.000562703  0.000233966  0.079369371

 POSITION                                       TOTAL-FORCE (eV/Angst)
 -----------------------------------------------------------------------------------
      6.77120      1.61501      3.26663         0.000045      0.002286     -0.000377
      2.38752      4.57549      5.15882         0.001439      0.002376     -0.002413
      2.46860      4.90792      4.11594        -0.001477     -0.002043      0.001999
      1.07795      2.13455      3.26504         0.000056     -0.002492      0.000608
      5.96287      6.40193      3.63534        -0.000334     -0.002779     -0.002330
      6.85600      9.79135      4.85457         0.000603     -0.000007     -0.001018
      6.80691      9.80321      3.75843        -0.000420     -0.000541      0.002024
      6.25626      5.55761      2.99829        -0.000406      0.002658      0.002221
      4.03231      6.03367      8.10546        -0.001121     -0.000303     -0.000073
      6.94186     11.93583      9.59065         0.000131     -0.000115      0.000449
      4.50816      8.26223      6.76167        -0.000333      0.001617     -0.000266
      8.98372     10.20864      7.74935        -0.000028     -0.000028     -0.000512
      4.55256     11.42159      7.00546        -0.000288     -0.000376      0.000291
      8.06327      8.84780     10.16656         0.000721      0.000128      0.000144
      2.37120      3.90987      8.14023         0.000058      0.000218     -0.000266
      6.40415      9.76201      7.88276         0.000013     -0.000058     -0.000099
      3.06354      6.20424     10.90233         0.000403      0.000214     -0.000082
      4.76376      6.64149      6.76177         0.001323     -0.001383      0.000025
      7.34502      4.06380      0.20911        -0.000056     -0.000083      0.000202
      6.71531      7.48703     12.37615        -0.000109     -0.000080     -0.000265
      8.42803     11.56163     10.16411        -0.000084      0.000268     -0.000530
      6.42737      8.10402     -0.01950        -0.000308      0.000226      0.000137
      9.80803     10.75903      6.43005         0.000402      0.000270     -0.000204
      1.97639      0.24991      0.53954         0.000168     -0.000197     -0.000172
      9.60399      9.12292      0.38112         0.000129     -0.000017     -0.000002
      9.37563      8.13811      9.45400        -0.000647     -0.000111     -0.000229
      5.35591      3.21513      6.10995        -0.000017      0.000034      0.000367
      4.06254      2.90937      1.33988        -0.000043      0.000136      0.000048
      7.33195      6.63731      7.36359         0.000264      0.000276      0.000081
      6.40038      4.05837     10.35413        -0.000053     -0.000262     -0.000017
      2.82717      7.81811      2.36458        -0.000074      0.000074      0.000258
      4.46834      9.54356     10.52708         0.000042      0.000095      0.000002
 -----------------------------------------------------------------------------------
    total drift:                                0.001783      0.000686     -0.005601
```

### From the stresses to their changes

With a finite basis, VASP's normal stresses carry an offset, which its energies don't, and which falls as one over the volume. It can be read from any strain that changes the volume, provided that both its cells settled and stayed in the same state. Between the two signs, Simpson's rule gives the work per volume as (σ₊ + 4σ₀ + σ₋)·ε/3, and the excess of that over the rise in energy per volume, divided by the change in relative volume, is the offset.

| strain | work (MPa) | rise in energy (MPa) | change in relative volume | offset (GPa) |
| --- | --- | --- | --- | --- |
| 1 | 1.87 | 0.07 | 0.020 | 0.090 |
| 2 | 1.70 | -0.12 | 0.020 | 0.091 |
| 3 | 1.93 | 0.24 | 0.020 | 0.085 |

Their median, 0.090 GPa, times the unstrained volume over the cell's own, is taken off every normal stress from here on. The values span 0.006 GPa. That leaves the unstrained cell with a stress of 0.006 -0.002 0.005 -0.001 -0.008 -0.002 GPa.

Strain 1. Less the offset, the relaxed stress is 0.155 0.053 0.050 -0.002 -0.010 -0.021 GPa, and the opposite strain's -0.158 -0.071 -0.038 0.001 -0.004 0.018. Half their difference is 0.157 0.062 0.044 -0.002 -0.003 -0.020 GPa. From the first points, with the atoms clamped, it is 1.166 0.358 0.256 0.001 0.017 0.100 GPa. The atoms relaxed away from where the strain put them. Taking half the difference between the two signs, the root mean square and the largest shift of each element are, in mÅ: N 13.7 and 22.1; O 27.8 and 58.0; K 15.2 and 19.8; Se 21.9 and 47.5; Br 26.1 and 35.2.

Strain 2. Less the offset, the relaxed stress is 0.061 0.130 0.056 0.002 -0.007 -0.007 GPa, and the opposite strain's -0.060 -0.153 -0.046 -0.004 -0.009 0.005. Half their difference is 0.061 0.141 0.051 0.003 0.001 -0.006 GPa. From the first points, with the atoms clamped, it is 0.358 0.808 0.323 0.048 -0.063 -0.034 GPa. The atoms relaxed away from where the strain put them. Taking half the difference between the two signs, the root mean square and the largest shift of each element are, in mÅ: N 14.9 and 20.7; O 18.7 and 28.8; K 16.9 and 17.1; Se 13.5 and 21.2; Br 31.8 and 46.3.

Strain 3. Less the offset, the relaxed stress is 0.046 0.044 0.098 -0.003 -0.021 0.000 GPa, and the opposite strain's -0.044 -0.063 -0.078 -0.004 0.013 -0.006. Half their difference is 0.045 0.053 0.088 0.000 -0.017 0.003 GPa. From the first points, with the atoms clamped, it is 0.256 0.323 1.331 -0.155 -0.164 0.014 GPa. The atoms relaxed away from where the strain put them. Taking half the difference between the two signs, the root mean square and the largest shift of each element are, in mÅ: N 40.4 and 64.8; O 15.6 and 25.1; K 9.5 and 10.5; Se 20.2 and 30.2; Br 34.9 and 75.9.

Strain 4. Less the offset, the relaxed stress is 0.003 -0.001 0.012 0.029 -0.015 0.004 GPa, and the opposite strain's 0.006 -0.013 0.010 -0.039 0.000 -0.011. Half their difference is -0.001 0.006 0.001 0.034 -0.008 0.007 GPa. From the first points, with the atoms clamped, it is 0.001 0.072 -0.232 0.487 0.014 -0.105 GPa. The atoms relaxed away from where the strain put them. Taking half the difference between the two signs, the root mean square and the largest shift of each element are, in mÅ: N 42.1 and 86.8; O 33.1 and 46.6; K 28.6 and 29.8; Se 31.1 and 46.7; Br 35.3 and 46.9.

Strain 5. Less the offset, the relaxed stress is 0.003 -0.007 -0.015 -0.009 0.027 -0.014 GPa, and the opposite strain's 0.002 -0.007 0.034 0.006 -0.046 0.010. Half their difference is 0.000 0.000 -0.024 -0.008 0.036 -0.012 GPa. From the first points, with the atoms clamped, it is 0.026 -0.095 -0.246 0.014 0.381 -0.010 GPa. The atoms relaxed away from where the strain put them. Taking half the difference between the two signs, the root mean square and the largest shift of each element are, in mÅ: N 42.9 and 59.4; O 25.3 and 41.0; K 23.2 and 24.0; Se 26.2 and 41.5; Br 37.7 and 59.9.

Strain 6. Less the offset, the relaxed stress is -0.027 -0.017 0.012 0.004 -0.018 0.082 GPa, and the opposite strain's 0.033 0.003 0.010 -0.005 0.005 -0.080. Half their difference is -0.030 -0.010 0.001 0.004 -0.011 0.081 GPa. From the first points, with the atoms clamped, it is 0.150 -0.051 0.021 -0.105 -0.010 0.487 GPa. The atoms relaxed away from where the strain put them. Taking half the difference between the two signs, the root mean square and the largest shift of each element are, in mÅ: N 24.0 and 33.9; O 29.8 and 50.5; K 37.7 and 37.8; Se 24.1 and 46.9; Br 28.7 and 38.5.

### Checks

The energies give a second estimate of each strain's stiffness, ε·Cε/|ε|², which owes nothing to the stresses. It can be much noisier, since the number of plane waves changes in steps with the cell, and so is only a check against gross errors. The sag is the work done on a cell, by the trapezoid rule, less its rise in energy, as a mean over the two signs. It is near zero if the response is linear, and large if the atoms or electrons fell into another state.

| strain | stiffness from the stresses (GPa) | from the energies (GPa) | mean sag (meV/atom) | largest shift of an atom (mÅ) | largest stress that the fit misses (GPa) |
| --- | --- | --- | --- | --- | --- |
| 1 | 15.7 | 15.5 | 0.002 | 59.6 | 0.002 |
| 2 | 14.1 | 13.7 | 0.003 | 51.3 | 0.001 |
| 3 | 8.8 | 8.3 | 0.004 | 91.0 | 0.002 |
| 4 | 2.2 | 2.1 | 0.003 | 96.2 | 0.001 |
| 5 | 2.4 | 2.3 | 0.003 | 65.6 | 0.002 |
| 6 | 5.4 | 5.5 | -0.002 | 52.7 | 0.001 |

To test the k-mesh, strain 1's relaxed cells were calculated again on a 4×3×2 mesh, without relaxing further. Less the offset, the stress came out, in GPa, as:

```
strain 1          0.1533 0.0573 0.0502 -0.0013 -0.0103 -0.0206
strain 1 reversed -0.1610 -0.0668 -0.0375 0.0017 -0.0038 0.0189
```

Divided by the strain's smallest component, 1%, the change in half their difference moves a constant by at most 0.06 GPa.

To test the strain's size, strain 6 was repeated at half of it.

For ε₆ = 0.75%, the points were:

```
point 1
DAV:  11    -0.357141194277E+03   -0.27582E-06   -0.10001E-05  2560   0.188E-02
   1 F= -.35714119E+03 E0= -.35714119E+03  d E =-.107278E-17
  in kB      -1.69073    -0.63235    -1.06523    -2.41343     0.53796     0.13320
  largest force 505.5 meV/Å
point 2
DAV:   9    -0.357144535164E+03   -0.92297E-06   -0.10693E-05  2600   0.160E-02
   1 F= -.35714454E+03 E0= -.35714454E+03  d E =-.516371E-15
  in kB      -0.78551    -0.72698    -0.90924    -0.36568    -0.00806     0.23394
  largest force 32.5 meV/Å
point 3
DAV:   9    -0.357144147706E+03   -0.11619E-05   -0.11121E-05  2872   0.141E-02
   1 F= -.35714415E+03 E0= -.35714415E+03  d E =-.296442E-32
  in kB      -0.71693    -0.91726    -0.92769    -0.20346    -0.09344     0.06619
  largest force 103.2 meV/Å
point 4
DAV:   8    -0.357144969336E+03    0.14765E-05   -0.11664E-05  2544   0.205E-02
   1 F= -.35714497E+03 E0= -.35714497E+03  d E =-.889990E-31
  in kB      -0.74338    -0.79068    -0.94204    -0.44406    -0.00225     0.15999
  largest force 7.2 meV/Å
point 5
DAV:  14    -0.357145006141E+03   -0.27176E-08   -0.39544E-08  1216   0.138E-03
   1 F= -.35714501E+03 E0= -.35714501E+03  d E =-.597055E-25
  in kB      -0.77621    -0.78798    -0.94917    -0.41434    -0.01248     0.15799
  largest force 4.7 meV/Å
point 6
DAV:  14    -0.357145030710E+03   -0.74433E-08   -0.27745E-08  1216   0.107E-03
   1 F= -.35714503E+03 E0= -.35714503E+03  d E =-.674482E-25
  in kB      -0.80075    -0.81892    -0.95940    -0.39363    -0.01498     0.13728
  largest force 4.5 meV/Å
point 7
DAV:  14    -0.357145046833E+03   -0.38835E-08   -0.24092E-08  1216   0.983E-04
   1 F= -.35714505E+03 E0= -.35714505E+03  d E =-.616303E-25
  in kB      -0.77305    -0.80678    -0.98615    -0.39582    -0.01050     0.12981
  largest force 2.9 meV/Å
point 8
DAV:  14    -0.357145046850E+03   -0.11714E-08   -0.34194E-10  1216   0.120E-04
   1 F= -.35714505E+03 E0= -.35714505E+03  d E =-.648860E-25
  in kB      -0.77291    -0.80663    -0.98593    -0.39584    -0.01053     0.12977
  largest force 2.9 meV/Å
```

For ε₆ = −0.75%, the points were:

```
point 1
DAV:  11    -0.357141154848E+03   -0.32957E-06   -0.10521E-05  2544   0.184E-02
   1 F= -.35714115E+03 E0= -.35714115E+03  d E =-.860535E-12
  in kB      -0.18855    -1.13862    -0.85297     2.45515    -0.51415     0.02900
  largest force 518.0 meV/Å
point 2
DAV:   9    -0.357144302239E+03   -0.93104E-06   -0.15577E-05  2960   0.202E-02
   1 F= -.35714430E+03 E0= -.35714430E+03  d E =-.104428E-26
  in kB      -1.14724    -1.02856    -1.02369     0.34213     0.04677    -0.07845
  largest force 43.2 meV/Å
point 3
DAV:  10    -0.357143955297E+03    0.29760E-06   -0.15977E-06  1360   0.960E-03
   1 F= -.35714396E+03 E0= -.35714396E+03  d E =-.260009E-27
  in kB      -1.04324    -0.60495    -0.93216     0.11687     0.18640     0.09678
  largest force 117.5 meV/Å
point 4
DAV:   9    -0.357144986334E+03   -0.91838E-06   -0.76299E-06  2440   0.105E-02
   1 F= -.35714499E+03 E0= -.35714499E+03  d E =-.289055E-23
  in kB      -1.09369    -0.87425    -0.93693     0.43788     0.01979     0.00146
  largest force 9.3 meV/Å
point 5
DAV:  14    -0.357144966846E+03   -0.47712E-08   -0.53026E-08  1216   0.154E-03
   1 F= -.35714497E+03 E0= -.35714497E+03  d E =-.194001E-23
  in kB      -1.05443    -0.84900    -0.96794     0.45098     0.05034     0.01031
  largest force 7.2 meV/Å
point 6
DAV:  14    -0.357145041760E+03   -0.58844E-08   -0.25760E-08  1216   0.985E-04
   1 F= -.35714504E+03 E0= -.35714504E+03  d E =-.371911E-23
  in kB      -1.06500    -0.87567    -0.95124     0.43671     0.03678     0.01588
  largest force 3.5 meV/Å
point 7
DAV:  14    -0.357145051406E+03   -0.19663E-08   -0.20533E-08  1216   0.907E-04
   1 F= -.35714505E+03 E0= -.35714505E+03  d E =-.645391E-23
  in kB      -1.09311    -0.89307    -0.97416     0.43182     0.03169     0.01390
  largest force 2.2 meV/Å
point 8
DAV:  14    -0.357145051410E+03    0.16189E-09   -0.29885E-10  1192   0.106E-04
   1 F= -.35714505E+03 E0= -.35714505E+03  d E =-.657162E-23
  in kB      -1.09322    -0.89320    -0.97402     0.43175     0.03178     0.01391
  largest force 2.2 meV/Å
```

Less the offset, the relaxed stress is -0.013 -0.010 0.008 0.001 -0.013 0.040 GPa, and the opposite strain's 0.019 -0.001 0.007 -0.003 -0.001 -0.043. Half their difference is -0.016 -0.004 0.001 0.002 -0.006 0.041 GPa. Doubled, that is -0.032 -0.009 0.001 0.004 -0.012 0.083 GPa, against the whole strain's -0.030 -0.010 0.001 0.004 -0.011 0.081. The difference has a part of 0.0001 GPa that is common to the three normal stresses, and at most 0.0018 GPa besides. The first is read as noise in the pressure, which any strain would have, and over a normal strain of 1% it is 0.01 GPa in a constant. The second holds noise as well as any curvature, and over the whole strain's smallest component, 1.5%, it is 0.12 GPa.

### The tensor

A least-squares fit of a tensor with the crystal's symmetry to all these stresses has 15 to spare. It leaves at most 0.24 GPa unexplained in a constant, and a standard deviation of 0.11 GPa. With the atoms relaxed it is, in GPa:

```
    15.7      6.1      4.4     -0.1     -0.1     -2.0
     6.1     14.1      5.2      0.4      0.0     -0.6
     4.4      5.2      8.8      0.0     -1.6      0.1
    -0.1      0.4      0.0      2.2     -0.5      0.4
    -0.1      0.0     -1.6     -0.5      2.4     -0.8
    -2.0     -0.6      0.1      0.4     -0.8      5.4
```

With the atoms clamped it is:

```
   116.6     35.8     25.6      0.1      1.7     10.0
    35.8     80.8     32.3      4.8     -6.3     -3.4
    25.6     32.3    133.1    -15.5    -16.4      1.4
     0.1      4.8    -15.5     32.5      0.9     -7.0
     1.7     -6.3    -16.4      0.9     25.4     -0.7
    10.0     -3.4      1.4     -7.0     -0.7     32.5
```

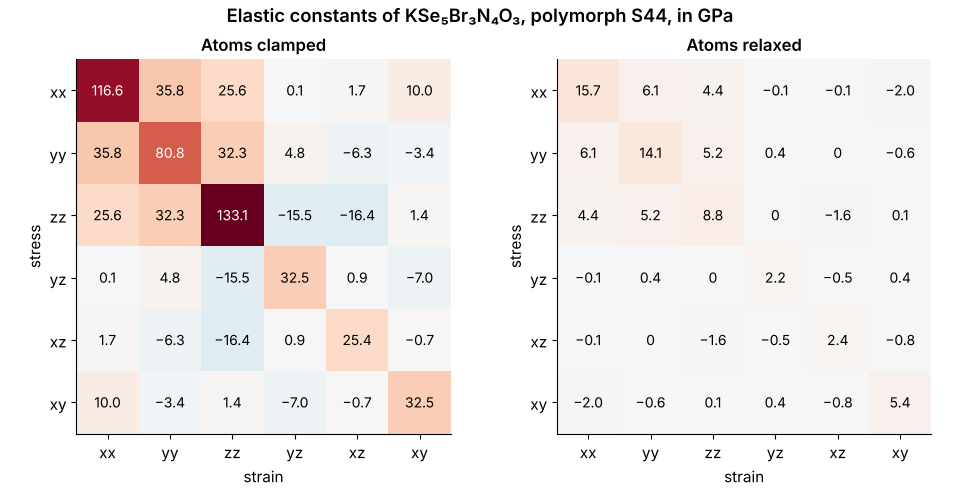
The elastic constants of polymorph S44 in GPa, with the atoms carried along by the strain (left) and after they relax (right). The atoms' own relaxation lowers the six diagonal constants by 83 to 93%.

The error bar of a constant is taken as the root of the summed squares of the fit's scatter, the change with the mesh and the change with the size of the strain, which is √(0.11² + 0.06² + 0.12²) = 0.18 GPa. A constant with an index of 1, 2 or 3 also has the noise in the pressure, which makes √(0.18² + 0.01²) = 0.18 GPa. It covers those alone, as far as the runs here test them. It leaves out the cutoff, the Fourier grids, the limit on forces, the stress left in the unstrained cell, the functional's error and the effect of temperature.

A crystal is mechanically stable if every strain costs energy, which needs all six eigenvalues to be positive in Kelvin's form, where each shear's row and column is multiplied by √2. They are 2.6, 4.7, 6.4, 8.2, 12.2 and 24.5 GPa. It is mechanically stable, since the tensor's least eigenvalue is 2.6 GPa, for a strain in the proportions ε₂ = −0.21, ε₃ = 0.46, ε₄ = 0.56, ε₅ = 1, ε₆ = 0.07. This tests uniform strains only. The atoms relax within each strained cell's own size and symmetry, so an unstable vibration need not show.

### A polycrystal's moduli

The compliance is the tensor's inverse. In 1/TPa it is:

```
   85.86   -24.77   -30.74     2.04    -8.27    28.21
  -24.77   103.55   -57.33   -26.95   -46.55    -0.06
  -30.74   -57.33   187.85    34.16   131.80    -6.65
    2.04   -26.95    34.16   477.46   115.54   -20.60
   -8.27   -46.55   131.80   115.54   544.11    58.22
   28.21    -0.06    -6.65   -20.60    58.22   205.47
```

Voigt's bound gives every grain the same strain. With A = C₁₁ + C₂₂ + C₃₃ = 38.6, B = C₁₂ + C₁₃ + C₂₃ = 15.8 and D = C₄₄ + C₅₅ + C₆₆ = 10.1 GPa, the bulk modulus is (A + 2B)/9 = 7.8 GPa and the shear modulus (A − B + 3D)/15 = 3.5 GPa. Reuss's bound gives every grain the same stress. The same sums of the compliance are A′ = 377.26, B′ = -112.83 and D′ = 1227.03 per TPa, so the bulk modulus is 1/(A′ + 2B′) = 6.6 GPa and the shear modulus 15/(4A′ − 4B′ + 3D′) = 2.7 GPa.

Hill's means of the two bounds are K = 7.2 GPa and G = 3.1 GPa. Young's modulus is then 9KG/(3K + G) = 8.1 GPa, and Poisson's ratio (3K − 2G)/(6K + 2G) = 0.312. The universal index of anisotropy comes from the ratios of the bounds, as 5 × 3.535/2.659 + 7.790/6.597 − 6 = 1.83, where an isotropic solid has 0.

Pugh's ratio K/G is 2.32. The larger it is, the more easily the crystal shears for its resistance to compression.

### How it depends on direction

Written with four indices, C_ijkl is the entry of Voigt's matrix, and S_ijkl is that of the compliance above, halved for each of its two pairs of indices that is a shear. Along a unit vector n, Young's modulus is 1/(S_ijkl n_i n_j n_k n_l), and the linear compressibility, by which a pressure shortens that direction, is S_ijkk n_i n_j. The shear modulus and Poisson's ratio also depend on a second direction at right angles, so the table has their ranges. The squares of the three sound speeds are the eigenvalues of C_ijkl n_j n_l over the density. The directions are those of the conventional cell.

| direction | Young's modulus (GPa) | linear compressibility (1/TPa) | shear modulus (GPa) | Poisson's ratio | sound speeds (km/s) |
| --- | --- | --- | --- | --- | --- |
| [1 0 0] | 11.6 | 29.83 | 1.8 to 5.1 | 0.28 to 0.37 | 0.84, 1.29, 2.25 |
| [0 1 0] | 9.9 | 28.52 | 1.8 to 4.1 | 0.14 to 0.58 | 0.79, 1.18, 2.08 |
| [0 0 1] | 4.2 | 106.31 | 2.1 to 2.5 | 0.15 to 0.40 | 0.83, 0.91, 1.65 |
| [1 1 0] | 9.9 | 36.28 | 1.6 to 4.3 | 0.14 to 0.50 | 0.76, 1.18, 2.05 |
| [1 −1 0] | 10.4 | 15.63 | 2.4 to 5.4 | 0.07 to 0.77 | 0.88, 1.32, 2.25 |
| [1 0 1] | 3.3 | 114.09 | 2.9 to 3.8 | 0.24 to 0.38 | 0.98, 1.19, 1.52 |
| [1 0 −1] | 7.9 | 61.76 | 1.6 to 2.6 | 0.11 to 0.40 | 0.83, 0.97, 1.89 |
| [0 1 1] | 5.1 | 79.36 | 1.9 to 3.2 | 0.07 to 0.53 | 0.82, 1.02, 1.85 |
| [0 1 −1] | 6.4 | 72.36 | 1.6 to 3.6 | 0.16 to 0.38 | 0.80, 1.12, 1.74 |
| [1 1 1] | 4.8 | 85.66 | 2.0 to 3.5 | 0.18 to 0.41 | 0.80, 1.09, 1.82 |
| [1 1 −1] | 6.9 | 41.86 | 2.3 to 3.0 | 0.05 to 0.66 | 0.94, 1.01, 1.89 |
| [1 −1 1] | 5.3 | 92.09 | 1.6 to 4.7 | 0.11 to 0.40 | 0.77, 1.22, 1.79 |
| [1 −1 −1] | 6.5 | 57.04 | 1.9 to 3.4 | 0.04 to 0.59 | 0.95, 1.05, 1.92 |

Over all directions, given as Cartesian unit vectors, Young's modulus runs from 3.3 GPa along (0.49, 0.20, 0.85) to 16.7 GPa along (0.83, -0.53, 0.14), and the linear compressibility runs from 8.21 per TPa along (0.79, -0.53, -0.30) to 117.68 per TPa along (0.41, 0.09, 0.91). The shear modulus runs from 1.4 to 5.5 GPa, and Poisson's ratio from 0.02 to 0.83.

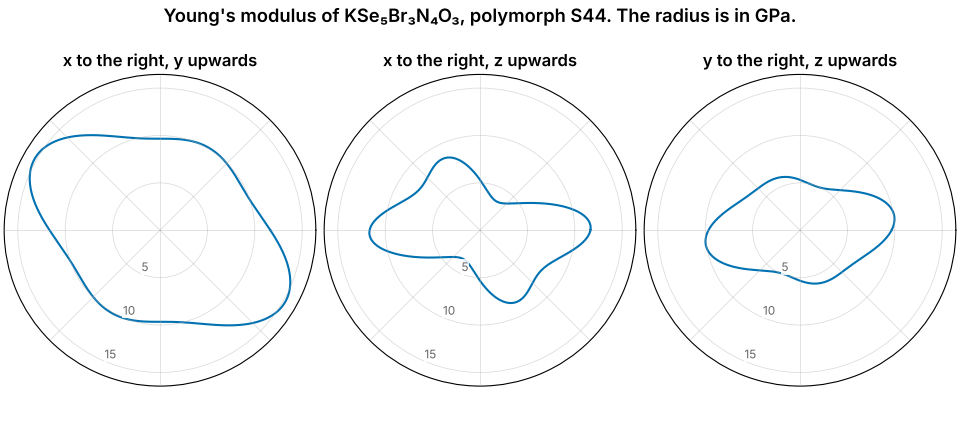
Young's modulus of polymorph S44 along each direction in the three Cartesian planes. An isotropic solid would give three equal circles. Over all directions, in these planes or not, it runs from 3.3 to 16.7 GPa.

### Sound and the Debye temperature

With the standard atomic masses, the cell's 1555.38 u in 817.81 Å³ make a density ρ of 3.158 g/cm³. In a polycrystal the longitudinal speed is √((K + 4G/3)/ρ) = 1.893 km/s and the transverse √(G/ρ) = 0.990 km/s. With these as v_l and v_t, Debye's mean speed is v = [(2/v_t³ + 1/v_l³)/3]^(−1/3) = 1.108 km/s. Averaging the single crystal's own 1/v³ over directions gives 1.071 km/s instead. With 32 atoms in the cell, Debye's wave number is k_D = (6π² N/V)^(1/3) = 1.3233 per Å, and the Debye temperature is ħ k_D v/k_B = 112 K. It governs the lattice's heat capacity at low temperatures, and ignores the optical branches.

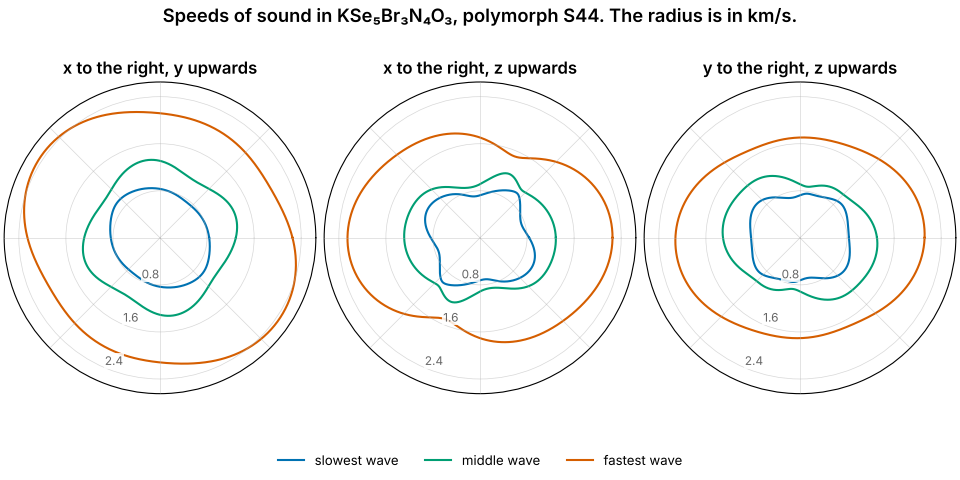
The phase speeds of the three sound waves of polymorph S44 along each direction in the three Cartesian planes. In these planes the slowest falls to 0.69 km/s, and the fastest reaches 2.45 km/s.

For error bars, the working above was repeated on 1,000 tensors. In each, every independent constant was shifted by a Gaussian draw with a standard deviation of 0.18 GPa. The noise in the pressure, 0.01 GPa, was drawn once for all the constants whose indices are both at most 3, and separately for each that has one such index. Half the range that holds the middle 68% of the results gives K = 7.2 ± 0.1 GPa, G = 3.1 ± 0.1 GPa, a Young's modulus of 8.1 ± 0.2 GPa, a Poisson's ratio of 0.312 ± 0.005, a longitudinal speed of 1.89 ± 0.02 km/s, a transverse speed of 0.99 ± 0.02 km/s and a Debye temperature of 112 ± 2 K. These leave out the uncertainty of Hill's mean itself, which the bounds put within ±0.6 GPa for K and ±0.4 GPa for G.

### Films

A film that is held to a substrate has an equal strain e in its plane and no stress on its faces. Its energy per volume is M e², where M is the plane's biaxial modulus, and its strain along the normal is proportional to e. The tensor gives these for the low-index planes:

| plane | biaxial modulus (GPa) | normal strain over e | energy at a misfit of 2% (meV/atom) |
| --- | --- | --- | --- |
| (1 0 0) | 12.4 | -0.59 | 0.8 |
| (0 1 0) | 11.7 | -0.88 | 0.7 |
| (0 0 1) | 14.8 | -1.28 | 0.9 |
| (1 1 0) | 12.0 | -0.83 | 0.8 |
| (1 0 1) | 15.2 | -0.68 | 1.0 |
| (1 0 −1) | 10.2 | -0.86 | 0.7 |
| (1 −1 0) | 12.9 | -0.52 | 0.8 |
| (0 1 1) | 11.8 | -0.86 | 0.8 |
| (0 1 −1) | 11.9 | -1.09 | 0.8 |
| (1 1 1) | 12.9 | -0.94 | 0.8 |
| (1 1 −1) | 11.8 | -0.89 | 0.8 |
| (1 −1 1) | 14.9 | -0.55 | 1.0 |
| (1 −1 −1) | 10.3 | -0.78 | 0.7 |

### How far to trust it

These are the constants of a perfect crystal at 0 K without vibrations. Warming usually softens a crystal, and pores soften a polycrystal much more. No error bar here covers the functional's own error. The cell has no centre of inversion, so a strain may polarise it. These constants are at zero electric field, and the sound speeds leave out the stiffening that such a polarisation would bring.

## Vibrations at the zone centre, in DFT: polymorph S44 of KSe5Br3N4O3

### The relaxed cell

Frequencies are curvatures of the energy at its minimum, and a low one moves a lot with a small error in the structure. So the cell and the atoms were relaxed again with the settings that give the forces: r²SCAN+rVV10 in our DFT code, with projector-augmented waves up to 500 eV and a mesh of 5×3×3 k-points through Γ. All the runs here are without spin polarisation or spin–orbit coupling. Our DFT code's steps follow, between which the energy can also shift slightly as the basis follows the cell. The aim was forces under 0.004 eV/Å and stresses under 0.01 GPa.

| Step | Energy above the lowest (meV/atom) | Largest force component (eV/Å) | Pressure (GPa) |
| --- | --- | --- | --- |
| 1 | 0.482 | 0.6123 | -0.284 |
| 2 | 0.315 | 0.3692 | -0.193 |
| 3 | 0.125 | 0.1059 | 0.012 |
| 4 | 0.092 | 0.0890 | 0.023 |
| 5 | 0.051 | 0.1167 | 0.016 |
| 6 | 0.036 | 0.1119 | -0.014 |
| 7 | 0.030 | 0.0295 | -0.003 |
| 8 | 0.024 | 0.0766 | 0.010 |
| 9 | 0.021 | 0.1885 | -0.021 |
| 10 | 0.011 | 0.0729 | 0.011 |
| 11 | 0.008 | 0.0061 | 0.002 |
| 12 | 0.006 | 0.0032 | 0.000 |
| 13 | 0.003 | 0.0577 | -0.009 |
| 14 | 0.003 | 0.0229 | -0.004 |
| 15 | 0.002 | 0.0036 | -0.001 |
| 16 | 0.001 | 0.0131 | -0.001 |
| 17 | 0.000 | 0.0061 | 0.000 |
| 18 | 0.000 | 0.0021 | 0.000 |
| 19 | 0.028 | 0.0017 | 0.001 |

The volume went from 25.641 to 25.495 Å³ per atom. The total energy at rest is -2533.8975 eV per atom, which compares only with runs of the same build and settings. The space group is P1 and the point group 1. The gap on this mesh is 1.41 eV. The primitive cell that it returned, averaged over that symmetry, has these vectors, as rows in Å. They fix the Cartesian axes x, y and z of every tensor below:

```
 6.6777   0.0091  -0.0346
 3.1916   9.7216  -0.0464
 1.6652   3.1190  12.5546
```

| Atom | Fractional coordinates in the primitive cell |
| --- | --- |
| N1 | 0.90766 0.08633 0.26338 |
| N2 | 0.09887 0.34125 0.40902 |
| N3 | 0.10323 0.40241 0.32668 |
| N4 | 0.03033 0.13744 0.26088 |
| N5 | 0.56012 0.57152 0.29099 |
| N6 | 0.51578 0.88785 0.39401 |
| N7 | 0.51545 0.91776 0.30712 |
| N8 | 0.64347 0.49637 0.24274 |
| O1 | 0.25405 0.41735 0.64473 |
| O2 | 0.39078 0.98822 0.77005 |
| O3 | 0.22625 0.68131 0.54168 |
| O4 | 0.79041 0.85753 0.62193 |
| O5 | 0.07567 0.99737 0.56494 |
| O6 | 0.70286 0.65392 0.81379 |
| K1 | 0.11049 0.19728 0.64546 |
| K2 | 0.42773 0.80446 0.63484 |
| Se1 | 0.08237 0.35983 0.86719 |
| Se2 | 0.34374 0.51545 0.53964 |
| Se3 | 0.90073 0.41251 0.02151 |
| Se4 | 0.55168 0.45694 0.98742 |
| Se5 | 0.62868 0.93504 0.81378 |
| Se6 | 0.57676 0.83805 1.00463 |
| Se7 | 0.89977 0.94806 0.51951 |
| Se8 | 0.28012 0.01303 0.04440 |
| Se9 | 0.99591 0.93345 0.03695 |
| Se10 | 0.93965 0.59975 0.75796 |
| Br1 | 0.59801 0.17954 0.48855 |
| Br2 | 0.45659 0.26591 0.10799 |
| Br3 | 0.72306 0.49853 0.59003 |
| Br4 | 0.68620 0.15608 0.82416 |
| Br5 | 0.03078 0.74658 0.19127 |
| Br6 | 0.12791 0.71267 0.84327 |

### Displaced cells and force constants

Each atom that symmetry doesn't relate to an earlier one was moved by 0.015 Å, in as many directions as its site's symmetry needs, and in both senses unless symmetry turns one into the other. That takes 192 cells, where there would be 192 without symmetry. Our DFT code returned these energies in eV (at zero smearing) and forces along x, y and z in eV/Å, with the shifts in Å:

```
at rest; energy -81084.719074
N1 0.00089 0.00043 0.00005
N2 -0.00022 -0.00043 0.00176
N3 0.00014 0.00050 -0.00148
N4 -0.00093 -0.00037 0.00004
N5 0.00035 -0.00116 -0.00072
N6 0.00013 -0.00010 0.00090
N7 -0.00006 -0.00002 -0.00115
N8 -0.00044 0.00131 0.00071
O1 -0.00044 -0.00033 0.00079
O2 -0.00023 -0.00002 0.00048
O3 -0.00016 0.00085 -0.00011
O4 -0.00053 -0.00041 0.00044
O5 0.00049 0.00009 -0.00030
O6 0.00039 -0.00036 0.00044
K1 -0.00005 0.00025 -0.00020
K2 0.00011 0.00015 0.00006
Se1 0.00009 0.00001 -0.00003
Se2 0.00023 -0.00051 -0.00070
Se3 0.00004 -0.00022 0.00052
Se4 0.00006 0.00010 -0.00030
Se5 0.00078 -0.00064 -0.00041
Se6 -0.00037 0.00025 0.00002
Se7 0.00034 0.00003 -0.00026
Se8 0.00053 0.00016 -0.00010
Se9 -0.00039 -0.00037 0.00017
Se10 -0.00041 0.00004 -0.00083
Br1 0.00006 0.00025 -0.00014
Br2 -0.00021 0.00000 0.00009
Br3 0.00026 -0.00009 0.00001
Br4 -0.00020 0.00013 0.00023
Br5 -0.00011 0.00030 -0.00007
Br6 -0.00012 0.00016 0.00014

N1 moved by 0.01500 0.00002 -0.00008; energy -81084.705403
N1 -1.84870 -0.93832 0.07356
N2 -0.00009 -0.00022 0.00143
N3 0.00033 0.00075 -0.00097
N4 1.84542 0.94053 -0.07092
N5 0.00038 -0.00118 -0.00091
N6 0.00043 -0.00010 0.00079
N7 0.00052 0.00016 -0.00116
N8 -0.00045 0.00133 0.00093
O1 -0.00038 -0.00031 0.00065
O2 -0.00038 0.00003 0.00031
O3 -0.00016 0.00109 -0.00019
O4 -0.00036 -0.00026 -0.00032
O5 0.00074 0.00023 -0.00034
O6 0.00042 -0.00030 0.00033
K1 -0.00006 0.00034 -0.00010
K2 0.00013 0.00008 0.00027
Se1 0.00020 -0.00004 -0.00022
Se2 0.00025 -0.00073 -0.00061
Se3 -0.00020 -0.00018 0.00042
Se4 -0.00045 -0.00026 -0.00010
Se5 0.00090 -0.00061 0.00007
Se6 0.00001 0.00006 -0.00028
Se7 -0.00039 -0.00054 0.00105
Se8 0.00103 -0.00087 -0.00180
Se9 -0.00059 -0.00120 0.00001
Se10 -0.00031 -0.00009 -0.00052
Br1 0.00083 -0.00005 -0.00110
Br2 0.00131 0.00028 0.00036
Br3 0.00016 -0.00007 -0.00002
Br4 -0.00022 0.00012 0.00016
Br5 -0.00013 0.00015 -0.00083
Br6 -0.00019 0.00016 0.00009

N1 moved by -0.01500 -0.00002 0.00008; energy -81084.706146
N1 1.69658 0.83486 -0.06562
N2 -0.00036 -0.00065 0.00209
N3 -0.00005 0.00025 -0.00197
N4 -1.69328 -0.83696 0.06310
N5 0.00031 -0.00113 -0.00052
N6 -0.00018 -0.00010 0.00102
N7 -0.00066 -0.00022 -0.00113
N8 -0.00043 0.00129 0.00047
O1 -0.00051 -0.00036 0.00093
O2 -0.00008 -0.00008 0.00065
O3 -0.00016 0.00060 -0.00003
O4 -0.00072 -0.00055 0.00125
O5 0.00024 -0.00005 -0.00026
O6 0.00035 -0.00042 0.00056
K1 -0.00004 0.00017 -0.00032
K2 0.00010 0.00021 -0.00016
Se1 -0.00001 0.00007 0.00016
Se2 0.00022 -0.00029 -0.00079
Se3 0.00029 -0.00027 0.00065
Se4 0.00059 0.00048 -0.00053
Se5 0.00064 -0.00067 -0.00090
Se6 -0.00074 0.00043 0.00036
Se7 0.00105 0.00059 -0.00169
Se8 -0.00003 0.00125 0.00164
Se9 -0.00020 0.00049 0.00042
Se10 -0.00051 0.00018 -0.00116
Br1 -0.00071 0.00053 0.00079
Br2 -0.00173 -0.00030 -0.00016
Br3 0.00037 -0.00011 0.00005
Br4 -0.00018 0.00014 0.00029
Br5 -0.00010 0.00047 0.00066
Br6 -0.00006 0.00016 0.00018

N1 moved by 0.00468 0.01425 -0.00007; energy -81084.710689
N1 -1.44490 -0.71172 0.05664
N2 -0.00013 -0.00039 0.00173
N3 0.00018 0.00056 -0.00142
N4 1.44514 0.70851 -0.05530
N5 0.00032 -0.00117 -0.00092
N6 0.00024 0.00010 0.00073
N7 0.00048 -0.00001 -0.00110
N8 -0.00042 0.00125 0.00097
O1 -0.00040 -0.00032 0.00064
O2 -0.00031 0.00000 0.00037
O3 -0.00018 0.00092 -0.00016
O4 -0.00030 -0.00031 -0.00047
O5 0.00045 0.00015 -0.00031
O6 0.00048 -0.00027 0.00030
K1 -0.00003 0.00028 -0.00006
K2 0.00012 0.00012 0.00014
Se1 0.00019 0.00005 -0.00019
Se2 0.00024 -0.00062 -0.00052
Se3 0.00017 0.00021 -0.00028
Se4 -0.00087 -0.00048 0.00011
Se5 0.00082 -0.00057 -0.00006
Se6 -0.00009 -0.00007 -0.00013
Se7 0.00002 -0.00001 -0.00030
Se8 0.00014 0.00027 -0.00008
Se9 -0.00037 -0.00014 -0.00037
Se10 -0.00035 -0.00013 -0.00051
Br1 0.00009 0.00075 0.00088
Br2 -0.00042 0.00138 -0.00128
Br3 0.00020 -0.00011 -0.00006
Br4 -0.00019 0.00011 0.00022
Br5 -0.00014 0.00146 0.00072
Br6 -0.00015 0.00018 0.00011

N1 moved by -0.00468 -0.01425 0.00007; energy -81084.710923
N1 1.34115 0.69363 -0.05218
N2 -0.00031 -0.00048 0.00180
N3 0.00009 0.00044 -0.00154
N4 -1.34140 -0.69027 0.05095
N5 0.00037 -0.00115 -0.00051
N6 0.00001 -0.00029 0.00107
N7 -0.00059 -0.00005 -0.00119
N8 -0.00045 0.00135 0.00044
O1 -0.00049 -0.00034 0.00094
O2 -0.00015 -0.00005 0.00060
O3 -0.00015 0.00076 -0.00007
O4 -0.00077 -0.00052 0.00138
O5 0.00053 0.00003 -0.00030
O6 0.00029 -0.00045 0.00058
K1 -0.00007 0.00022 -0.00036
K2 0.00011 0.00018 -0.00003
Se1 0.00000 -0.00003 0.00012
Se2 0.00023 -0.00041 -0.00087
Se3 -0.00006 -0.00066 0.00135
Se4 0.00096 0.00065 -0.00070
Se5 0.00073 -0.00071 -0.00079
Se6 -0.00067 0.00058 0.00018
Se7 0.00064 0.00015 -0.00033
Se8 0.00093 0.00006 -0.00009
Se9 -0.00041 -0.00053 0.00076
Se10 -0.00047 0.00022 -0.00115
Br1 0.00004 -0.00027 -0.00110
Br2 -0.00002 -0.00137 0.00142
Br3 0.00034 -0.00007 0.00008
Br4 -0.00021 0.00015 0.00024
Br5 -0.00009 -0.00093 -0.00085
Br6 -0.00009 0.00014 0.00017

N1 moved by 0.00192 0.00359 0.01444; energy -81084.718459
N1 -0.36030 -0.18117 0.00980
N2 -0.00031 -0.00065 0.00199
N3 0.00018 0.00062 -0.00181
N4 0.36127 0.18032 -0.01976
N5 0.00032 -0.00111 -0.00075
N6 0.00015 -0.00004 0.00080
N7 0.00017 -0.00004 -0.00097
N8 -0.00043 0.00127 0.00079
O1 -0.00044 -0.00032 0.00072
O2 -0.00027 -0.00002 0.00046
O3 -0.00014 0.00085 -0.00015
O4 -0.00049 -0.00045 0.00119
O5 0.00120 0.00055 -0.00040
O6 0.00041 -0.00039 0.00042
K1 -0.00001 0.00025 -0.00004
K2 0.00018 0.00015 0.00009
Se1 0.00013 0.00000 -0.00013
Se2 0.00023 -0.00053 -0.00063
Se3 -0.00008 -0.00077 0.00126
Se4 -0.00004 -0.00015 -0.00017
Se5 0.00081 -0.00068 -0.00041
Se6 -0.00016 -0.00019 -0.00007
Se7 -0.00136 -0.00149 0.00374
Se8 -0.00035 0.00146 0.00105
Se9 -0.00045 0.00081 0.00081
Se10 -0.00042 0.00010 -0.00076
Br1 -0.00066 0.00127 0.00152
Br2 0.00101 -0.00019 0.00052
Br3 0.00026 -0.00013 -0.00003
Br4 -0.00017 0.00015 0.00023
Br5 -0.00015 0.00033 0.00063
Br6 -0.00010 0.00017 0.00011

N1 moved by -0.00192 -0.00359 -0.01444; energy -81084.718377
N1 0.38017 0.19308 0.00036
N2 -0.00014 -0.00022 0.00155
N3 0.00010 0.00039 -0.00116
N4 -0.38118 -0.19208 0.00958
N5 0.00037 -0.00120 -0.00068
N6 0.00011 -0.00016 0.00101
N7 -0.00027 0.00000 -0.00134
N8 -0.00045 0.00134 0.00062
O1 -0.00045 -0.00034 0.00086
O2 -0.00019 -0.00003 0.00050
O3 -0.00018 0.00083 -0.00007
O4 -0.00059 -0.00037 -0.00023
O5 -0.00020 -0.00035 -0.00020
O6 0.00036 -0.00034 0.00046
K1 -0.00009 0.00025 -0.00036
K2 0.00005 0.00015 0.00003
Se1 0.00005 0.00004 0.00008
Se2 0.00024 -0.00050 -0.00075
Se3 0.00015 0.00034 -0.00025
Se4 0.00020 0.00037 -0.00045
Se5 0.00074 -0.00061 -0.00044
Se6 -0.00059 0.00071 0.00011
Se7 0.00200 0.00151 -0.00414
Se8 0.00145 -0.00119 -0.00126
Se9 -0.00032 -0.00159 -0.00055
Se10 -0.00040 0.00000 -0.00092
Br1 0.00074 -0.00073 -0.00171
Br2 -0.00147 0.00018 -0.00032
Br3 0.00027 -0.00006 0.00005
Br4 -0.00023 0.00011 0.00023
Br5 -0.00009 0.00030 -0.00076
Br6 -0.00015 0.00015 0.00017

N2 moved by 0.01500 0.00002 -0.00008; energy -81084.718899
N1 0.00102 0.00049 -0.00007
N2 -0.02107 -0.05099 0.16818
N3 0.01404 0.05306 -0.16880
N4 -0.00084 0.00010 0.00051
N5 0.00052 -0.00114 -0.00054
N6 0.00013 -0.00010 0.00092
N7 -0.00005 -0.00002 -0.00117
N8 -0.00039 0.00111 0.00072
O1 0.00004 0.00012 0.00071
O2 -0.00019 -0.00004 0.00053
O3 -0.00012 0.00095 -0.00011
O4 -0.00067 -0.00044 0.00069
O5 0.00132 0.00049 -0.00019
O6 0.00032 -0.00039 0.00043
K1 0.00087 0.00040 -0.00049
K2 0.00011 0.00020 0.00005
Se1 0.00004 0.00002 -0.00007
Se2 0.00005 -0.00062 0.00024
Se3 0.00007 -0.00018 0.00061
Se4 0.00021 0.00022 -0.00047
Se5 0.00073 -0.00066 -0.00051
Se6 -0.00039 0.00025 0.00006
Se7 -0.00024 0.00063 -0.00081
Se8 0.00055 0.00017 -0.00014
Se9 -0.00025 -0.00043 0.00020
Se10 -0.00027 0.00002 -0.00087
Br1 0.00403 -0.00252 0.00085
Br2 -0.00030 -0.00002 0.00030
Br3 0.00133 -0.00139 -0.00105
Br4 -0.00019 0.00014 0.00025
Br5 -0.00028 0.00038 -0.00009
Br6 -0.00012 0.00016 0.00013

N2 moved by -0.01500 -0.00002 0.00008; energy -81084.718869
N1 0.00075 0.00038 0.00017
N2 0.02775 0.05886 -0.19125
N3 -0.02106 -0.06071 0.19233
N4 -0.00102 -0.00087 -0.00045
N5 0.00017 -0.00118 -0.00090
N6 0.00013 -0.00010 0.00088
N7 -0.00006 -0.00003 -0.00113
N8 -0.00051 0.00152 0.00069
O1 -0.00094 -0.00079 0.00088
O2 -0.00028 0.00000 0.00042
O3 -0.00020 0.00074 -0.00011
O4 -0.00041 -0.00038 0.00022
O5 -0.00027 -0.00029 -0.00039
O6 0.00046 -0.00033 0.00045
K1 -0.00095 0.00010 0.00012
K2 0.00012 0.00009 0.00007
Se1 0.00015 0.00001 0.00001
Se2 0.00042 -0.00040 -0.00166
Se3 0.00001 -0.00026 0.00042
Se4 -0.00008 -0.00002 -0.00014
Se5 0.00083 -0.00063 -0.00032
Se6 -0.00035 0.00025 -0.00002
Se7 0.00087 -0.00050 0.00023
Se8 0.00050 0.00014 -0.00005
Se9 -0.00052 -0.00030 0.00012
Se10 -0.00055 0.00007 -0.00081
Br1 -0.00376 0.00285 -0.00107
Br2 -0.00013 0.00003 -0.00012
Br3 -0.00077 0.00123 0.00111
Br4 -0.00020 0.00012 0.00020
Br5 0.00005 0.00021 -0.00001
Br6 -0.00013 0.00016 0.00014

N2 moved by 0.00468 0.01425 -0.00007; energy -81084.717325
N1 0.00112 0.00043 -0.00022
N2 -0.05398 -0.22058 0.68502
N3 0.05336 0.21604 -0.68539
N4 -0.00057 0.00077 0.00118
N5 0.00032 -0.00097 -0.00059
N6 0.00015 -0.00013 0.00090
N7 -0.00005 -0.00009 -0.00117
N8 -0.00055 0.00111 0.00054
O1 0.00012 0.00019 0.00066
O2 -0.00022 -0.00003 0.00048
O3 -0.00047 0.00146 -0.00037
O4 -0.00019 -0.00013 0.00010
O5 0.00118 0.00121 -0.00060
O6 0.00042 -0.00022 0.00047
K1 0.00031 0.00182 -0.00188
K2 0.00012 -0.00011 0.00018
Se1 0.00008 0.00011 -0.00017
Se2 0.00087 -0.00080 0.00125
Se3 0.00016 -0.00024 0.00062
Se4 -0.00006 -0.00009 -0.00018
Se5 0.00078 -0.00066 -0.00040
Se6 -0.00040 0.00021 0.00002
Se7 -0.00071 -0.00066 -0.00038
Se8 0.00048 0.00019 -0.00007
Se9 -0.00027 -0.00019 -0.00024
Se10 -0.00046 -0.00030 -0.00090
Br1 0.00001 0.00008 -0.00024
Br2 0.00012 -0.00019 -0.00041
Br3 -0.00129 0.00117 0.00103
Br4 -0.00017 0.00008 0.00027
Br5 -0.00014 0.00027 0.00040
Br6 -0.00009 0.00021 0.00014

N2 moved by -0.00468 -0.01425 0.00007; energy -81084.717247
N1 0.00063 0.00044 0.00033
N2 0.05949 0.23719 -0.67792
N3 -0.05894 -0.23249 0.67875
N4 -0.00130 -0.00159 -0.00115
N5 0.00037 -0.00134 -0.00083
N6 0.00011 -0.00006 0.00090
N7 -0.00006 0.00005 -0.00112
N8 -0.00032 0.00149 0.00086
O1 -0.00100 -0.00085 0.00092
O2 -0.00026 0.00000 0.00047
O3 0.00013 0.00025 0.00014
O4 -0.00088 -0.00067 0.00078
O5 -0.00021 -0.00103 0.00001
O6 0.00036 -0.00050 0.00041
K1 -0.00038 -0.00128 0.00154
K2 0.00010 0.00039 -0.00007
Se1 0.00011 -0.00008 0.00011
Se2 -0.00040 -0.00025 -0.00261
Se3 -0.00007 -0.00020 0.00042
Se4 0.00018 0.00028 -0.00043
Se5 0.00077 -0.00063 -0.00042
Se6 -0.00034 0.00029 0.00002
Se7 0.00138 0.00069 -0.00012
Se8 0.00057 0.00012 -0.00012
Se9 -0.00051 -0.00054 0.00056
Se10 -0.00036 0.00037 -0.00078
Br1 0.00006 0.00045 -0.00005
Br2 -0.00054 0.00021 0.00058
Br3 0.00179 -0.00135 -0.00097
Br4 -0.00022 0.00018 0.00018
Br5 -0.00009 0.00033 -0.00050
Br6 -0.00016 0.00010 0.00014

N2 moved by 0.00192 0.00359 0.01444; energy -81084.707849
N1 0.00064 0.00051 0.00022
N2 0.13619 0.53325 -1.68805
N3 -0.13652 -0.53365 1.67894
N4 -0.00035 0.00000 0.00006
N5 0.00030 -0.00114 -0.00047
N6 0.00013 -0.00004 0.00082
N7 -0.00005 -0.00005 -0.00108
N8 -0.00014 0.00116 0.00072
O1 -0.00042 -0.00006 0.00105
O2 -0.00003 -0.00014 0.00060
O3 -0.00035 0.00121 0.00005
O4 -0.00027 -0.00032 0.00044
O5 0.00133 0.00111 -0.00038
O6 0.00038 -0.00028 0.00052
K1 0.00020 -0.00031 0.00639
K2 0.00011 -0.00004 0.00001
Se1 0.00005 0.00011 -0.00008
Se2 0.00025 -0.00074 -0.00083
Se3 0.00009 -0.00032 0.00064
Se4 0.00003 0.00002 -0.00043
Se5 0.00068 -0.00063 -0.00061
Se6 -0.00044 0.00024 0.00004
Se7 -0.00073 -0.00048 -0.00060
Se8 0.00033 0.00003 0.00010
Se9 -0.00021 -0.00031 -0.00076
Se10 -0.00048 -0.00021 -0.00119
Br1 0.00024 0.00000 -0.00014
Br2 -0.00048 0.00053 0.00066
Br3 -0.00003 0.00059 0.00110
Br4 -0.00018 0.00009 0.00031
Br5 -0.00021 -0.00036 0.00177
Br6 -0.00006 0.00020 0.00018

N2 moved by -0.00192 -0.00359 -0.01444; energy -81084.707243
N1 0.00114 0.00036 -0.00011
N2 -0.15870 -0.60690 1.82890
N3 0.15894 0.60755 -1.81964
N4 -0.00151 -0.00074 0.00000
N5 0.00039 -0.00118 -0.00096
N6 0.00013 -0.00016 0.00097
N7 -0.00006 0.00001 -0.00122
N8 -0.00072 0.00145 0.00070
O1 -0.00046 -0.00059 0.00054
O2 -0.00043 0.00009 0.00035
O3 0.00004 0.00046 -0.00026
O4 -0.00081 -0.00051 0.00045
O5 -0.00038 -0.00095 -0.00021
O6 0.00039 -0.00045 0.00035
K1 -0.00031 0.00070 -0.00644
K2 0.00012 0.00035 0.00010
Se1 0.00014 -0.00008 0.00002
Se2 0.00017 -0.00029 -0.00061
Se3 -0.00001 -0.00011 0.00039
Se4 0.00009 0.00018 -0.00018
Se5 0.00087 -0.00065 -0.00021
Se6 -0.00030 0.00026 0.00000
Se7 0.00143 0.00058 0.00007
Se8 0.00072 0.00028 -0.00029
Se9 -0.00057 -0.00043 0.00111
Se10 -0.00032 0.00031 -0.00047
Br1 -0.00021 0.00053 -0.00014
Br2 0.00006 -0.00052 -0.00046
Br3 0.00062 -0.00081 -0.00109
Br4 -0.00022 0.00017 0.00015
Br5 -0.00002 0.00093 -0.00189
Br6 -0.00019 0.00011 0.00009

N3 moved by 0.01500 0.00002 -0.00008; energy -81084.718897
N1 0.00108 0.00042 0.00007
N2 0.02098 0.06049 -0.19105
N3 -0.02400 -0.06033 0.19004
N4 -0.00080 0.00050 0.00030
N5 0.00058 -0.00138 -0.00064
N6 0.00013 -0.00008 0.00091
N7 -0.00006 -0.00002 -0.00116
N8 0.00199 0.00081 0.00155
O1 -0.00079 -0.00063 0.00086
O2 -0.00027 0.00000 0.00044
O3 -0.00023 0.00082 -0.00009
O4 -0.00051 -0.00046 0.00041
O5 0.00034 -0.00014 -0.00029
O6 0.00043 -0.00036 0.00046
K1 -0.00070 0.00019 0.00008
K2 0.00012 0.00010 0.00005
Se1 0.00016 0.00001 0.00004
Se2 0.00119 0.00007 -0.00076
Se3 -0.00003 -0.00034 0.00025
Se4 -0.00006 0.00006 -0.00009
Se5 0.00083 -0.00063 -0.00038
Se6 -0.00034 0.00023 0.00000
Se7 0.00062 0.00009 0.00001
Se8 0.00046 0.00010 -0.00002
Se9 -0.00066 -0.00016 0.00011
Se10 -0.00053 0.00009 -0.00091
Br1 -0.00004 0.00022 0.00029
Br2 0.00010 -0.00046 -0.00057
Br3 0.00016 0.00008 0.00004
Br4 -0.00023 0.00011 0.00018
Br5 0.00021 0.00043 -0.00027
Br6 -0.00012 0.00015 0.00016

N3 moved by -0.01500 -0.00002 0.00008; energy -81084.718929
N1 0.00069 0.00045 0.00003
N2 -0.01413 -0.05263 0.16787
N3 0.01711 0.05264 -0.16631
N4 -0.00105 -0.00127 -0.00024
N5 0.00010 -0.00093 -0.00081
N6 0.00013 -0.00011 0.00088
N7 -0.00005 -0.00003 -0.00113
N8 -0.00301 0.00185 -0.00019
O1 -0.00012 -0.00004 0.00073
O2 -0.00020 -0.00005 0.00051
O3 -0.00009 0.00087 -0.00013
O4 -0.00056 -0.00036 0.00049
O5 0.00067 0.00034 -0.00030
O6 0.00034 -0.00036 0.00042
K1 0.00061 0.00032 -0.00045
K2 0.00011 0.00020 0.00006
Se1 0.00002 0.00002 -0.00010
Se2 -0.00072 -0.00110 -0.00066
Se3 0.00011 -0.00010 0.00079
Se4 0.00019 0.00014 -0.00053
Se5 0.00072 -0.00066 -0.00045
Se6 -0.00040 0.00027 0.00004
Se7 0.00002 0.00001 -0.00056
Se8 0.00058 0.00020 -0.00017
Se9 -0.00012 -0.00057 0.00020
Se10 -0.00029 0.00000 -0.00076
Br1 0.00020 0.00022 -0.00054
Br2 -0.00053 0.00046 0.00074
Br3 0.00040 -0.00027 0.00000
Br4 -0.00017 0.00015 0.00028
Br5 -0.00044 0.00016 0.00019
Br6 -0.00013 0.00016 0.00012

N3 moved by 0.00468 0.01425 -0.00007; energy -81084.717256
N1 0.00117 0.00041 0.00015
N2 0.05917 0.23247 -0.67727
N3 -0.05977 -0.23592 0.67788
N4 -0.00036 0.00134 0.00047
N5 0.00013 -0.00131 -0.00080
N6 0.00013 -0.00012 0.00084
N7 -0.00004 -0.00001 -0.00107
N8 -0.00006 0.00136 0.00092
O1 -0.00093 -0.00065 0.00084
O2 -0.00039 0.00006 0.00038
O3 -0.00012 0.00047 0.00003
O4 -0.00066 -0.00063 0.00062
O5 0.00014 -0.00025 -0.00003
O6 0.00036 -0.00049 0.00042
K1 -0.00019 -0.00063 0.00038
K2 0.00013 0.00031 -0.00003
Se1 0.00014 -0.00009 0.00014
Se2 0.00076 0.00005 -0.00134
Se3 -0.00014 -0.00027 0.00023
Se4 0.00022 0.00037 -0.00045
Se5 0.00086 -0.00062 -0.00026
Se6 -0.00031 0.00028 0.00003
Se7 0.00083 0.00041 -0.00032
Se8 0.00067 0.00018 -0.00021
Se9 -0.00057 -0.00014 0.00111
Se10 -0.00039 0.00034 -0.00082
Br1 -0.00060 0.00067 -0.00028
Br2 -0.00079 0.00060 0.00103
Br3 0.00093 -0.00050 0.00002
Br4 -0.00027 0.00019 0.00009
Br5 0.00014 0.00197 -0.00282
Br6 -0.00015 0.00011 0.00015

N3 moved by -0.00468 -0.01425 0.00007; energy -81084.717332
N1 0.00058 0.00046 -0.00004
N2 -0.05376 -0.21588 0.68439
N3 0.05425 0.21945 -0.68434
N4 -0.00151 -0.00220 -0.00043
N5 0.00056 -0.00100 -0.00062
N6 0.00014 -0.00007 0.00096
N7 -0.00007 -0.00003 -0.00123
N8 -0.00081 0.00124 0.00048
O1 0.00004 -0.00001 0.00074
O2 -0.00009 -0.00010 0.00057
O3 -0.00021 0.00123 -0.00026
O4 -0.00039 -0.00018 0.00025
O5 0.00085 0.00047 -0.00059
O6 0.00041 -0.00023 0.00046
K1 0.00010 0.00116 -0.00074
K2 0.00010 -0.00002 0.00015
Se1 0.00005 0.00012 -0.00020
Se2 -0.00030 -0.00110 -0.00006
Se3 0.00023 -0.00018 0.00081
Se4 -0.00009 -0.00018 -0.00016
Se5 0.00070 -0.00067 -0.00055
Se6 -0.00042 0.00022 0.00002
Se7 -0.00018 -0.00037 -0.00020
Se8 0.00039 0.00013 0.00002
Se9 -0.00021 -0.00057 -0.00078
Se10 -0.00043 -0.00027 -0.00085
Br1 0.00069 -0.00016 0.00000
Br2 0.00038 -0.00057 -0.00087
Br3 -0.00039 0.00032 0.00002
Br4 -0.00013 0.00007 0.00036
Br5 -0.00036 -0.00130 0.00262
Br6 -0.00009 0.00021 0.00012

N3 moved by 0.00192 0.00359 0.01444; energy -81084.707300
N1 0.00144 0.00033 -0.00029
N2 -0.15997 -0.60837 1.82026
N3 0.15733 0.60739 -1.82128
N4 -0.00085 0.00127 0.00111
N5 0.00050 -0.00132 -0.00087
N6 0.00013 -0.00016 0.00097
N7 -0.00005 -0.00002 -0.00122
N8 0.00043 0.00124 0.00101
O1 -0.00035 -0.00040 0.00028
O2 -0.00024 -0.00007 0.00043
O3 -0.00014 0.00062 -0.00039
O4 -0.00071 -0.00040 0.00023
O5 -0.00023 -0.00084 -0.00045
O6 0.00040 -0.00044 0.00032
K1 -0.00035 -0.00020 -0.00093
K2 0.00011 0.00035 0.00019
Se1 0.00009 -0.00003 0.00000
Se2 0.00139 0.00040 0.00065
Se3 -0.00011 -0.00024 0.00018
Se4 0.00015 0.00014 -0.00026
Se5 0.00079 -0.00054 -0.00020
Se6 -0.00031 0.00029 0.00001
Se7 0.00133 0.00028 0.00022
Se8 0.00075 0.00023 -0.00027
Se9 -0.00067 -0.00058 0.00098
Se10 -0.00029 0.00024 -0.00034
Br1 0.00099 -0.00007 0.00022
Br2 -0.00038 0.00025 0.00025
Br3 -0.00065 0.00045 0.00025
Br4 -0.00027 0.00015 0.00016
Br5 -0.00010 -0.00004 -0.00127
Br6 -0.00020 0.00011 0.00005

N3 moved by -0.00192 -0.00359 -0.01444; energy -81084.707900
N1 0.00032 0.00054 0.00040
N2 0.13746 0.53473 -1.67906
N3 -0.13492 -0.53350 1.68060
N4 -0.00101 -0.00205 -0.00106
N5 0.00019 -0.00100 -0.00056
N6 0.00013 -0.00003 0.00082
N7 -0.00006 -0.00002 -0.00107
N8 -0.00131 0.00138 0.00041
O1 -0.00054 -0.00026 0.00131
O2 -0.00022 0.00002 0.00052
O3 -0.00017 0.00105 0.00017
O4 -0.00037 -0.00042 0.00067
O5 0.00117 0.00100 -0.00015
O6 0.00037 -0.00029 0.00056
K1 0.00024 0.00068 0.00051
K2 0.00011 -0.00004 -0.00008
Se1 0.00009 0.00006 -0.00005
Se2 -0.00094 -0.00141 -0.00209
Se3 0.00019 -0.00020 0.00086
Se4 -0.00002 0.00007 -0.00035
Se5 0.00076 -0.00074 -0.00062
Se6 -0.00043 0.00022 0.00003
Se7 -0.00062 -0.00020 -0.00075
Se8 0.00030 0.00008 0.00009
Se9 -0.00012 -0.00017 -0.00065
Se10 -0.00052 -0.00014 -0.00132
Br1 -0.00093 0.00060 -0.00051
Br2 -0.00004 -0.00023 -0.00006
Br3 0.00122 -0.00066 -0.00025
Br4 -0.00013 0.00012 0.00030
Br5 -0.00013 0.00060 0.00120
Br6 -0.00005 0.00020 0.00022

N4 moved by 0.01500 0.00002 -0.00008; energy -81084.706150
N1 1.69324 0.83621 -0.06445
N2 -0.00014 -0.00008 0.00227
N3 0.00026 0.00107 -0.00155
N4 -1.69596 -0.83755 0.06472
N5 0.00027 -0.00113 -0.00054
N6 0.00005 -0.00020 0.00114
N7 0.00078 -0.00057 -0.00121
N8 -0.00031 0.00130 0.00050
O1 -0.00049 -0.00037 0.00087
O2 -0.00017 -0.00004 0.00062
O3 -0.00013 0.00069 -0.00007
O4 -0.00072 -0.00053 0.00112
O5 0.00044 0.00003 -0.00036
O6 0.00041 -0.00041 0.00046
K1 -0.00005 0.00018 -0.00023
K2 0.00010 0.00020 -0.00003
Se1 0.00006 0.00008 0.00015
Se2 0.00022 -0.00037 -0.00078
Se3 0.00003 -0.00019 0.00056
Se4 0.00067 -0.00001 -0.00033
Se5 0.00076 -0.00078 -0.00085
Se6 -0.00079 0.00060 0.00002
Se7 0.00067 0.00072 -0.00273
Se8 0.00087 -0.00040 -0.00013
Se9 -0.00009 0.00105 0.00098
Se10 -0.00052 0.00018 -0.00102
Br1 0.00006 -0.00016 -0.00072
Br2 0.00043 -0.00019 0.00048
Br3 0.00035 -0.00011 0.00002
Br4 -0.00018 0.00014 0.00030
Br5 -0.00006 0.00044 0.00067
Br6 -0.00006 0.00018 0.00016

N4 moved by -0.01500 -0.00002 0.00008; energy -81084.705408
N1 -1.84545 -0.93965 0.07237
N2 -0.00032 -0.00079 0.00126
N3 0.00001 -0.00006 -0.00140
N4 1.84801 0.94105 -0.07253
N5 0.00043 -0.00118 -0.00088
N6 0.00022 0.00000 0.00067
N7 -0.00086 0.00050 -0.00109
N8 -0.00058 0.00132 0.00090
O1 -0.00040 -0.00030 0.00071
O2 -0.00029 -0.00001 0.00033
O3 -0.00019 0.00099 -0.00015
O4 -0.00036 -0.00028 -0.00022
O5 0.00052 0.00013 -0.00024
O6 0.00036 -0.00031 0.00042
K1 -0.00005 0.00033 -0.00018
K2 0.00013 0.00009 0.00014
Se1 0.00012 -0.00004 -0.00020
Se2 0.00025 -0.00064 -0.00062
Se3 0.00005 -0.00026 0.00049
Se4 -0.00051 0.00023 -0.00031
Se5 0.00078 -0.00050 0.00002
Se6 0.00005 -0.00010 0.00005
Se7 0.00006 -0.00062 0.00212
Se8 0.00017 0.00076 -0.00002
Se9 -0.00068 -0.00173 -0.00054
Se10 -0.00030 -0.00010 -0.00065
Br1 0.00007 0.00064 0.00041
Br2 -0.00082 0.00017 -0.00028
Br3 0.00018 -0.00007 0.00001
Br4 -0.00022 0.00011 0.00016
Br5 -0.00017 0.00016 -0.00083
Br6 -0.00019 0.00014 0.00012

N4 moved by 0.00468 0.01425 -0.00007; energy -81084.710905
N1 1.34220 0.69008 -0.05195
N2 0.00028 0.00073 0.00199
N3 0.00105 0.00222 -0.00033
N4 -1.34365 -0.69544 0.05055
N5 0.00037 -0.00115 -0.00055
N6 -0.00001 -0.00025 0.00112
N7 -0.00043 0.00051 -0.00140
N8 -0.00043 0.00133 0.00049
O1 -0.00048 -0.00033 0.00090
O2 -0.00020 -0.00005 0.00055
O3 -0.00011 0.00075 -0.00002
O4 -0.00069 -0.00049 0.00087
O5 0.00045 0.00004 -0.00031
O6 0.00031 -0.00041 0.00053
K1 -0.00004 0.00026 -0.00034
K2 0.00008 0.00015 0.00008
Se1 -0.00001 0.00014 0.00013
Se2 0.00017 -0.00043 -0.00081
Se3 -0.00007 0.00018 -0.00042
Se4 0.00118 0.00053 -0.00065
Se5 0.00076 -0.00064 -0.00062
Se6 -0.00054 0.00038 0.00013
Se7 0.00101 0.00047 -0.00263
Se8 0.00008 0.00098 0.00118
Se9 -0.00021 0.00042 0.00156
Se10 -0.00047 0.00011 -0.00114
Br1 -0.00049 0.00008 -0.00013
Br2 -0.00003 -0.00082 0.00087
Br3 0.00033 -0.00007 0.00006
Br4 -0.00022 0.00013 0.00022
Br5 -0.00012 0.00041 -0.00008
Br6 -0.00006 0.00018 0.00020

N4 moved by -0.00468 -0.01425 0.00007; energy -81084.710670
N1 -1.44589 -0.70819 0.05645
N2 -0.00069 -0.00155 0.00158
N3 -0.00072 -0.00113 -0.00258
N4 1.44714 0.71353 -0.05497
N5 0.00032 -0.00117 -0.00087
N6 0.00027 0.00006 0.00067
N7 0.00035 -0.00056 -0.00089
N8 -0.00045 0.00129 0.00091
O1 -0.00041 -0.00033 0.00069
O2 -0.00027 0.00000 0.00040
O3 -0.00022 0.00093 -0.00020
O4 -0.00038 -0.00034 0.00001
O5 0.00051 0.00013 -0.00029
O6 0.00046 -0.00032 0.00035
K1 -0.00005 0.00024 -0.00007
K2 0.00015 0.00015 0.00003
Se1 0.00020 -0.00012 -0.00019
Se2 0.00030 -0.00059 -0.00059
Se3 0.00016 -0.00062 0.00147
Se4 -0.00106 -0.00032 0.00004
Se5 0.00079 -0.00065 -0.00021
Se6 -0.00022 0.00014 -0.00011
Se7 -0.00031 -0.00033 0.00205
Se8 0.00101 -0.00069 -0.00137
Se9 -0.00056 -0.00110 -0.00120
Se10 -0.00035 -0.00001 -0.00052
Br1 0.00061 0.00040 -0.00013
Br2 -0.00039 0.00079 -0.00068
Br3 0.00020 -0.00011 -0.00003
Br4 -0.00018 0.00013 0.00024
Br5 -0.00010 0.00019 -0.00003
Br6 -0.00019 0.00014 0.00008

N4 moved by 0.00192 0.00359 0.01444; energy -81084.718391
N1 0.38275 0.19274 -0.00982
N2 0.00038 0.00093 0.00156
N3 0.00064 0.00134 -0.00023
N4 -0.38174 -0.19502 0.00210
N5 0.00036 -0.00118 -0.00067
N6 0.00016 -0.00020 0.00097
N7 0.00005 -0.00008 -0.00114
N8 -0.00044 0.00136 0.00069
O1 -0.00046 -0.00029 0.00089
O2 -0.00018 -0.00006 0.00050
O3 -0.00019 0.00089 -0.00009
O4 -0.00056 -0.00046 0.00067
O5 0.00031 -0.00007 -0.00050
O6 0.00033 -0.00040 0.00052
K1 -0.00004 0.00024 -0.00045
K2 0.00011 0.00018 -0.00002
Se1 0.00014 -0.00023 0.00005
Se2 0.00023 -0.00057 -0.00077
Se3 0.00000 -0.00098 0.00184
Se4 0.00005 0.00054 -0.00055
Se5 0.00070 -0.00052 -0.00043
Se6 -0.00024 0.00012 0.00028
Se7 -0.00005 -0.00037 0.00155
Se8 -0.00052 0.00180 0.00149
Se9 -0.00018 -0.00009 0.00112
Se10 -0.00045 0.00013 -0.00094
Br1 -0.00054 0.00026 0.00037
Br2 -0.00036 -0.00073 0.00090
Br3 0.00028 -0.00006 0.00007
Br4 -0.00023 0.00011 0.00018
Br5 -0.00020 0.00048 -0.00029
Br6 -0.00009 0.00017 0.00019

N4 moved by -0.00192 -0.00359 -0.01444; energy -81084.718471
N1 -0.36277 -0.18076 0.02019
N2 -0.00080 -0.00174 0.00198
N3 -0.00035 -0.00031 -0.00271
N4 0.36168 0.18312 -0.01229
N5 0.00034 -0.00113 -0.00076
N6 0.00010 0.00000 0.00083
N7 -0.00016 0.00006 -0.00117
N8 -0.00044 0.00125 0.00072
O1 -0.00043 -0.00037 0.00068
O2 -0.00028 0.00001 0.00046
O3 -0.00013 0.00080 -0.00013
O4 -0.00051 -0.00035 0.00026
O5 0.00068 0.00026 -0.00010
O6 0.00044 -0.00032 0.00036
K1 -0.00005 0.00026 0.00004
K2 0.00012 0.00012 0.00014
Se1 0.00004 0.00027 -0.00010
Se2 0.00024 -0.00046 -0.00062
Se3 0.00006 0.00057 -0.00087
Se4 0.00011 -0.00032 -0.00007
Se5 0.00085 -0.00078 -0.00040
Se6 -0.00051 0.00038 -0.00026
Se7 0.00069 0.00040 -0.00206
Se8 0.00161 -0.00155 -0.00172
Se9 -0.00060 -0.00065 -0.00082
Se10 -0.00037 -0.00003 -0.00073
Br1 0.00063 0.00025 -0.00061
Br2 -0.00006 0.00070 -0.00071
Br3 0.00025 -0.00013 -0.00005
Br4 -0.00017 0.00016 0.00027
Br5 -0.00003 0.00014 0.00018
Br6 -0.00016 0.00015 0.00008

N5 moved by 0.01500 0.00002 -0.00008; energy -81084.718299
N1 0.00092 0.00040 0.00003
N2 -0.00005 -0.00052 0.00172
N3 0.00039 0.00019 -0.00127
N4 -0.00101 -0.00031 0.00005
N5 -0.10006 0.38333 0.26346
N6 0.00016 -0.00004 0.00061
N7 0.00003 0.00017 -0.00080
N8 0.09766 -0.38263 -0.26247
O1 -0.00022 -0.00052 0.00020
O2 -0.00022 0.00000 0.00051
O3 -0.00024 0.00077 -0.00009
O4 -0.00047 -0.00032 0.00037
O5 0.00045 0.00014 -0.00031
O6 0.00048 -0.00033 0.00040
K1 -0.00008 0.00022 -0.00011
K2 0.00016 0.00010 -0.00002
Se1 0.00015 0.00017 0.00009
Se2 0.00135 0.00004 -0.00166
Se3 -0.00042 -0.00035 0.00060
Se4 -0.00034 -0.00050 -0.00077
Se5 0.00082 -0.00069 -0.00048
Se6 -0.00039 0.00034 -0.00001
Se7 0.00032 -0.00010 -0.00019
Se8 0.00048 0.00022 -0.00013
Se9 0.00000 -0.00016 -0.00006
Se10 -0.00051 0.00007 -0.00073
Br1 0.00004 0.00043 -0.00016
Br2 -0.00007 0.00020 -0.00029
Br3 -0.00004 -0.00026 0.00038
Br4 -0.00021 0.00009 0.00028
Br5 0.00107 -0.00032 0.00079
Br6 -0.00013 0.00014 0.00012

N5 moved by -0.01500 -0.00002 0.00008; energy -81084.718206
N1 0.00085 0.00047 0.00007
N2 -0.00039 -0.00035 0.00181
N3 -0.00010 0.00080 -0.00168
N4 -0.00085 -0.00043 0.00003
N5 0.11722 -0.39748 -0.27314
N6 0.00011 -0.00015 0.00119
N7 -0.00014 -0.00022 -0.00151
N8 -0.11504 0.39708 0.27211
O1 -0.00066 -0.00015 0.00136
O2 -0.00025 -0.00004 0.00045
O3 -0.00008 0.00093 -0.00015
O4 -0.00060 -0.00051 0.00052
O5 0.00053 0.00004 -0.00029
O6 0.00029 -0.00039 0.00047
K1 -0.00002 0.00029 -0.00030
K2 0.00008 0.00020 0.00014
Se1 0.00005 -0.00016 -0.00014
Se2 -0.00085 -0.00109 0.00031
Se3 0.00050 -0.00008 0.00042
Se4 0.00047 0.00070 0.00020
Se5 0.00073 -0.00059 -0.00033
Se6 -0.00035 0.00016 0.00006
Se7 0.00034 0.00019 -0.00033
Se8 0.00058 0.00009 -0.00006
Se9 -0.00079 -0.00058 0.00041
Se10 -0.00031 0.00002 -0.00093
Br1 0.00009 0.00005 -0.00011
Br2 -0.00034 -0.00019 0.00045
Br3 0.00055 0.00008 -0.00034
Br4 -0.00019 0.00017 0.00017
Br5 -0.00132 0.00096 -0.00097
Br6 -0.00012 0.00018 0.00016

N5 moved by 0.00468 0.01425 -0.00007; energy -81084.711119
N1 0.00087 0.00042 0.00009
N2 -0.00015 -0.00028 0.00173
N3 0.00000 0.00033 -0.00153
N4 -0.00093 -0.00035 0.00001
N5 0.31371 -1.21382 -0.82098
N6 0.00017 0.00006 0.00075
N7 0.00016 0.00065 -0.00091
N8 -0.31518 1.21276 0.82107
O1 -0.00014 -0.00055 0.00004
O2 -0.00040 -0.00001 0.00040
O3 -0.00011 0.00030 -0.00023
O4 -0.00064 -0.00084 0.00087
O5 0.00062 -0.00003 -0.00013
O6 0.00049 -0.00060 0.00040
K1 -0.00011 0.00000 -0.00045
K2 0.00020 0.00038 -0.00009
Se1 0.00045 -0.00026 0.00013
Se2 0.00103 -0.00005 -0.00099
Se3 0.00002 -0.00023 0.00039
Se4 0.00012 0.00064 0.00133
Se5 0.00077 -0.00053 -0.00007
Se6 -0.00036 0.00018 -0.00009
Se7 0.00003 0.00085 -0.00070
Se8 0.00069 0.00005 -0.00011
Se9 -0.00028 -0.00059 0.00067
Se10 -0.00051 0.00072 -0.00084
Br1 0.00033 -0.00010 -0.00021
Br2 -0.00010 0.00012 -0.00022
Br3 -0.00028 -0.00006 -0.00014
Br4 -0.00012 0.00026 0.00016
Br5 -0.00013 0.00051 -0.00042
Br6 -0.00022 0.00003 0.00011

N5 moved by -0.00468 -0.01425 0.00007; energy -81084.710914
N1 0.00090 0.00044 0.00001
N2 -0.00029 -0.00058 0.00181
N3 0.00028 0.00068 -0.00143
N4 -0.00092 -0.00039 0.00007
N5 -0.35415 1.27487 0.89102
N6 0.00010 -0.00024 0.00105
N7 -0.00026 -0.00065 -0.00138
N8 0.35536 -1.27362 -0.89119
O1 -0.00076 -0.00011 0.00157
O2 -0.00007 -0.00004 0.00055
O3 -0.00021 0.00143 0.00001
O4 -0.00043 0.00002 0.00001
O5 0.00035 0.00020 -0.00048
O6 0.00027 -0.00013 0.00048
K1 0.00002 0.00052 0.00004
K2 0.00003 -0.00008 0.00021
Se1 -0.00027 0.00028 -0.00019
Se2 -0.00056 -0.00103 -0.00047
Se3 0.00007 -0.00018 0.00066
Se4 0.00002 -0.00041 -0.00189
Se5 0.00078 -0.00075 -0.00074
Se6 -0.00038 0.00031 0.00014
Se7 0.00065 -0.00079 0.00019
Se8 0.00036 0.00026 -0.00009
Se9 -0.00051 -0.00015 -0.00032
Se10 -0.00031 -0.00064 -0.00083
Br1 -0.00021 0.00059 -0.00008
Br2 -0.00032 -0.00012 0.00040
Br3 0.00083 -0.00011 0.00017
Br4 -0.00028 0.00000 0.00029
Br5 -0.00007 0.00010 0.00029
Br6 -0.00003 0.00029 0.00017

N5 moved by 0.00192 0.00359 0.01444; energy -81084.711015
N1 0.00070 0.00029 0.00008
N2 -0.00002 -0.00033 0.00195
N3 0.00020 0.00032 -0.00162
N4 -0.00077 -0.00025 0.00003
N5 0.31924 -1.20369 -0.85026
N6 0.00020 0.00006 0.00109
N7 -0.00005 0.00000 -0.00124
N8 -0.31987 1.20439 0.84601
O1 -0.00090 -0.00014 0.00166
O2 -0.00031 -0.00002 0.00044
O3 -0.00017 0.00118 -0.00041
O4 -0.00057 -0.00061 0.00059
O5 0.00059 0.00006 -0.00031
O6 0.00038 -0.00046 0.00048
K1 -0.00004 0.00031 -0.00035
K2 0.00011 0.00014 0.00005
Se1 0.00030 -0.00025 0.00005
Se2 -0.00041 -0.00151 0.00129
Se3 -0.00006 0.00022 0.00032
Se4 0.00019 0.00067 0.00041
Se5 0.00076 -0.00051 -0.00021
Se6 -0.00037 -0.00017 0.00029
Se7 0.00013 0.00033 -0.00025
Se8 0.00068 0.00014 -0.00025
Se9 -0.00030 -0.00032 0.00030
Se10 -0.00048 0.00020 -0.00103
Br1 0.00022 -0.00019 -0.00010
Br2 -0.00007 0.00003 0.00023
Br3 0.00037 -0.00007 0.00004
Br4 -0.00014 0.00019 0.00018
Br5 0.00057 -0.00013 0.00043
Br6 -0.00012 0.00011 0.00016

N5 moved by -0.00192 -0.00359 -0.01444; energy -81084.710802
N1 0.00108 0.00059 0.00002
N2 -0.00042 -0.00053 0.00157
N3 0.00008 0.00067 -0.00133
N4 -0.00109 -0.00049 0.00005
N5 -0.35203 1.29605 0.87980
N6 0.00006 -0.00026 0.00072
N7 -0.00006 -0.00003 -0.00107
N8 0.35254 -1.29646 -0.87570
O1 0.00001 -0.00053 -0.00009
O2 -0.00016 -0.00002 0.00051
O3 -0.00014 0.00050 0.00017
O4 -0.00050 -0.00022 0.00031
O5 0.00039 0.00012 -0.00029
O6 0.00039 -0.00028 0.00039
K1 -0.00006 0.00019 -0.00007
K2 0.00012 0.00017 0.00007
Se1 -0.00011 0.00028 -0.00011
Se2 0.00084 0.00047 -0.00257
Se3 0.00016 -0.00067 0.00072
Se4 -0.00007 -0.00044 -0.00096
Se5 0.00079 -0.00077 -0.00060
Se6 -0.00036 0.00068 -0.00025
Se7 0.00053 -0.00022 -0.00029
Se8 0.00037 0.00016 0.00005
Se9 -0.00049 -0.00043 0.00008
Se10 -0.00033 -0.00009 -0.00063
Br1 -0.00010 0.00066 -0.00016
Br2 -0.00034 -0.00003 -0.00006
Br3 0.00014 -0.00011 -0.00002
Br4 -0.00025 0.00007 0.00027
Br5 -0.00083 0.00076 -0.00061
Br6 -0.00013 0.00021 0.00012

N6 moved by 0.01500 0.00002 -0.00008; energy -81084.718989
N1 0.00120 0.00046 0.00002
N2 -0.00023 -0.00041 0.00176
N3 0.00014 0.00050 -0.00147
N4 -0.00102 -0.00048 0.00011
N5 0.00037 -0.00113 -0.00065
N6 -0.01276 0.00122 -0.10896
N7 0.00916 -0.00217 0.10888
N8 -0.00044 0.00130 0.00067
O1 -0.00043 -0.00002 0.00056
O2 -0.00028 -0.00009 0.00048
O3 0.00092 0.00223 -0.00058
O4 0.00062 0.00012 0.00105
O5 0.00224 -0.00007 -0.00027
O6 0.00032 -0.00037 0.00043
K1 -0.00008 0.00024 -0.00021
K2 0.00126 0.00021 0.00003
Se1 0.00008 -0.00001 0.00000
Se2 0.00059 -0.00152 -0.00068
Se3 0.00001 -0.00020 0.00050
Se4 0.00024 0.00010 -0.00035
Se5 0.00093 -0.00070 -0.00065
Se6 -0.00060 0.00039 0.00010
Se7 -0.00132 -0.00071 0.00021
Se8 0.00017 0.00007 -0.00047
Se9 -0.00006 -0.00018 -0.00026
Se10 -0.00046 0.00022 -0.00098
Br1 0.00027 0.00085 0.00003
Br2 -0.00041 -0.00009 0.00023
Br3 0.00006 -0.00020 0.00008
Br4 -0.00020 0.00013 0.00024
Br5 -0.00021 0.00012 0.00006
Br6 -0.00008 0.00016 0.00013

N6 moved by -0.01500 -0.00002 0.00008; energy -81084.719004
N1 0.00059 0.00041 0.00007
N2 -0.00022 -0.00046 0.00176
N3 0.00014 0.00051 -0.00148
N4 -0.00084 -0.00025 -0.00003
N5 0.00032 -0.00119 -0.00078
N6 0.00904 -0.00087 0.08075
N7 -0.00531 0.00158 -0.08130
N8 -0.00043 0.00130 0.00074
O1 -0.00046 -0.00065 0.00102
O2 -0.00019 0.00004 0.00047
O3 -0.00126 -0.00060 0.00040
O4 -0.00171 -0.00094 -0.00013
O5 -0.00128 0.00027 -0.00028
O6 0.00044 -0.00034 0.00044
K1 -0.00002 0.00026 -0.00020
K2 -0.00106 0.00009 0.00013
Se1 0.00011 0.00004 -0.00007
Se2 -0.00015 0.00052 -0.00072
Se3 0.00007 -0.00024 0.00053
Se4 -0.00011 0.00010 -0.00026
Se5 0.00064 -0.00058 -0.00018
Se6 -0.00013 0.00010 -0.00006
Se7 0.00210 0.00079 -0.00076
Se8 0.00090 0.00025 0.00028
Se9 -0.00073 -0.00057 0.00062
Se10 -0.00035 -0.00014 -0.00070
Br1 -0.00017 -0.00036 -0.00029
Br2 -0.00001 0.00009 -0.00005
Br3 0.00047 0.00003 -0.00006
Br4 -0.00020 0.00013 0.00022
Br5 -0.00001 0.00049 -0.00022
Br6 -0.00017 0.00016 0.00015

N6 moved by 0.00468 0.01425 -0.00007; energy -81084.719022
N1 0.00099 0.00064 0.00005
N2 -0.00022 -0.00046 0.00183
N3 0.00015 0.00047 -0.00153
N4 -0.00105 -0.00053 0.00001
N5 0.00040 -0.00103 -0.00057
N6 -0.00242 -0.00642 0.00168
N7 0.00057 0.00234 -0.00213
N8 -0.00044 0.00141 0.00067
O1 -0.00040 -0.00002 0.00052
O2 -0.00024 -0.00005 0.00045
O3 0.00098 0.00181 -0.00060
O4 -0.00017 -0.00067 0.00091
O5 0.00027 0.00014 -0.00011
O6 0.00033 -0.00046 0.00044
K1 -0.00002 0.00000 -0.00030
K2 0.00047 0.00122 -0.00004
Se1 0.00008 -0.00007 0.00002
Se2 0.00008 -0.00157 -0.00065
Se3 -0.00005 -0.00014 0.00046
Se4 0.00047 0.00023 -0.00044
Se5 0.00068 -0.00066 -0.00044
Se6 -0.00038 0.00039 0.00014
Se7 -0.00012 0.00053 0.00012
Se8 0.00043 0.00014 -0.00043
Se9 -0.00030 -0.00044 0.00033
Se10 -0.00035 0.00032 -0.00076
Br1 0.00102 0.00181 0.00024
Br2 -0.00055 -0.00017 0.00028
Br3 0.00027 0.00051 -0.00034
Br4 -0.00018 0.00021 0.00022
Br5 -0.00016 0.00038 -0.00012
Br6 -0.00013 0.00012 0.00012

N6 moved by -0.00468 -0.01425 0.00007; energy -81084.719021
N1 0.00079 0.00023 0.00004
N2 -0.00022 -0.00041 0.00170
N3 0.00013 0.00053 -0.00142
N4 -0.00081 -0.00021 0.00007
N5 0.00027 -0.00131 -0.00085
N6 0.00136 0.00713 -0.03033
N7 0.00062 -0.00332 0.03019
N8 -0.00043 0.00120 0.00073
O1 -0.00049 -0.00065 0.00106
O2 -0.00023 0.00000 0.00050
O3 -0.00135 -0.00014 0.00041
O4 -0.00094 -0.00016 -0.00002
O5 0.00072 0.00002 -0.00049
O6 0.00044 -0.00025 0.00044
K1 -0.00007 0.00051 -0.00011
K2 -0.00026 -0.00093 0.00020
Se1 0.00010 0.00010 -0.00009
Se2 0.00040 0.00056 -0.00076
Se3 0.00014 -0.00030 0.00058
Se4 -0.00035 -0.00004 -0.00016
Se5 0.00089 -0.00061 -0.00038
Se6 -0.00036 0.00010 -0.00009
Se7 0.00080 -0.00041 -0.00071
Se8 0.00064 0.00018 0.00024
Se9 -0.00049 -0.00031 0.00003
Se10 -0.00046 -0.00025 -0.00091
Br1 -0.00083 -0.00125 -0.00047
Br2 0.00014 0.00018 -0.00011
Br3 0.00027 -0.00071 0.00039
Br4 -0.00022 0.00005 0.00023
Br5 -0.00008 0.00024 -0.00003
Br6 -0.00011 0.00021 0.00015

N6 moved by 0.00192 0.00359 0.01444; energy -81084.703988
N1 0.00081 0.00035 -0.00001
N2 -0.00020 -0.00045 0.00170
N3 0.00016 0.00043 -0.00140
N4 -0.00073 -0.00027 0.00004
N5 0.00008 -0.00117 -0.00044
N6 -0.10081 0.02899 -2.05005
N7 0.10071 -0.03043 2.04219
N8 -0.00024 0.00121 0.00047
O1 -0.00050 -0.00015 0.00084
O2 -0.00004 -0.00005 0.00072
O3 0.00019 0.00133 0.00013
O4 -0.00051 -0.00052 0.00136
O5 0.00085 0.00009 0.00021
O6 0.00042 -0.00039 0.00051
K1 -0.00003 0.00016 -0.00043
K2 -0.00072 0.00027 0.00670
Se1 0.00007 0.00005 -0.00004
Se2 0.00032 -0.00089 -0.00117
Se3 -0.00005 -0.00017 0.00056
Se4 0.00043 0.00004 -0.00050
Se5 0.00069 -0.00061 -0.00094
Se6 -0.00026 -0.00005 0.00022
Se7 0.00062 0.00021 -0.00152
Se8 0.00101 0.00049 0.00033
Se9 -0.00062 -0.00089 0.00068
Se10 -0.00047 0.00022 -0.00099
Br1 0.00031 0.00056 0.00029
Br2 -0.00058 -0.00015 0.00057
Br3 0.00035 0.00030 -0.00011
Br4 -0.00021 0.00012 0.00025
Br5 -0.00087 0.00118 -0.00037
Br6 -0.00017 0.00013 0.00019

N6 moved by -0.00192 -0.00359 -0.01444; energy -81084.702926
N1 0.00095 0.00051 0.00011
N2 -0.00024 -0.00042 0.00182
N3 0.00012 0.00057 -0.00155
N4 -0.00112 -0.00047 0.00004
N5 0.00061 -0.00113 -0.00100
N6 0.10665 -0.04826 2.27129
N7 -0.10631 0.04949 -2.26441
N8 -0.00063 0.00139 0.00095
O1 -0.00040 -0.00052 0.00074
O2 -0.00042 0.00000 0.00023
O3 -0.00052 0.00035 -0.00033
O4 -0.00055 -0.00028 -0.00046
O5 0.00013 0.00010 -0.00080
O6 0.00036 -0.00034 0.00036
K1 -0.00006 0.00036 0.00003
K2 0.00088 -0.00001 -0.00622
Se1 0.00011 -0.00002 -0.00002
Se2 0.00016 -0.00010 -0.00025
Se3 0.00013 -0.00027 0.00048
Se4 -0.00031 0.00016 -0.00010
Se5 0.00085 -0.00068 0.00012
Se6 -0.00047 0.00054 -0.00017
Se7 0.00006 -0.00019 0.00094
Se8 0.00005 -0.00018 -0.00050
Se9 -0.00015 0.00016 -0.00035
Se10 -0.00035 -0.00013 -0.00068
Br1 -0.00021 -0.00009 -0.00057
Br2 0.00017 0.00014 -0.00039
Br3 0.00019 -0.00048 0.00014
Br4 -0.00019 0.00013 0.00021
Br5 0.00060 -0.00055 0.00026
Br6 -0.00008 0.00018 0.00008

N7 moved by 0.01500 0.00002 -0.00008; energy -81084.719010
N1 0.00150 0.00081 0.00010
N2 -0.00022 -0.00043 0.00176
N3 0.00013 0.00052 -0.00147
N4 -0.00012 -0.00103 0.00020
N5 0.00043 -0.00097 -0.00077
N6 0.00537 -0.00169 0.08130
N7 -0.00833 0.00229 -0.08285
N8 -0.00045 0.00129 0.00074
O1 -0.00049 -0.00054 0.00098
O2 -0.00022 0.00004 0.00051
O3 -0.00060 0.00007 0.00009
O4 -0.00107 -0.00068 0.00036
O5 -0.00057 0.00009 -0.00031
O6 0.00046 -0.00035 0.00045
K1 -0.00005 0.00025 -0.00027
K2 -0.00050 0.00012 -0.00062
Se1 0.00011 0.00009 -0.00009
Se2 0.00005 0.00027 -0.00082
Se3 0.00008 -0.00024 0.00057
Se4 -0.00018 0.00013 -0.00024
Se5 0.00066 -0.00067 -0.00029
Se6 0.00006 -0.00005 -0.00013
Se7 0.00230 0.00074 0.00005
Se8 0.00187 0.00036 0.00151
Se9 -0.00122 -0.00080 0.00118
Se10 -0.00043 -0.00004 -0.00085
Br1 0.00007 0.00028 -0.00010
Br2 0.00016 0.00017 -0.00016
Br3 0.00047 -0.00007 0.00003
Br4 -0.00020 0.00013 0.00024
Br5 0.00107 -0.00029 -0.00124
Br6 -0.00015 0.00015 0.00015

N7 moved by -0.01500 -0.00002 0.00008; energy -81084.718993
N1 0.00032 0.00007 -0.00001
N2 -0.00023 -0.00044 0.00176
N3 0.00014 0.00049 -0.00148
N4 -0.00176 0.00033 -0.00014
N5 0.00026 -0.00135 -0.00066
N6 -0.00910 0.00203 -0.10941
N7 0.01215 -0.00289 0.11051
N8 -0.00042 0.00132 0.00066
O1 -0.00040 -0.00013 0.00060
O2 -0.00025 -0.00009 0.00045
O3 0.00028 0.00161 -0.00030
O4 -0.00003 -0.00015 0.00054
O5 0.00154 0.00009 -0.00028
O6 0.00030 -0.00037 0.00042
K1 -0.00005 0.00026 -0.00014
K2 0.00071 0.00017 0.00078
Se1 0.00007 -0.00006 0.00002
Se2 0.00041 -0.00129 -0.00058
Se3 0.00000 -0.00020 0.00046
Se4 0.00032 0.00007 -0.00037
Se5 0.00090 -0.00061 -0.00055
Se6 -0.00079 0.00054 0.00017
Se7 -0.00158 -0.00066 -0.00062
Se8 -0.00082 -0.00004 -0.00174
Se9 0.00044 0.00005 -0.00081
Se10 -0.00039 0.00012 -0.00082
Br1 0.00005 0.00020 -0.00016
Br2 -0.00059 -0.00016 0.00034
Br3 0.00006 -0.00010 -0.00001
Br4 -0.00020 0.00013 0.00022
Br5 -0.00126 0.00087 0.00106
Br6 -0.00010 0.00017 0.00012

N7 moved by 0.00468 0.01425 -0.00007; energy -81084.719047
N1 0.00126 0.00051 0.00003
N2 -0.00022 -0.00050 0.00175
N3 0.00014 0.00052 -0.00148
N4 -0.00118 0.00013 -0.00008
N5 0.00054 -0.00053 -0.00088
N6 -0.00057 0.00322 -0.03050
N7 0.00037 -0.00389 0.02966
N8 -0.00049 0.00123 0.00085
O1 -0.00054 -0.00056 0.00101
O2 -0.00028 0.00002 0.00054
O3 -0.00062 0.00042 0.00016
O4 -0.00063 -0.00016 0.00009
O5 0.00064 0.00013 -0.00048
O6 0.00047 -0.00025 0.00043
K1 -0.00008 0.00048 -0.00012
K2 -0.00010 -0.00063 -0.00007
Se1 0.00010 0.00010 -0.00009
Se2 0.00044 0.00035 -0.00088
Se3 0.00016 -0.00033 0.00065
Se4 -0.00061 0.00005 -0.00013
Se5 0.00098 -0.00066 -0.00049
Se6 -0.00032 0.00003 -0.00024
Se7 0.00095 -0.00031 -0.00007
Se8 0.00099 0.00008 0.00083
Se9 -0.00070 -0.00042 0.00015
Se10 -0.00047 -0.00019 -0.00092
Br1 -0.00003 0.00026 0.00003
Br2 0.00052 0.00031 -0.00035
Br3 0.00029 -0.00037 0.00025
Br4 -0.00023 0.00006 0.00024
Br5 -0.00069 0.00071 0.00002
Br6 -0.00012 0.00020 0.00014

N7 moved by -0.00468 -0.01425 0.00007; energy -81084.719052
N1 0.00054 0.00036 0.00006
N2 -0.00023 -0.00037 0.00178
N3 0.00014 0.00049 -0.00147
N4 -0.00068 -0.00086 0.00016
N5 0.00013 -0.00183 -0.00054
N6 -0.00048 -0.00245 0.00175
N7 0.00078 0.00286 -0.00145
N8 -0.00037 0.00138 0.00055
O1 -0.00035 -0.00011 0.00058
O2 -0.00019 -0.00007 0.00041
O3 0.00030 0.00127 -0.00037
O4 -0.00047 -0.00066 0.00081
O5 0.00035 0.00004 -0.00012
O6 0.00030 -0.00046 0.00045
K1 -0.00002 0.00003 -0.00029
K2 0.00031 0.00093 0.00023
Se1 0.00008 -0.00007 0.00003
Se2 0.00003 -0.00137 -0.00052
Se3 -0.00008 -0.00011 0.00039
Se4 0.00071 0.00014 -0.00048
Se5 0.00058 -0.00062 -0.00033
Se6 -0.00041 0.00046 0.00029
Se7 -0.00028 0.00040 -0.00051
Se8 0.00010 0.00025 -0.00100
Se9 -0.00009 -0.00033 0.00022
Se10 -0.00035 0.00027 -0.00075
Br1 0.00017 0.00024 -0.00028
Br2 -0.00091 -0.00028 0.00051
Br3 0.00024 0.00019 -0.00022
Br4 -0.00017 0.00020 0.00022
Br5 0.00046 -0.00009 -0.00018
Br6 -0.00013 0.00012 0.00013

N7 moved by 0.00192 0.00359 0.01444; energy -81084.702961
N1 0.00100 0.00051 0.00022
N2 -0.00024 -0.00047 0.00183
N3 0.00013 0.00059 -0.00157
N4 -0.00100 -0.00051 0.00010
N5 0.00074 -0.00086 -0.00092
N6 0.10614 -0.04954 2.26419
N7 -0.10778 0.04922 -2.26636
N8 -0.00068 0.00146 0.00098
O1 -0.00034 -0.00046 0.00063
O2 -0.00036 0.00015 0.00040
O3 -0.00058 0.00053 -0.00052
O4 0.00027 -0.00009 -0.00038
O5 0.00020 0.00023 -0.00108
O6 0.00052 -0.00042 0.00036
K1 -0.00006 0.00030 0.00007
K2 0.00052 -0.00009 -0.00092
Se1 0.00011 0.00002 -0.00004
Se2 0.00017 -0.00047 -0.00011
Se3 0.00014 -0.00028 0.00048
Se4 -0.00032 0.00008 -0.00012
Se5 0.00074 -0.00087 -0.00013
Se6 -0.00025 0.00031 -0.00036
Se7 0.00022 -0.00011 0.00239
Se8 0.00161 -0.00002 0.00122
Se9 -0.00041 -0.00021 0.00016
Se10 -0.00042 0.00012 -0.00058
Br1 0.00019 0.00079 -0.00029
Br2 0.00013 0.00009 -0.00022
Br3 0.00015 -0.00049 0.00008
Br4 -0.00015 0.00019 0.00022
Br5 -0.00018 0.00012 0.00021
Br6 -0.00020 0.00012 0.00013

N7 moved by -0.00192 -0.00359 -0.01444; energy -81084.704032
N1 0.00078 0.00034 -0.00013
N2 -0.00021 -0.00040 0.00169
N3 0.00015 0.00041 -0.00138
N4 -0.00085 -0.00021 -0.00002
N5 -0.00006 -0.00146 -0.00050
N6 -0.10037 0.03028 -2.04248
N7 0.10223 -0.03017 2.04425
N8 -0.00019 0.00115 0.00042
O1 -0.00055 -0.00021 0.00096
O2 -0.00009 -0.00020 0.00056
O3 0.00025 0.00116 0.00031
O4 -0.00132 -0.00071 0.00127
O5 0.00078 -0.00005 0.00047
O6 0.00026 -0.00029 0.00051
K1 -0.00004 0.00021 -0.00048
K2 -0.00029 0.00037 0.00103
Se1 0.00008 0.00001 -0.00002
Se2 0.00031 -0.00055 -0.00130
Se3 -0.00006 -0.00016 0.00056
Se4 0.00044 0.00011 -0.00049
Se5 0.00080 -0.00041 -0.00070
Se6 -0.00049 0.00018 0.00041
Se7 0.00044 0.00015 -0.00293
Se8 -0.00059 0.00034 -0.00143
Se9 -0.00037 -0.00053 0.00019
Se10 -0.00039 -0.00004 -0.00108
Br1 -0.00010 -0.00032 0.00000
Br2 -0.00054 -0.00010 0.00041
Br3 0.00038 0.00031 -0.00006
Br4 -0.00024 0.00007 0.00023
Br5 -0.00009 0.00051 -0.00036
Br6 -0.00004 0.00020 0.00015

N8 moved by 0.01500 0.00002 -0.00008; energy -81084.718183
N1 0.00087 0.00045 0.00006
N2 -0.00016 -0.00058 0.00211
N3 0.00270 0.00007 -0.00078
N4 -0.00079 -0.00040 0.00003
N5 0.11495 -0.39814 -0.27324
N6 0.00013 -0.00010 0.00111
N7 -0.00007 -0.00008 -0.00139
N8 -0.12018 0.39918 0.27200
O1 -0.00037 -0.00020 0.00071
O2 -0.00023 -0.00006 0.00047
O3 -0.00009 0.00092 -0.00012
O4 -0.00060 -0.00049 0.00050
O5 0.00054 0.00003 -0.00029
O6 0.00023 -0.00034 0.00047
K1 -0.00003 0.00028 -0.00028
K2 0.00010 0.00021 0.00013
Se1 -0.00012 -0.00017 -0.00050
Se2 -0.00017 -0.00093 -0.00099
Se3 0.00135 -0.00072 -0.00036
Se4 0.00092 0.00139 0.00113
Se5 0.00073 -0.00059 -0.00032
Se6 -0.00039 0.00017 0.00000
Se7 0.00030 0.00024 -0.00031
Se8 0.00056 0.00013 -0.00012
Se9 -0.00047 -0.00054 0.00041
Se10 -0.00026 -0.00019 -0.00077
Br1 0.00019 0.00012 -0.00025
Br2 -0.00036 -0.00036 0.00081
Br3 0.00043 -0.00001 -0.00020
Br4 -0.00014 0.00017 0.00018
Br5 0.00056 0.00030 -0.00032
Br6 -0.00010 0.00021 0.00015

N8 moved by -0.01500 -0.00002 0.00008; energy -81084.718280
N1 0.00090 0.00041 0.00004
N2 -0.00028 -0.00030 0.00144
N3 -0.00230 0.00091 -0.00214
N4 -0.00106 -0.00034 0.00005
N5 -0.09773 0.38400 0.26357
N6 0.00014 -0.00009 0.00069
N7 -0.00004 0.00004 -0.00091
N8 0.10265 -0.38467 -0.26235
O1 -0.00052 -0.00047 0.00086
O2 -0.00024 0.00001 0.00048
O3 -0.00023 0.00078 -0.00012
O4 -0.00047 -0.00033 0.00039
O5 0.00044 0.00015 -0.00032
O6 0.00055 -0.00038 0.00040
K1 -0.00007 0.00023 -0.00014
K2 0.00013 0.00009 -0.00001
Se1 0.00033 0.00017 0.00042
Se2 0.00065 -0.00011 -0.00039
Se3 -0.00126 0.00029 0.00136
Se4 -0.00081 -0.00121 -0.00171
Se5 0.00082 -0.00069 -0.00049
Se6 -0.00035 0.00033 0.00004
Se7 0.00036 -0.00016 -0.00021
Se8 0.00050 0.00018 -0.00008
Se9 -0.00031 -0.00020 -0.00005
Se10 -0.00056 0.00028 -0.00089
Br1 -0.00006 0.00036 -0.00002
Br2 -0.00006 0.00037 -0.00068
Br3 0.00009 -0.00017 0.00022
Br4 -0.00025 0.00008 0.00028
Br5 -0.00078 0.00032 0.00016
Br6 -0.00015 0.00011 0.00013

N8 moved by 0.00468 0.01425 -0.00007; energy -81084.710916
N1 0.00090 0.00038 0.00003
N2 -0.00040 -0.00060 0.00179
N3 0.00042 0.00059 -0.00133
N4 -0.00089 -0.00036 0.00009
N5 -0.35432 1.27343 0.89185
N6 0.00013 0.00001 0.00085
N7 -0.00008 -0.00012 -0.00105
N8 0.35459 -1.27496 -0.89245
O1 -0.00062 -0.00021 0.00125
O2 -0.00005 -0.00006 0.00062
O3 -0.00023 0.00111 0.00009
O4 -0.00049 -0.00004 0.00018
O5 0.00037 0.00017 -0.00042
O6 0.00030 -0.00013 0.00045
K1 0.00000 0.00046 -0.00003
K2 0.00003 -0.00005 0.00012
Se1 -0.00015 -0.00016 -0.00021
Se2 -0.00034 -0.00053 -0.00074
Se3 -0.00040 0.00095 0.00128
Se4 0.00043 -0.00012 -0.00130
Se5 0.00081 -0.00072 -0.00082
Se6 -0.00040 0.00040 -0.00026
Se7 0.00067 -0.00060 0.00000
Se8 0.00043 0.00026 0.00003
Se9 -0.00046 -0.00014 -0.00030
Se10 -0.00033 -0.00049 -0.00070
Br1 -0.00006 0.00087 -0.00040
Br2 -0.00016 0.00003 0.00073
Br3 0.00073 -0.00009 0.00018
Br4 -0.00025 0.00001 0.00031
Br5 -0.00010 0.00040 0.00007
Br6 -0.00006 0.00028 0.00014

N8 moved by -0.00468 -0.01425 0.00007; energy -81084.711119
N1 0.00088 0.00048 0.00007
N2 -0.00005 -0.00026 0.00175
N3 -0.00014 0.00041 -0.00163
N4 -0.00096 -0.00039 -0.00001
N5 0.31392 -1.21220 -0.82172
N6 0.00013 -0.00020 0.00095
N7 -0.00004 0.00007 -0.00125
N8 -0.31443 1.21403 0.82226
O1 -0.00028 -0.00045 0.00035
O2 -0.00042 0.00001 0.00033
O3 -0.00010 0.00059 -0.00031
O4 -0.00058 -0.00078 0.00071
O5 0.00061 0.00000 -0.00019
O6 0.00047 -0.00059 0.00044
K1 -0.00009 0.00005 -0.00039
K2 0.00020 0.00035 0.00000
Se1 0.00034 0.00016 0.00014
Se2 0.00082 -0.00052 -0.00072
Se3 0.00050 -0.00133 -0.00024
Se4 -0.00027 0.00035 0.00079
Se5 0.00074 -0.00056 0.00000
Se6 -0.00034 0.00009 0.00031
Se7 0.00000 0.00068 -0.00052
Se8 0.00063 0.00005 -0.00023
Se9 -0.00032 -0.00060 0.00065
Se10 -0.00048 0.00058 -0.00097
Br1 0.00019 -0.00039 0.00012
Br2 -0.00027 -0.00005 -0.00057
Br3 -0.00019 -0.00008 -0.00016
Br4 -0.00015 0.00025 0.00014
Br5 -0.00010 0.00021 -0.00020
Br6 -0.00019 0.00004 0.00013

N8 moved by 0.00192 0.00359 0.01444; energy -81084.710794
N1 0.00111 0.00063 0.00006
N2 -0.00025 -0.00065 0.00183
N3 0.00119 0.00045 -0.00120
N4 -0.00111 -0.00052 0.00010
N5 -0.35131 1.29549 0.87583
N6 0.00010 -0.00010 0.00067
N7 -0.00002 0.00010 -0.00090
N8 0.35092 -1.29692 -0.88063
O1 -0.00043 -0.00039 0.00076
O2 -0.00012 -0.00002 0.00052
O3 -0.00016 0.00052 0.00007
O4 -0.00051 -0.00025 0.00039
O5 0.00035 0.00011 -0.00028
O6 0.00038 -0.00027 0.00039
K1 -0.00002 0.00023 -0.00013
K2 0.00009 0.00013 -0.00003
Se1 0.00043 -0.00028 -0.00030
Se2 -0.00040 0.00032 -0.00008
Se3 -0.00102 0.00081 0.00223
Se4 0.00111 0.00061 0.00182
Se5 0.00071 -0.00074 -0.00054
Se6 -0.00040 0.00046 0.00016
Se7 0.00065 -0.00027 -0.00034
Se8 0.00041 0.00020 -0.00001
Se9 -0.00045 -0.00040 0.00001
Se10 -0.00025 0.00005 -0.00068
Br1 -0.00020 0.00052 0.00017
Br2 -0.00051 -0.00031 0.00005
Br3 0.00043 -0.00017 0.00002
Br4 -0.00021 0.00011 0.00022
Br5 -0.00027 0.00037 -0.00019
Br6 -0.00021 0.00018 0.00006

N8 moved by -0.00192 -0.00359 -0.01444; energy -81084.711007
N1 0.00067 0.00025 0.00005
N2 -0.00020 -0.00022 0.00169
N3 -0.00088 0.00055 -0.00174
N4 -0.00075 -0.00023 -0.00002
N5 0.31838 -1.20302 -0.84610
N6 0.00016 -0.00010 0.00113
N7 -0.00009 -0.00013 -0.00140
N8 -0.31819 1.20480 0.85096
O1 -0.00046 -0.00027 0.00081
O2 -0.00034 -0.00003 0.00043
O3 -0.00016 0.00115 -0.00030
O4 -0.00057 -0.00059 0.00052
O5 0.00063 0.00006 -0.00032
O6 0.00040 -0.00047 0.00049
K1 -0.00007 0.00027 -0.00030
K2 0.00014 0.00018 0.00014
Se1 -0.00024 0.00032 0.00026
Se2 0.00086 -0.00133 -0.00130
Se3 0.00118 -0.00131 -0.00127
Se4 -0.00104 -0.00040 -0.00245
Se5 0.00083 -0.00054 -0.00027
Se6 -0.00033 0.00004 -0.00011
Se7 0.00001 0.00039 -0.00021
Se8 0.00064 0.00010 -0.00019
Se9 -0.00033 -0.00035 0.00037
Se10 -0.00057 0.00007 -0.00100
Br1 0.00032 -0.00006 -0.00041
Br2 0.00012 0.00033 0.00011
Br3 0.00009 -0.00001 0.00000
Br4 -0.00019 0.00015 0.00024
Br5 0.00003 0.00025 0.00003
Br6 -0.00004 0.00014 0.00022

O1 moved by 0.01500 0.00002 -0.00008; energy -81084.718026
N1 0.00095 0.00046 0.00004
N2 0.00027 -0.00001 0.00161
N3 -0.00020 0.00010 -0.00123
N4 -0.00097 -0.00039 0.00003
N5 0.00057 -0.00090 -0.00128
N6 0.00014 -0.00005 0.00083
N7 -0.00010 -0.00010 -0.00101
N8 -0.00036 0.00110 0.00076
O1 -0.13807 -0.09183 0.19975
O2 -0.00092 0.00063 0.00034
O3 -0.00814 0.01331 0.00575
O4 -0.00074 -0.00037 0.00205
O5 0.00115 0.00216 0.00071
O6 0.00365 -0.00242 -0.00092
K1 0.00415 0.00550 -0.00096
K2 -0.00061 -0.00141 -0.00135
Se1 0.00137 -0.00105 0.00290
Se2 0.12169 0.07496 -0.19897
Se3 -0.00112 -0.00070 -0.00085
Se4 -0.00016 -0.00025 0.00055
Se5 0.00180 0.00010 -0.00052
Se6 -0.00045 0.00027 0.00004
Se7 0.00083 -0.00219 -0.00107
Se8 0.00058 0.00014 -0.00008
Se9 -0.00059 -0.00080 0.00045
Se10 -0.00015 0.00303 -0.00207
Br1 0.00047 -0.00093 -0.00038
Br2 0.00009 0.00040 -0.00031
Br3 0.01743 0.00212 -0.00403
Br4 -0.00026 -0.00062 0.00016
Br5 -0.00003 0.00063 -0.00052
Br6 -0.00224 -0.00091 -0.00040

O1 moved by -0.01500 -0.00002 0.00008; energy -81084.718040
N1 0.00082 0.00041 0.00006
N2 -0.00072 -0.00087 0.00192
N3 0.00047 0.00091 -0.00172
N4 -0.00088 -0.00035 0.00005
N5 0.00012 -0.00141 -0.00015
N6 0.00011 -0.00014 0.00096
N7 -0.00001 0.00006 -0.00129
N8 -0.00051 0.00151 0.00065
O1 0.13713 0.08824 -0.19088
O2 0.00046 -0.00067 0.00061
O3 0.00775 -0.01173 -0.00584
O4 -0.00031 -0.00044 -0.00120
O5 -0.00019 -0.00201 -0.00134
O6 -0.00295 0.00170 0.00180
K1 -0.00447 -0.00538 0.00058
K2 0.00086 0.00172 0.00149
Se1 -0.00119 0.00108 -0.00307
Se2 -0.12106 -0.07266 0.19034
Se3 0.00120 0.00028 0.00193
Se4 0.00030 0.00045 -0.00116
Se5 -0.00024 -0.00138 -0.00028
Se6 -0.00028 0.00023 0.00000
Se7 -0.00017 0.00228 0.00057
Se8 0.00047 0.00018 -0.00012
Se9 -0.00019 0.00008 -0.00011
Se10 -0.00060 -0.00296 0.00044
Br1 -0.00037 0.00145 0.00010
Br2 -0.00051 -0.00040 0.00048
Br3 -0.01673 -0.00226 0.00383
Br4 -0.00013 0.00087 0.00031
Br5 -0.00020 -0.00002 0.00039
Br6 0.00204 0.00126 0.00070

O1 moved by 0.00468 0.01425 -0.00007; energy -81084.717537
N1 0.00093 0.00044 0.00005
N2 0.00036 0.00007 0.00183
N3 -0.00024 0.00015 -0.00138
N4 -0.00097 -0.00037 0.00008
N5 0.00024 -0.00124 -0.00064
N6 0.00043 0.00013 0.00097
N7 -0.00026 -0.00021 -0.00116
N8 -0.00029 0.00132 0.00063
O1 -0.13018 -0.17179 0.22266
O2 -0.00115 0.00170 -0.00028
O3 0.01435 0.02721 -0.03587
O4 0.00065 0.00090 -0.00082
O5 0.00016 0.00290 0.00024
O6 -0.00040 0.00018 0.00323
K1 0.00618 0.00879 -0.00037
K2 -0.00162 -0.00259 -0.00135
Se1 0.00017 -0.00045 0.00426
Se2 0.10390 0.13102 -0.18842
Se3 -0.00084 -0.00112 -0.00115
Se4 0.00053 0.00061 -0.00035
Se5 0.00138 -0.00352 0.00033
Se6 -0.00032 0.00035 -0.00035
Se7 0.00315 -0.00686 0.00245
Se8 0.00043 0.00005 0.00003
Se9 -0.00023 -0.00066 0.00069
Se10 -0.00349 0.00712 -0.00406
Br1 -0.00270 0.00501 0.00027
Br2 -0.00022 -0.00013 0.00020
Br3 0.00988 -0.00116 -0.00166
Br4 -0.00012 0.00121 -0.00038
Br5 -0.00012 0.00067 -0.00049
Br6 0.00041 0.00023 0.00083

O1 moved by -0.00468 -0.01425 0.00007; energy -81084.717562
N1 0.00084 0.00042 0.00005
N2 -0.00082 -0.00095 0.00171
N3 0.00053 0.00086 -0.00159
N4 -0.00089 -0.00037 0.00000
N5 0.00045 -0.00108 -0.00078
N6 -0.00017 -0.00033 0.00083
N7 0.00015 0.00017 -0.00114
N8 -0.00059 0.00130 0.00078
O1 0.12584 0.16991 -0.21054
O2 0.00071 -0.00177 0.00124
O3 -0.01435 -0.02459 0.03429
O4 -0.00173 -0.00174 0.00173
O5 0.00081 -0.00274 -0.00085
O6 0.00117 -0.00092 -0.00235
K1 -0.00695 -0.00905 0.00000
K2 0.00185 0.00291 0.00146
Se1 0.00003 0.00039 -0.00445
Se2 -0.09945 -0.13093 0.17790
Se3 0.00094 0.00072 0.00223
Se4 -0.00041 -0.00042 -0.00027
Se5 0.00015 0.00227 -0.00117
Se6 -0.00042 0.00016 0.00040
Se7 -0.00243 0.00692 -0.00305
Se8 0.00062 0.00026 -0.00023
Se9 -0.00055 -0.00007 -0.00036
Se10 0.00259 -0.00690 0.00253
Br1 0.00283 -0.00453 -0.00053
Br2 -0.00020 0.00014 -0.00003
Br3 -0.00947 0.00089 0.00158
Br4 -0.00027 -0.00096 0.00084
Br5 -0.00011 -0.00007 0.00036
Br6 -0.00069 0.00007 -0.00058

O1 moved by 0.00192 0.00359 0.01444; energy -81084.717277
N1 0.00077 0.00033 0.00002
N2 -0.00013 -0.00039 0.00206
N3 0.00009 0.00042 -0.00197
N4 -0.00087 -0.00029 0.00012
N5 -0.00022 -0.00174 0.00037
N6 -0.00002 -0.00024 0.00104
N7 0.00008 0.00008 -0.00138
N8 -0.00047 0.00177 0.00055
O1 0.14152 0.10451 -0.29283
O2 -0.00092 -0.00033 -0.00042
O3 0.00599 -0.01860 -0.02128
O4 0.00102 -0.00018 -0.00362
O5 0.00045 -0.00130 -0.00118
O6 -0.00386 0.00244 0.00076
K1 0.00387 0.00373 0.00199
K2 0.00095 0.00126 0.00310
Se1 0.00102 0.00411 0.00051
Se2 -0.13954 -0.09158 0.31718
Se3 -0.00014 -0.00138 0.00039
Se4 -0.00082 0.00114 -0.00123
Se5 0.00141 -0.00002 0.00085
Se6 -0.00043 0.00012 -0.00005
Se7 -0.00143 0.00201 0.00146
Se8 0.00063 0.00030 -0.00026
Se9 -0.00036 0.00039 -0.00092
Se10 0.00548 -0.00643 0.00476
Br1 -0.00127 0.00280 -0.00021
Br2 -0.00068 -0.00068 0.00106
Br3 -0.01327 -0.00218 -0.01239
Br4 -0.00001 -0.00094 0.00074
Br5 -0.00023 -0.00040 0.00110
Br6 0.00141 0.00122 -0.00030

O1 moved by -0.00192 -0.00359 -0.01444; energy -81084.717219
N1 0.00101 0.00053 0.00008
N2 -0.00032 -0.00048 0.00146
N3 0.00019 0.00058 -0.00099
N4 -0.00099 -0.00045 -0.00004
N5 0.00092 -0.00055 -0.00180
N6 0.00027 0.00004 0.00075
N7 -0.00018 -0.00013 -0.00093
N8 -0.00040 0.00082 0.00086
O1 -0.15306 -0.11453 0.30639
O2 0.00044 0.00030 0.00135
O3 -0.00670 0.02033 0.02146
O4 -0.00208 -0.00061 0.00444
O5 0.00053 0.00148 0.00056
O6 0.00448 -0.00305 0.00013
K1 -0.00399 -0.00326 -0.00230
K2 -0.00071 -0.00096 -0.00294
Se1 -0.00084 -0.00404 -0.00051
Se2 0.15105 0.09985 -0.33141
Se3 0.00017 0.00096 0.00069
Se4 0.00095 -0.00093 0.00062
Se5 0.00015 -0.00131 -0.00164
Se6 -0.00030 0.00038 0.00008
Se7 0.00209 -0.00197 -0.00193
Se8 0.00042 0.00001 0.00006
Se9 -0.00042 -0.00111 0.00125
Se10 -0.00621 0.00635 -0.00639
Br1 0.00138 -0.00228 -0.00007
Br2 0.00026 0.00068 -0.00088
Br3 0.01389 0.00198 0.01260
Br4 -0.00037 0.00121 -0.00028
Br5 0.00000 0.00100 -0.00123
Br6 -0.00160 -0.00086 0.00059

O2 moved by 0.01500 0.00002 -0.00008; energy -81084.715178
N1 0.00074 0.00039 0.00003
N2 -0.00018 -0.00043 0.00197
N3 0.00010 0.00036 -0.00145
N4 -0.00087 -0.00035 0.00008
N5 0.00036 -0.00133 -0.00075
N6 0.00009 -0.00008 0.00110
N7 -0.00004 -0.00007 -0.00128
N8 -0.00043 0.00150 0.00077
O1 -0.00113 -0.00108 0.00036
O2 -0.52717 0.12587 -0.19230
O3 0.00047 0.00197 0.00061
O4 -0.00117 0.00160 0.00007
O5 0.00368 0.00127 0.00210
O6 -0.00028 0.00076 -0.00099
K1 0.00098 -0.00100 0.00319
K2 -0.00028 -0.00357 -0.00215
Se1 0.00126 0.00198 0.00012
Se2 0.00063 -0.00113 -0.00147
Se3 -0.00100 -0.00021 0.00011
Se4 0.00032 0.00017 0.00105
Se5 0.51299 -0.13227 0.17381
Se6 -0.00099 -0.00437 0.01273
Se7 -0.00185 -0.00149 -0.00113
Se8 -0.00031 0.00363 -0.00176
Se9 -0.00275 0.00065 -0.00048
Se10 -0.00105 -0.00260 -0.00062
Br1 -0.00019 -0.00011 0.00036
Br2 -0.00003 0.00023 -0.00043
Br3 -0.00005 0.00018 -0.00038
Br4 0.01365 0.01127 0.00328
Br5 0.00042 -0.00085 0.00132
Br6 0.00408 -0.00091 0.00214

O2 moved by -0.01500 -0.00002 0.00008; energy -81084.715385
N1 0.00104 0.00047 0.00007
N2 -0.00027 -0.00044 0.00156
N3 0.00018 0.00065 -0.00151
N4 -0.00099 -0.00039 0.00000
N5 0.00033 -0.00098 -0.00068
N6 0.00017 -0.00011 0.00070
N7 -0.00007 0.00003 -0.00102
N8 -0.00044 0.00111 0.00064
O1 0.00024 0.00041 0.00121
O2 0.48675 -0.11410 0.17554
O3 -0.00079 -0.00025 -0.00083
O4 0.00001 -0.00234 0.00094
O5 -0.00275 -0.00112 -0.00273
O6 0.00093 -0.00133 0.00187
K1 -0.00126 0.00177 -0.00382
K2 0.00044 0.00379 0.00221
Se1 -0.00109 -0.00195 -0.00018
Se2 -0.00015 0.00010 0.00008
Se3 0.00108 -0.00023 0.00092
Se4 -0.00020 0.00003 -0.00164
Se5 -0.47123 0.11864 -0.15672
Se6 0.00010 0.00484 -0.01279
Se7 0.00260 0.00157 0.00055
Se8 0.00127 -0.00322 0.00163
Se9 0.00200 -0.00137 0.00079
Se10 0.00034 0.00262 -0.00104
Br1 0.00030 0.00059 -0.00061
Br2 -0.00038 -0.00022 0.00059
Br3 0.00056 -0.00035 0.00040
Br4 -0.01376 -0.01091 -0.00274
Br5 -0.00066 0.00145 -0.00143
Br6 -0.00431 0.00123 -0.00190

O2 moved by 0.00468 0.01425 -0.00007; energy -81084.718720
N1 0.00089 0.00043 0.00004
N2 -0.00023 -0.00044 0.00172
N3 0.00015 0.00053 -0.00153
N4 -0.00093 -0.00039 0.00003
N5 0.00037 -0.00120 -0.00073
N6 0.00006 -0.00010 0.00095
N7 0.00001 -0.00002 -0.00103
N8 -0.00047 0.00134 0.00074
O1 -0.00004 0.00097 -0.00012
O2 -0.04152 -0.03584 -0.00863
O3 0.00033 0.00245 0.00023
O4 -0.00232 -0.00064 0.00190
O5 0.00106 -0.00095 0.00019
O6 -0.00323 0.00144 0.00100
K1 -0.00349 0.00494 -0.00310
K2 0.00053 0.00423 0.00176
Se1 0.00010 0.00107 -0.00051
Se2 -0.00023 -0.00219 0.00026
Se3 0.00043 -0.00017 0.00032
Se4 -0.00038 -0.00059 -0.00008
Se5 0.03144 0.03212 0.00901
Se6 -0.00440 -0.00224 -0.00036
Se7 0.00006 0.00188 -0.00200
Se8 0.00174 0.00042 -0.00116
Se9 -0.00016 0.00006 -0.00067
Se10 0.00054 -0.00365 -0.00311
Br1 0.00084 -0.00079 -0.00079
Br2 -0.00018 0.00017 -0.00002
Br3 0.00014 0.00058 0.00007
Br4 0.01789 -0.00583 0.00415
Br5 -0.00013 -0.00004 0.00014
Br6 0.00113 0.00242 0.00136

O2 moved by -0.00468 -0.01425 0.00007; energy -81084.718718
N1 0.00089 0.00044 0.00006
N2 -0.00022 -0.00043 0.00181
N3 0.00013 0.00048 -0.00142
N4 -0.00093 -0.00036 0.00005
N5 0.00032 -0.00111 -0.00070
N6 0.00020 -0.00009 0.00085
N7 -0.00012 -0.00003 -0.00127
N8 -0.00041 0.00127 0.00067
O1 -0.00084 -0.00163 0.00169
O2 0.04511 0.03546 0.01144
O3 -0.00067 -0.00077 -0.00046
O4 0.00128 -0.00018 -0.00103
O5 -0.00010 0.00113 -0.00081
O6 0.00410 -0.00232 -0.00012
K1 0.00330 -0.00443 0.00262
K2 -0.00036 -0.00423 -0.00190
Se1 0.00009 -0.00107 0.00045
Se2 0.00070 0.00116 -0.00164
Se3 -0.00033 -0.00027 0.00071
Se4 0.00050 0.00078 -0.00055
Se5 -0.03422 -0.03287 -0.01129
Se6 0.00360 0.00279 0.00021
Se7 0.00062 -0.00181 0.00149
Se8 -0.00068 -0.00009 0.00100
Se9 -0.00060 -0.00079 0.00100
Se10 -0.00143 0.00375 0.00148
Br1 -0.00072 0.00129 0.00051
Br2 -0.00024 -0.00017 0.00020
Br3 0.00040 -0.00077 -0.00004
Br4 -0.01783 0.00627 -0.00355
Br5 -0.00010 0.00065 -0.00029
Br6 -0.00142 -0.00209 -0.00110

O2 moved by 0.00192 0.00359 0.01444; energy -81084.718072
N1 0.00072 0.00037 0.00007
N2 -0.00017 -0.00044 0.00188
N3 0.00010 0.00042 -0.00151
N4 -0.00079 -0.00034 0.00003
N5 0.00038 -0.00126 -0.00074
N6 0.00012 -0.00012 0.00117
N7 -0.00001 0.00004 -0.00122
N8 -0.00046 0.00147 0.00073
O1 -0.00051 -0.00078 -0.00013
O2 -0.21606 0.04579 -0.12165
O3 0.00047 0.00252 0.00051
O4 -0.00411 0.00195 0.00077
O5 0.00186 0.00019 0.00104
O6 -0.00090 0.00090 -0.00104
K1 0.00236 -0.00223 0.00526
K2 -0.00009 0.00152 0.00288
Se1 0.00048 0.00069 0.00001
Se2 0.00038 -0.00133 -0.00100
Se3 -0.00039 0.00005 -0.00009
Se4 0.00025 0.00020 0.00055
Se5 0.18487 -0.03880 0.10246
Se6 0.01619 -0.00694 0.01754
Se7 0.00089 -0.00042 -0.00298
Se8 0.00498 -0.00437 -0.00560
Se9 -0.00354 -0.00006 -0.00096
Se10 0.00069 -0.00309 0.00111
Br1 -0.00068 -0.00075 0.00166
Br2 -0.00008 0.00013 -0.00016
Br3 -0.00029 0.00023 -0.00040
Br4 0.01166 0.00352 -0.00111
Br5 0.00115 -0.00018 0.00085
Br6 0.00053 0.00112 0.00009

O2 moved by -0.00192 -0.00359 -0.01444; energy -81084.718052
N1 0.00106 0.00050 0.00003
N2 -0.00027 -0.00042 0.00164
N3 0.00017 0.00059 -0.00145
N4 -0.00107 -0.00040 0.00005
N5 0.00031 -0.00105 -0.00069
N6 0.00015 -0.00007 0.00063
N7 -0.00010 -0.00008 -0.00108
N8 -0.00042 0.00114 0.00068
O1 -0.00038 0.00011 0.00173
O2 0.21089 -0.04331 0.12409
O3 -0.00080 -0.00085 -0.00074
O4 0.00313 -0.00285 0.00005
O5 -0.00088 -0.00001 -0.00166
O6 0.00166 -0.00161 0.00194
K1 -0.00259 0.00291 -0.00575
K2 0.00024 -0.00157 -0.00300
Se1 -0.00030 -0.00067 -0.00006
Se2 0.00009 0.00032 -0.00040
Se3 0.00048 -0.00048 0.00113
Se4 -0.00013 -0.00001 -0.00116
Se5 -0.17892 0.03556 -0.10477
Se6 -0.01661 0.00721 -0.01704
Se7 -0.00024 0.00048 0.00249
Se8 -0.00383 0.00462 0.00543
Se9 0.00274 -0.00069 0.00133
Se10 -0.00152 0.00319 -0.00283
Br1 0.00081 0.00127 -0.00196
Br2 -0.00034 -0.00013 0.00034
Br3 0.00082 -0.00042 0.00043
Br4 -0.01198 -0.00332 0.00147
Br5 -0.00137 0.00080 -0.00101
Br6 -0.00079 -0.00077 0.00019

O3 moved by 0.01500 0.00002 -0.00008; energy -81084.718630
N1 0.00089 0.00042 0.00007
N2 -0.00018 -0.00076 0.00164
N3 0.00007 0.00057 -0.00147
N4 -0.00090 -0.00032 -0.00001
N5 0.00027 -0.00108 -0.00073
N6 0.00123 0.00078 0.00090
N7 -0.00050 -0.00036 -0.00144
N8 -0.00036 0.00121 0.00071
O1 -0.00824 0.01769 0.00404
O2 0.00041 0.00031 0.00098
O3 -0.05894 0.07389 0.00759
O4 0.00193 -0.00406 -0.00027
O5 -0.00106 -0.00019 -0.00123
O6 0.00162 -0.00052 -0.00082
K1 -0.00063 0.00085 -0.00049
K2 0.00888 0.00603 0.00504
Se1 -0.00007 0.00084 -0.00046
Se2 0.04657 -0.08313 -0.01520
Se3 0.00028 -0.00033 0.00048
Se4 -0.00022 -0.00019 -0.00024
Se5 0.00005 -0.00022 -0.00024
Se6 -0.00033 0.00019 0.00011
Se7 0.00185 0.00434 -0.00071
Se8 0.00058 0.00019 -0.00022
Se9 -0.00038 -0.00026 0.00015
Se10 -0.00014 -0.00128 0.00245
Br1 0.00127 -0.00243 -0.00031
Br2 -0.00008 0.00018 -0.00002
Br3 0.00735 -0.01270 -0.00034
Br4 -0.00031 0.00013 0.00006
Br5 -0.00013 0.00009 -0.00008
Br6 -0.00073 0.00009 0.00010

O3 moved by -0.01500 -0.00002 0.00008; energy -81084.718630
N1 0.00089 0.00045 0.00002
N2 -0.00027 -0.00010 0.00189
N3 0.00021 0.00043 -0.00148
N4 -0.00096 -0.00042 0.00009
N5 0.00042 -0.00124 -0.00069
N6 -0.00095 -0.00096 0.00089
N7 0.00039 0.00031 -0.00087
N8 -0.00051 0.00140 0.00070
O1 0.00769 -0.01823 -0.00251
O2 -0.00086 -0.00034 -0.00001
O3 0.05961 -0.07551 -0.00824
O4 -0.00303 0.00332 0.00118
O5 0.00206 0.00038 0.00064
O6 -0.00084 -0.00021 0.00171
K1 0.00051 -0.00037 0.00008
K2 -0.00824 -0.00530 -0.00460
Se1 0.00025 -0.00083 0.00044
Se2 -0.04803 0.08510 0.01380
Se3 -0.00020 -0.00011 0.00056
Se4 0.00035 0.00039 -0.00036
Se5 0.00149 -0.00108 -0.00059
Se6 -0.00041 0.00032 -0.00007
Se7 -0.00112 -0.00437 0.00017
Se8 0.00047 0.00012 0.00002
Se9 -0.00039 -0.00048 0.00019
Se10 -0.00073 0.00141 -0.00408
Br1 -0.00119 0.00301 0.00004
Br2 -0.00034 -0.00018 0.00019
Br3 -0.00656 0.01219 0.00044
Br4 -0.00009 0.00014 0.00039
Br5 -0.00009 0.00052 -0.00006
Br6 0.00048 0.00022 0.00018

O3 moved by 0.00468 0.01425 -0.00007; energy -81084.715537
N1 0.00112 0.00043 0.00003
N2 -0.00011 0.00004 0.00195
N3 0.00009 0.00015 -0.00159
N4 -0.00106 -0.00040 0.00010
N5 0.00024 -0.00167 -0.00024
N6 0.00184 0.00072 0.00108
N7 -0.00093 -0.00031 -0.00142
N8 -0.00035 0.00151 0.00033
O1 0.00874 0.02680 -0.02407
O2 0.00103 0.00134 0.00185
O3 0.04803 -0.50675 0.00165
O4 -0.00320 0.00264 0.00271
O5 -0.00340 0.00681 -0.00067
O6 0.00224 -0.00284 -0.00012
K1 -0.00181 -0.00530 -0.00092
K2 0.00569 0.00637 0.00215
Se1 -0.00071 -0.00035 0.00228
Se2 -0.05055 0.47377 0.01881
Se3 -0.00052 -0.00037 0.00082
Se4 0.00019 -0.00014 0.00010
Se5 -0.00093 -0.00261 -0.00289
Se6 -0.00034 0.00055 0.00018
Se7 0.01231 -0.01348 0.00393
Se8 0.00038 0.00004 0.00007
Se9 -0.00027 -0.00118 0.00061
Se10 0.00267 0.00952 0.00031
Br1 -0.00421 0.00863 -0.00007
Br2 0.00006 0.00036 -0.00033
Br3 -0.01370 -0.00525 -0.00559
Br4 0.00026 0.00149 0.00021
Br5 -0.00001 0.00078 -0.00078
Br6 -0.00276 -0.00131 -0.00044

O3 moved by -0.00468 -0.01425 0.00007; energy -81084.715335
N1 0.00066 0.00043 0.00006
N2 -0.00034 -0.00090 0.00159
N3 0.00019 0.00085 -0.00137
N4 -0.00080 -0.00034 -0.00002
N5 0.00044 -0.00065 -0.00118
N6 -0.00154 -0.00090 0.00074
N7 0.00081 0.00027 -0.00092
N8 -0.00052 0.00110 0.00108
O1 -0.00971 -0.02846 0.02622
O2 -0.00147 -0.00139 -0.00087
O3 -0.05874 0.54963 -0.00240
O4 0.00201 -0.00342 -0.00173
O5 0.00440 -0.00642 0.00009
O6 -0.00148 0.00212 0.00098
K1 0.00173 0.00579 0.00052
K2 -0.00486 -0.00562 -0.00163
Se1 0.00090 0.00038 -0.00238
Se2 0.06086 -0.51570 -0.02076
Se3 0.00061 -0.00007 0.00022
Se4 -0.00007 0.00034 -0.00071
Se5 0.00246 0.00132 0.00202
Se6 -0.00040 -0.00005 -0.00012
Se7 -0.01144 0.01319 -0.00448
Se8 0.00067 0.00027 -0.00027
Se9 -0.00050 0.00047 -0.00028
Se10 -0.00348 -0.00944 -0.00195
Br1 0.00429 -0.00802 -0.00019
Br2 -0.00047 -0.00036 0.00051
Br3 0.01415 0.00532 0.00563
Br4 -0.00066 -0.00123 0.00025
Br5 -0.00022 -0.00019 0.00066
Br6 0.00254 0.00163 0.00072

O3 moved by 0.00192 0.00359 0.01444; energy -81084.718553
N1 0.00087 0.00041 0.00002
N2 -0.00019 -0.00059 0.00202
N3 0.00014 0.00056 -0.00183
N4 -0.00092 -0.00030 0.00005
N5 0.00035 -0.00142 -0.00085
N6 0.00013 -0.00021 0.00132
N7 -0.00011 0.00010 -0.00172
N8 -0.00041 0.00156 0.00074
O1 0.00693 -0.02994 -0.01824
O2 0.00082 0.00047 0.00135
O3 0.01735 -0.12954 -0.04277
O4 -0.00063 0.00180 -0.00159
O5 -0.00171 0.00205 -0.00209
O6 0.00023 -0.00131 0.00190
K1 -0.00016 -0.00094 0.00011
K2 0.00572 0.00496 0.00492
Se1 0.00036 -0.00102 0.00136
Se2 -0.02609 0.15800 0.06097
Se3 -0.00021 -0.00035 0.00004
Se4 0.00036 0.00076 -0.00073
Se5 -0.00040 -0.00146 -0.00164
Se6 -0.00039 0.00023 0.00031
Se7 0.00507 -0.00473 0.00513
Se8 0.00045 0.00003 -0.00013
Se9 -0.00009 0.00019 -0.00046
Se10 0.00242 0.00490 -0.00152
Br1 -0.00185 0.00362 -0.00074
Br2 -0.00037 -0.00034 0.00041
Br3 -0.00568 -0.00724 -0.00726
Br4 0.00008 0.00051 0.00035
Br5 -0.00027 -0.00034 0.00066
Br6 -0.00177 -0.00043 -0.00007

O3 moved by -0.00192 -0.00359 -0.01444; energy -81084.718564
N1 0.00091 0.00046 0.00008
N2 -0.00026 -0.00027 0.00151
N3 0.00014 0.00045 -0.00113
N4 -0.00094 -0.00045 0.00003
N5 0.00035 -0.00090 -0.00057
N6 0.00012 0.00001 0.00048
N7 0.00000 -0.00014 -0.00058
N8 -0.00047 0.00105 0.00066
O1 -0.00808 0.02934 0.01975
O2 -0.00128 -0.00050 -0.00039
O3 -0.01840 0.12975 0.04032
O4 -0.00045 -0.00261 0.00249
O5 0.00269 -0.00180 0.00150
O6 0.00052 0.00059 -0.00099
K1 0.00005 0.00140 -0.00052
K2 -0.00511 -0.00435 -0.00465
Se1 -0.00017 0.00103 -0.00139
Se2 0.02713 -0.15795 -0.06030
Se3 0.00029 -0.00009 0.00100
Se4 -0.00023 -0.00055 0.00011
Se5 0.00194 0.00015 0.00081
Se6 -0.00034 0.00028 -0.00026
Se7 -0.00427 0.00460 -0.00566
Se8 0.00060 0.00028 -0.00007
Se9 -0.00068 -0.00093 0.00080
Se10 -0.00322 -0.00476 -0.00014
Br1 0.00195 -0.00305 0.00047
Br2 -0.00004 0.00034 -0.00024
Br3 0.00619 0.00713 0.00726
Br4 -0.00047 -0.00023 0.00010
Br5 0.00004 0.00095 -0.00080
Br6 0.00150 0.00076 0.00036

O4 moved by 0.01500 0.00002 -0.00008; energy -81084.717485
N1 0.00107 0.00062 0.00003
N2 -0.00035 -0.00003 0.00196
N3 0.00016 0.00035 -0.00162
N4 -0.00111 -0.00047 0.00006
N5 0.00041 -0.00129 -0.00073
N6 0.00128 -0.00008 0.00076
N7 -0.00057 0.00007 -0.00028
N8 -0.00050 0.00137 0.00073
O1 -0.00066 0.00100 0.00211
O2 -0.00085 -0.00171 -0.00272
O3 0.00233 -0.00275 0.00034
O4 -0.21037 -0.10096 0.20707
O5 0.03323 0.01828 -0.02217
O6 -0.00028 0.00347 -0.00296
K1 -0.00137 -0.00211 -0.00338
K2 0.01602 0.00598 -0.00345
Se1 -0.00018 0.00084 -0.00082
Se2 -0.00073 -0.00101 -0.00241
Se3 0.00025 -0.00009 0.00041
Se4 -0.00054 -0.00044 0.00014
Se5 0.00361 0.00417 0.00669
Se6 0.00028 0.00007 -0.00107
Se7 0.16216 0.07808 -0.18788
Se8 0.00102 0.00000 -0.00039
Se9 -0.00062 -0.00094 0.00072
Se10 0.00522 -0.00833 0.00344
Br1 -0.00938 0.00663 0.00400
Br2 -0.00007 0.00030 -0.00022
Br3 0.00182 0.00107 0.00077
Br4 -0.00110 -0.00180 0.00043
Br5 -0.00005 0.00070 -0.00091
Br6 -0.00011 -0.00101 0.00137

O4 moved by -0.01500 -0.00002 0.00008; energy -81084.717510
N1 0.00070 0.00024 0.00008
N2 -0.00009 -0.00084 0.00157
N3 0.00012 0.00066 -0.00134
N4 -0.00074 -0.00027 0.00001
N5 0.00028 -0.00102 -0.00070
N6 -0.00104 -0.00012 0.00105
N7 0.00046 -0.00011 -0.00204
N8 -0.00037 0.00124 0.00068
O1 -0.00023 -0.00167 -0.00054
O2 0.00035 0.00174 0.00379
O3 -0.00265 0.00438 -0.00062
O4 0.20752 0.09552 -0.19619
O5 -0.03140 -0.01729 0.02056
O6 0.00105 -0.00426 0.00394
K1 0.00128 0.00261 0.00298
K2 -0.01732 -0.00602 0.00374
Se1 0.00036 -0.00081 0.00075
Se2 0.00121 -0.00001 0.00102
Se3 -0.00017 -0.00036 0.00063
Se4 0.00067 0.00065 -0.00076
Se5 -0.00214 -0.00556 -0.00774
Se6 -0.00101 0.00043 0.00112
Se7 -0.15889 -0.07356 0.17813
Se8 0.00003 0.00031 0.00019
Se9 -0.00016 0.00021 -0.00038
Se10 -0.00616 0.00846 -0.00510
Br1 0.00959 -0.00631 -0.00418
Br2 -0.00034 -0.00030 0.00040
Br3 -0.00131 -0.00126 -0.00076
Br4 0.00071 0.00208 0.00003
Br5 -0.00017 -0.00010 0.00078
Br6 -0.00013 0.00132 -0.00106

O4 moved by 0.00468 0.01425 -0.00007; energy -81084.717740
N1 0.00108 0.00055 -0.00003
N2 -0.00030 -0.00003 0.00185
N3 0.00010 0.00024 -0.00145
N4 -0.00110 -0.00044 0.00002
N5 0.00046 -0.00166 -0.00081
N6 0.00099 -0.00051 0.00078
N7 -0.00047 0.00034 -0.00063
N8 -0.00053 0.00172 0.00079
O1 -0.00048 0.00139 0.00109
O2 0.00146 -0.00140 0.00178
O3 -0.00287 0.00394 0.00164
O4 -0.16112 -0.13296 0.20080
O5 0.02840 0.00824 -0.01867
O6 -0.00086 0.00315 -0.00265
K1 -0.00097 -0.00313 -0.00290
K2 0.00780 0.00508 -0.00247
Se1 0.00021 -0.00032 -0.00116
Se2 -0.00026 -0.00433 -0.00120
Se3 0.00098 0.00028 -0.00154
Se4 -0.00140 -0.00087 0.00070
Se5 -0.00053 0.00488 0.00457
Se6 -0.00056 0.00061 0.00009
Se7 0.12901 0.10321 -0.16973
Se8 0.00001 0.00076 0.00019
Se9 -0.00054 -0.00055 0.00008
Se10 0.00225 -0.00160 0.00272
Br1 -0.00139 0.01134 -0.01313
Br2 0.00049 0.00099 -0.00095
Br3 0.00174 0.00173 0.00060
Br4 -0.00059 -0.00060 0.00022
Br5 -0.00004 0.00026 -0.00023
Br6 -0.00096 -0.00032 -0.00033

O4 moved by -0.00468 -0.01425 0.00007; energy -81084.717766
N1 0.00069 0.00031 0.00013
N2 -0.00015 -0.00084 0.00167
N3 0.00018 0.00076 -0.00150
N4 -0.00075 -0.00030 0.00006
N5 0.00023 -0.00065 -0.00062
N6 -0.00073 0.00032 0.00103
N7 0.00036 -0.00039 -0.00168
N8 -0.00034 0.00088 0.00062
O1 -0.00040 -0.00207 0.00047
O2 -0.00194 0.00136 -0.00085
O3 0.00257 -0.00220 -0.00187
O4 0.15531 0.13181 -0.19130
O5 -0.02681 -0.00808 0.01735
O6 0.00157 -0.00395 0.00367
K1 0.00088 0.00367 0.00252
K2 -0.00787 -0.00476 0.00264
Se1 -0.00002 0.00027 0.00120
Se2 0.00075 0.00327 -0.00019
Se3 -0.00090 -0.00073 0.00260
Se4 0.00154 0.00108 -0.00132
Se5 0.00203 -0.00615 -0.00524
Se6 -0.00017 -0.00010 -0.00008
Se7 -0.12380 -0.10296 0.16141
Se8 0.00105 -0.00045 -0.00039
Se9 -0.00023 -0.00018 0.00025
Se10 -0.00309 0.00181 -0.00457
Br1 0.00149 -0.01068 0.01254
Br2 -0.00091 -0.00100 0.00114
Br3 -0.00125 -0.00194 -0.00059
Br4 0.00018 0.00083 0.00023
Br5 -0.00019 0.00035 0.00009
Br6 0.00073 0.00067 0.00060

O4 moved by 0.00192 0.00359 0.01444; energy -81084.717349
N1 0.00019 -0.00021 0.00101
N2 -0.00002 -0.00074 0.00187
N3 0.00009 0.00063 -0.00175
N4 -0.00033 -0.00016 0.00009
N5 0.00031 -0.00083 -0.00071
N6 0.00098 0.00009 0.00162
N7 -0.00028 -0.00027 -0.00171
N8 -0.00041 0.00112 0.00073
O1 0.00110 -0.00165 -0.00289
O2 -0.00029 0.00119 0.00065
O3 -0.00146 0.00398 -0.00221
O4 0.13655 0.09156 -0.27888
O5 -0.00919 -0.00545 -0.04088
O6 0.00007 -0.00481 0.00295
K1 0.00022 0.00175 0.00418
K2 0.00331 -0.00078 0.00393
Se1 0.00003 -0.00078 0.00119
Se2 0.00018 -0.00111 0.00161
Se3 -0.00075 -0.00033 0.00127
Se4 0.00151 0.00159 -0.00107
Se5 0.00162 -0.00603 -0.00021
Se6 -0.00253 0.00093 0.00329
Se7 -0.13648 -0.07384 0.30749
Se8 -0.00097 0.00077 0.00062
Se9 0.00025 0.00123 -0.00165
Se10 -0.00094 0.00934 -0.00180
Br1 0.00792 -0.01704 -0.00137
Br2 -0.00080 -0.00099 0.00095
Br3 -0.00169 -0.00034 -0.00173
Br4 0.00127 0.00354 -0.00039
Br5 -0.00033 -0.00100 0.00258
Br6 0.00090 -0.00137 0.00122

O4 moved by -0.00192 -0.00359 -0.01444; energy -81084.717306
N1 0.00158 0.00107 -0.00091
N2 -0.00043 -0.00014 0.00167
N3 0.00019 0.00037 -0.00122
N4 -0.00151 -0.00057 -0.00003
N5 0.00039 -0.00148 -0.00072
N6 -0.00073 -0.00028 0.00017
N7 0.00017 0.00022 -0.00060
N8 -0.00046 0.00149 0.00068
O1 -0.00196 0.00099 0.00440
O2 -0.00025 -0.00120 0.00028
O3 0.00109 -0.00216 0.00199
O4 -0.14815 -0.10046 0.29041
O5 0.01015 0.00548 0.04103
O6 0.00058 0.00399 -0.00193
K1 -0.00031 -0.00122 -0.00452
K2 -0.00300 0.00108 -0.00372
Se1 0.00015 0.00077 -0.00122
Se2 0.00028 -0.00002 -0.00296
Se3 0.00083 -0.00011 -0.00024
Se4 -0.00137 -0.00137 0.00046
Se5 -0.00002 0.00474 -0.00058
Se6 0.00171 -0.00042 -0.00306
Se7 0.14778 0.08197 -0.32007
Se8 0.00200 -0.00046 -0.00081
Se9 -0.00102 -0.00193 0.00197
Se10 0.00015 -0.00907 0.00006
Br1 -0.00782 0.01748 0.00126
Br2 0.00039 0.00099 -0.00078
Br3 0.00221 0.00017 0.00174
Br4 -0.00162 -0.00319 0.00082
Br5 0.00010 0.00159 -0.00268
Br6 -0.00108 0.00165 -0.00087

O5 moved by 0.01500 0.00002 -0.00008; energy -81084.715753
N1 0.00113 0.00031 0.00077
N2 0.00057 0.00005 0.00243
N3 -0.00003 0.00018 -0.00211
N4 -0.00096 -0.00039 -0.00014
N5 0.00030 -0.00100 -0.00064
N6 0.00190 -0.00092 0.00125
N7 -0.00111 0.00049 -0.00144
N8 -0.00038 0.00116 0.00059
O1 0.00023 -0.00088 0.00079
O2 0.00299 -0.00046 0.00159
O3 -0.00173 -0.00267 -0.00129
O4 0.03135 0.01772 -0.01821
O5 -0.43881 -0.16837 -0.15515
O6 0.00053 0.00034 0.00007
K1 0.00044 0.00345 0.00212
K2 0.00391 -0.00722 0.00313
Se1 -0.00013 -0.00010 -0.00016
Se2 -0.00008 0.00259 0.00031
Se3 0.00047 -0.00015 -0.00011
Se4 -0.00023 0.00011 -0.00039
Se5 -0.00204 0.00245 0.00307
Se6 0.00014 0.00013 -0.00013
Se7 0.38536 0.16801 0.15603
Se8 0.00085 -0.00012 -0.00038
Se9 -0.00051 -0.00045 0.00008
Se10 0.00153 -0.00318 0.00307
Br1 0.01562 -0.01049 0.00493
Br2 -0.00016 0.00001 0.00014
Br3 0.00035 -0.00036 -0.00026
Br4 -0.00036 -0.00023 0.00033
Br5 -0.00004 0.00036 -0.00014
Br6 -0.00109 -0.00037 -0.00012

O5 moved by -0.01500 -0.00002 0.00008; energy -81084.715584
N1 0.00063 0.00055 -0.00068
N2 -0.00102 -0.00091 0.00110
N3 0.00031 0.00083 -0.00086
N4 -0.00088 -0.00034 0.00022
N5 0.00039 -0.00131 -0.00079
N6 -0.00163 0.00071 0.00057
N7 0.00100 -0.00052 -0.00089
N8 -0.00049 0.00145 0.00082
O1 -0.00111 0.00024 0.00077
O2 -0.00343 0.00042 -0.00061
O3 0.00138 0.00451 0.00106
O4 -0.03330 -0.01921 0.01920
O5 0.47077 0.18621 0.16917
O6 0.00027 -0.00108 0.00083
K1 -0.00050 -0.00275 -0.00244
K2 -0.00313 0.00698 -0.00271
Se1 0.00031 0.00012 0.00011
Se2 0.00056 -0.00367 -0.00168
Se3 -0.00039 -0.00029 0.00115
Se4 0.00035 0.00009 -0.00022
Se5 0.00354 -0.00376 -0.00393
Se6 -0.00087 0.00037 0.00019
Se7 -0.41508 -0.18474 -0.17147
Se8 0.00020 0.00043 0.00018
Se9 -0.00027 -0.00028 0.00026
Se10 -0.00241 0.00329 -0.00475
Br1 -0.01574 0.01105 -0.00538
Br2 -0.00025 -0.00001 0.00004
Br3 0.00016 0.00016 0.00028
Br4 -0.00002 0.00050 0.00012
Br5 -0.00019 0.00025 0.00000
Br6 0.00085 0.00071 0.00038

O5 moved by 0.00468 0.01425 -0.00007; energy -81084.717051
N1 0.00110 0.00041 0.00070
N2 0.00041 0.00073 0.00271
N3 -0.00015 0.00011 -0.00249
N4 -0.00098 -0.00041 -0.00016
N5 0.00038 -0.00124 -0.00070
N6 0.00051 -0.00024 0.00100
N7 -0.00038 0.00018 -0.00111
N8 -0.00048 0.00136 0.00068
O1 0.00174 0.00166 -0.00138
O2 0.00191 -0.00158 0.00112
O3 -0.00093 0.00640 -0.00022
O4 0.02609 0.00791 -0.01356
O5 -0.30080 -0.18461 -0.11017
O6 -0.00004 0.00033 -0.00042
K1 0.00494 0.01411 0.00614
K2 -0.00829 0.00730 -0.00296
Se1 -0.00028 0.00016 -0.00018
Se2 0.00080 -0.00290 0.00215
Se3 0.00049 -0.00009 0.00011
Se4 -0.00031 -0.00026 -0.00007
Se5 0.00020 0.00375 0.00226
Se6 -0.00010 0.00015 -0.00006
Se7 0.27571 0.16566 0.11881
Se8 0.00073 0.00010 -0.00030
Se9 -0.00057 -0.00028 -0.00009
Se10 0.00065 -0.00415 0.00263
Br1 0.00010 -0.01533 -0.00415
Br2 -0.00005 0.00027 -0.00013
Br3 -0.00092 0.00075 -0.00039
Br4 -0.00104 -0.00085 0.00081
Br5 -0.00009 0.00018 0.00003
Br6 -0.00033 0.00038 -0.00056

O5 moved by -0.00468 -0.01425 0.00007; energy -81084.717008
N1 0.00067 0.00045 -0.00060
N2 -0.00083 -0.00158 0.00085
N3 0.00042 0.00089 -0.00049
N4 -0.00086 -0.00033 0.00024
N5 0.00031 -0.00107 -0.00074
N6 -0.00026 0.00005 0.00081
N7 0.00028 -0.00022 -0.00119
N8 -0.00040 0.00125 0.00073
O1 -0.00260 -0.00230 0.00294
O2 -0.00236 0.00152 -0.00015
O3 0.00059 -0.00477 -0.00003
O4 -0.02789 -0.00885 0.01443
O5 0.31861 0.18685 0.11609
O6 0.00081 -0.00105 0.00130
K1 -0.00449 -0.01253 -0.00596
K2 0.00869 -0.00701 0.00315
Se1 0.00047 -0.00014 0.00012
Se2 -0.00032 0.00183 -0.00352
Se3 -0.00041 -0.00035 0.00092
Se4 0.00043 0.00046 -0.00054
Se5 0.00132 -0.00501 -0.00308
Se6 -0.00064 0.00034 0.00011
Se7 -0.29195 -0.16858 -0.12657
Se8 0.00033 0.00021 0.00010
Se9 -0.00021 -0.00045 0.00043
Se10 -0.00147 0.00423 -0.00430
Br1 0.00011 0.01587 0.00395
Br2 -0.00036 -0.00027 0.00030
Br3 0.00143 -0.00092 0.00040
Br4 0.00064 0.00110 -0.00035
Br5 -0.00014 0.00043 -0.00016
Br6 0.00009 -0.00006 0.00084

O5 moved by 0.00192 0.00359 0.01444; energy -81084.717567
N1 0.00090 0.00042 0.00016
N2 0.00007 -0.00046 0.00201
N3 0.00006 0.00067 -0.00198
N4 -0.00100 -0.00037 -0.00021
N5 0.00034 -0.00099 -0.00076
N6 0.00031 0.00002 0.00140
N7 -0.00021 -0.00013 -0.00189
N8 -0.00043 0.00119 0.00074
O1 0.00113 0.00037 -0.00083
O2 0.00280 -0.00070 0.00179
O3 -0.00134 0.00202 -0.00185
O4 -0.01273 -0.00898 -0.03910
O5 -0.25056 -0.11724 -0.14553
O6 0.00030 -0.00013 -0.00006
K1 0.00208 0.00761 0.00520
K2 -0.00039 -0.00117 0.00262
Se1 -0.00015 -0.00037 0.00017
Se2 0.00070 -0.00056 0.00116
Se3 0.00040 -0.00014 -0.00019
Se4 0.00013 0.00061 -0.00073
Se5 0.00031 0.00267 -0.00051
Se6 -0.00007 0.00004 0.00024
Se7 0.25167 0.13008 0.17935
Se8 0.00073 -0.00001 -0.00049
Se9 -0.00055 0.00017 -0.00074
Se10 0.00179 -0.00002 0.00208
Br1 0.00725 -0.01198 -0.00375
Br2 -0.00038 -0.00033 0.00045
Br3 -0.00076 -0.00017 -0.00080
Br4 -0.00087 -0.00064 0.00099
Br5 -0.00009 -0.00007 0.00083
Br6 -0.00144 -0.00144 0.00025

O5 moved by -0.00192 -0.00359 -0.01444; energy -81084.717558
N1 0.00086 0.00043 -0.00005
N2 -0.00052 -0.00042 0.00151
N3 0.00022 0.00034 -0.00098
N4 -0.00085 -0.00036 0.00029
N5 0.00035 -0.00132 -0.00067
N6 -0.00006 -0.00021 0.00040
N7 0.00010 0.00008 -0.00041
N8 -0.00044 0.00142 0.00067
O1 -0.00200 -0.00102 0.00238
O2 -0.00326 0.00064 -0.00085
O3 0.00101 -0.00025 0.00162
O4 0.01203 0.00824 0.04053
O5 0.26323 0.12135 0.14561
O6 0.00046 -0.00060 0.00093
K1 -0.00195 -0.00662 -0.00546
K2 0.00065 0.00144 -0.00251
Se1 0.00033 0.00040 -0.00023
Se2 -0.00022 -0.00051 -0.00252
Se3 -0.00031 -0.00030 0.00122
Se4 -0.00001 -0.00041 0.00012
Se5 0.00128 -0.00394 -0.00033
Se6 -0.00067 0.00046 -0.00018
Se7 -0.26343 -0.13453 -0.18133
Se8 0.00032 0.00032 0.00029
Se9 -0.00023 -0.00090 0.00107
Se10 -0.00258 0.00011 -0.00370
Br1 -0.00705 0.01252 0.00355
Br2 -0.00003 0.00033 -0.00028
Br3 0.00127 -0.00001 0.00081
Br4 0.00046 0.00090 -0.00053
Br5 -0.00014 0.00067 -0.00096
Br6 0.00119 0.00173 0.00003

O6 moved by 0.01500 0.00002 -0.00008; energy -81084.716266
N1 0.00092 0.00052 0.00005
N2 -0.00029 -0.00038 0.00175
N3 0.00019 0.00046 -0.00145
N4 -0.00090 -0.00046 0.00000
N5 0.00044 -0.00107 -0.00075
N6 0.00007 -0.00014 0.00094
N7 0.00002 0.00004 -0.00104
N8 -0.00060 0.00127 0.00072
O1 0.00284 -0.00228 -0.00352
O2 -0.00084 -0.00363 0.00012
O3 0.00106 0.00239 -0.00083
O4 -0.00120 -0.00151 0.00056
O5 0.00060 -0.00041 -0.00029
O6 -0.37786 0.16704 0.16828
K1 0.00023 0.00095 0.00049
K2 -0.00217 0.00110 -0.00020
Se1 0.00593 -0.01411 0.00341
Se2 -0.00419 -0.00264 0.00150
Se3 0.00087 0.00124 -0.00429
Se4 -0.00292 -0.00197 0.00983
Se5 0.00839 0.01722 0.00124
Se6 0.00053 -0.00015 -0.00039
Se7 0.00024 -0.00019 -0.00039
Se8 -0.00133 -0.00209 -0.00019
Se9 0.00119 0.00058 0.00075
Se10 0.33984 -0.16669 -0.17495
Br1 0.00032 -0.00020 0.00001
Br2 0.00044 0.00108 -0.00391
Br3 0.00193 0.00191 0.00259
Br4 -0.00058 -0.00267 0.00013
Br5 -0.00046 0.00010 0.00030
Br6 0.02732 0.00466 -0.00047

O6 moved by -0.01500 -0.00002 0.00008; energy -81084.716368
N1 0.00085 0.00034 0.00005
N2 -0.00015 -0.00049 0.00178
N3 0.00009 0.00054 -0.00150
N4 -0.00096 -0.00028 0.00008
N5 0.00025 -0.00124 -0.00068
N6 0.00019 -0.00006 0.00086
N7 -0.00014 -0.00009 -0.00126
N8 -0.00028 0.00134 0.00069
O1 -0.00373 0.00160 0.00505
O2 0.00036 0.00370 0.00078
O3 -0.00140 -0.00071 0.00058
O4 0.00008 0.00059 0.00043
O5 0.00033 0.00057 -0.00033
O6 0.35614 -0.15264 -0.15213
K1 -0.00032 -0.00045 -0.00087
K2 0.00226 -0.00072 0.00019
Se1 -0.00573 0.01399 -0.00366
Se2 0.00464 0.00163 -0.00286
Se3 -0.00076 -0.00161 0.00542
Se4 0.00305 0.00234 -0.01068
Se5 -0.00706 -0.01841 -0.00195
Se6 -0.00126 0.00068 0.00044
Se7 0.00048 0.00029 -0.00015
Se8 0.00240 0.00239 -0.00001
Se9 -0.00197 -0.00132 -0.00042
Se10 -0.31853 0.15145 0.15826
Br1 -0.00019 0.00068 -0.00028
Br2 -0.00092 -0.00119 0.00421
Br3 -0.00134 -0.00204 -0.00251
Br4 0.00020 0.00291 0.00031
Br5 0.00023 0.00050 -0.00044
Br6 -0.02681 -0.00432 0.00066

O6 moved by 0.00468 0.01425 -0.00007; energy -81084.718569
N1 0.00095 0.00053 0.00000
N2 -0.00027 -0.00027 0.00181
N3 0.00015 0.00036 -0.00151
N4 -0.00097 -0.00043 0.00000
N5 0.00041 -0.00138 -0.00076
N6 0.00010 -0.00021 0.00092
N7 -0.00002 0.00010 -0.00120
N8 -0.00047 0.00152 0.00075
O1 -0.00140 0.00028 0.00217
O2 0.00054 0.00037 0.00110
O3 0.00007 -0.00111 -0.00064
O4 0.00293 0.00163 -0.00500
O5 0.00120 0.00040 -0.00027
O6 0.03738 -0.08330 -0.01920
K1 -0.00010 -0.00122 0.00022
K2 0.00065 0.00198 0.00052
Se1 -0.01250 0.00873 -0.00159
Se2 -0.00103 0.00110 -0.00029
Se3 -0.00344 0.00363 0.00525
Se4 0.00261 0.00422 0.00297
Se5 0.00315 -0.00794 -0.00647
Se6 -0.00237 0.00148 0.00220
Se7 -0.00098 -0.00085 0.00068
Se8 0.00300 0.00103 0.00024
Se9 -0.00208 -0.00151 -0.00187
Se10 -0.03897 0.06586 0.02302
Br1 -0.00037 0.00120 -0.00051
Br2 -0.00028 -0.00044 -0.00310
Br3 0.00220 0.00223 0.00370
Br4 0.00079 0.00763 0.00157
Br5 0.00015 0.00002 0.00052
Br6 0.00898 -0.00569 -0.00519

O6 moved by -0.00468 -0.01425 0.00007; energy -81084.718584
N1 0.00082 0.00033 0.00010
N2 -0.00017 -0.00060 0.00172
N3 0.00012 0.00065 -0.00144
N4 -0.00089 -0.00032 0.00008
N5 0.00029 -0.00094 -0.00067
N6 0.00016 0.00002 0.00088
N7 -0.00009 -0.00014 -0.00109
N8 -0.00041 0.00110 0.00066
O1 0.00042 -0.00089 -0.00050
O2 -0.00108 -0.00045 -0.00015
O3 -0.00041 0.00278 0.00044
O4 -0.00397 -0.00239 0.00578
O5 -0.00022 -0.00023 -0.00034
O6 -0.03567 0.08042 0.01894
K1 0.00000 0.00171 -0.00061
K2 -0.00041 -0.00167 -0.00040
Se1 0.01295 -0.00879 0.00164
Se2 0.00158 -0.00211 -0.00116
Se3 0.00360 -0.00416 -0.00413
Se4 -0.00259 -0.00415 -0.00351
Se5 -0.00139 0.00660 0.00551
Se6 0.00159 -0.00098 -0.00212
Se7 0.00165 0.00094 -0.00123
Se8 -0.00191 -0.00067 -0.00044
Se9 0.00126 0.00076 0.00216
Se10 0.03678 -0.06369 -0.02362
Br1 0.00049 -0.00070 0.00023
Br2 -0.00012 0.00049 0.00329
Br3 -0.00175 -0.00244 -0.00376
Br4 -0.00109 -0.00702 -0.00108
Br5 -0.00037 0.00058 -0.00065
Br6 -0.00916 0.00595 0.00550

O6 moved by 0.00192 0.00359 0.01444; energy -81084.718177
N1 0.00080 0.00035 0.00006
N2 -0.00024 -0.00036 0.00185
N3 0.00016 0.00044 -0.00160
N4 -0.00092 -0.00030 0.00008
N5 0.00033 -0.00124 -0.00067
N6 0.00012 -0.00013 0.00098
N7 -0.00003 0.00000 -0.00123
N8 -0.00042 0.00135 0.00066
O1 -0.00185 0.00298 0.00061
O2 -0.00147 0.00092 -0.00095
O3 -0.00126 0.00028 0.00136
O4 -0.00296 -0.00202 0.00243
O5 0.00031 -0.00061 -0.00055
O6 0.14256 -0.08253 -0.12306
K1 -0.00003 -0.00069 0.00076
K2 0.00194 0.00047 0.00421
Se1 -0.00169 0.00298 -0.00204
Se2 0.00044 -0.00094 -0.00136
Se3 0.00510 -0.00650 0.00017
Se4 0.00108 0.00225 -0.00536
Se5 0.00005 -0.01175 0.00190
Se6 -0.00268 0.00166 0.00084
Se7 0.00059 0.00103 -0.00050
Se8 0.00393 0.00141 -0.00009
Se9 -0.00189 -0.00191 -0.00178
Se10 -0.15107 0.08862 0.12794
Br1 0.00012 0.00041 -0.00021
Br2 0.00075 0.00023 0.00081
Br3 0.00157 0.00277 0.00340
Br4 0.00093 0.00469 0.00062
Br5 -0.00002 -0.00007 0.00058
Br6 0.00575 -0.00381 -0.00983

O6 moved by -0.00192 -0.00359 -0.01444; energy -81084.718167
N1 0.00098 0.00051 0.00004
N2 -0.00020 -0.00051 0.00167
N3 0.00012 0.00057 -0.00135
N4 -0.00094 -0.00044 0.00000
N5 0.00036 -0.00107 -0.00076
N6 0.00015 -0.00007 0.00082
N7 -0.00008 -0.00004 -0.00107
N8 -0.00046 0.00126 0.00075
O1 0.00091 -0.00365 0.00101
O2 0.00096 -0.00095 0.00188
O3 0.00092 0.00141 -0.00159
O4 0.00197 0.00128 -0.00167
O5 0.00067 0.00079 -0.00005
O6 -0.14714 0.08378 0.12389
K1 -0.00007 0.00119 -0.00117
K2 -0.00184 -0.00009 -0.00426
Se1 0.00170 -0.00284 0.00207
Se2 0.00009 -0.00007 -0.00007
Se3 -0.00499 0.00591 0.00105
Se4 -0.00089 -0.00198 0.00465
Se5 0.00144 0.01025 -0.00260
Se6 0.00190 -0.00116 -0.00081
Se7 0.00007 -0.00093 -0.00003
Se8 -0.00285 -0.00104 -0.00009
Se9 0.00110 0.00115 0.00211
Se10 0.15609 -0.09063 -0.12948
Br1 0.00000 0.00008 -0.00006
Br2 -0.00119 -0.00027 -0.00059
Br3 -0.00114 -0.00306 -0.00349
Br4 -0.00130 -0.00436 -0.00017
Br5 -0.00021 0.00068 -0.00072
Br6 -0.00614 0.00423 0.01016

K1 moved by 0.01500 0.00002 -0.00008; energy -81084.718897
N1 0.00088 0.00046 0.00009
N2 0.00068 -0.00036 0.00187
N3 -0.00052 0.00056 -0.00171
N4 -0.00093 -0.00037 0.00004
N5 0.00031 -0.00121 -0.00069
N6 0.00010 -0.00006 0.00091
N7 -0.00006 -0.00005 -0.00115
N8 -0.00042 0.00135 0.00072
O1 0.00400 0.00536 0.00292
O2 0.00096 -0.00404 0.00394
O3 -0.00073 -0.00083 0.00026
O4 -0.00184 -0.00094 0.00100
O5 0.00093 0.00479 0.00047
O6 0.00065 -0.00050 0.00045
K1 -0.02358 -0.00619 -0.00691
K2 -0.00038 -0.00084 -0.00008
Se1 0.00002 0.00099 0.00116
Se2 0.00692 0.00398 -0.00443
Se3 -0.00013 -0.00035 0.00047
Se4 0.00013 -0.00004 -0.00019
Se5 0.00909 -0.00023 0.00293
Se6 -0.00076 0.00013 -0.00055
Se7 0.00694 0.00261 0.00314
Se8 0.00059 0.00026 -0.00008
Se9 -0.00050 -0.00036 0.00006
Se10 -0.00109 0.00071 -0.00080
Br1 -0.00123 0.00178 -0.00198
Br2 -0.00017 0.00010 0.00006
Br3 0.00005 -0.00427 0.00059
Br4 0.00059 -0.00271 -0.00254
Br5 -0.00012 0.00031 -0.00008
Br6 -0.00038 -0.00004 0.00014

K1 moved by -0.01500 -0.00002 0.00008; energy -81084.718900
N1 0.00090 0.00041 0.00001
N2 -0.00113 -0.00051 0.00169
N3 0.00080 0.00045 -0.00125
N4 -0.00093 -0.00038 0.00003
N5 0.00038 -0.00110 -0.00074
N6 0.00016 -0.00013 0.00089
N7 -0.00006 0.00001 -0.00115
N8 -0.00046 0.00126 0.00069
O1 -0.00465 -0.00566 -0.00136
O2 -0.00128 0.00376 -0.00278
O3 0.00040 0.00253 -0.00050
O4 0.00077 0.00013 -0.00012
O5 0.00001 -0.00480 -0.00117
O6 0.00012 -0.00021 0.00043
K1 0.02321 0.00662 0.00631
K2 0.00059 0.00115 0.00020
Se1 0.00014 -0.00096 -0.00123
Se2 -0.00643 -0.00494 0.00304
Se3 0.00022 -0.00009 0.00057
Se4 0.00000 0.00024 -0.00042
Se5 -0.00755 -0.00113 -0.00370
Se6 0.00003 0.00038 0.00060
Se7 -0.00619 -0.00260 -0.00367
Se8 0.00046 0.00005 -0.00012
Se9 -0.00027 -0.00038 0.00029
Se10 0.00029 -0.00064 -0.00085
Br1 0.00145 -0.00127 0.00164
Br2 -0.00024 -0.00010 0.00011
Br3 0.00042 0.00422 -0.00061
Br4 -0.00113 0.00301 0.00313
Br5 -0.00011 0.00030 -0.00006
Br6 0.00013 0.00036 0.00013

K1 moved by 0.00468 0.01425 -0.00007; energy -81084.718689
N1 0.00097 0.00044 0.00005
N2 0.00020 0.00109 0.00089
N3 -0.00013 -0.00036 -0.00176
N4 -0.00100 -0.00034 0.00003
N5 0.00030 -0.00143 -0.00058
N6 0.00011 -0.00034 0.00087
N7 -0.00006 0.00019 -0.00116
N8 -0.00041 0.00151 0.00064
O1 0.00643 0.00903 0.00239
O2 -0.00116 0.00384 -0.00206
O3 0.00025 -0.00541 0.00019
O4 -0.00314 -0.00323 0.00302
O5 0.00329 0.01334 0.00320
O6 0.00113 -0.00210 -0.00016
K1 -0.01343 -0.04978 -0.00113
K2 -0.00095 0.00565 0.00018
Se1 0.00128 0.00078 0.00262
Se2 0.00444 0.00684 -0.00650
Se3 -0.00105 -0.00041 0.00049
Se4 0.00026 0.00010 0.00021
Se5 -0.00187 0.00053 -0.00372
Se6 -0.00024 0.00024 0.00100
Se7 0.01068 0.00646 0.00356
Se8 0.00035 -0.00002 -0.00014
Se9 -0.00036 -0.00024 -0.00046
Se10 0.00000 0.00553 0.00121
Br1 -0.00177 0.00307 -0.00131
Br2 -0.00006 0.00030 -0.00024
Br3 -0.00346 0.00490 -0.00153
Br4 0.00062 0.00088 0.00023
Br5 -0.00008 0.00006 0.00035
Br6 -0.00113 -0.00117 -0.00037

K1 moved by -0.00468 -0.01425 0.00007; energy -81084.718681
N1 0.00081 0.00042 0.00005
N2 -0.00065 -0.00197 0.00265
N3 0.00041 0.00136 -0.00121
N4 -0.00086 -0.00041 0.00004
N5 0.00039 -0.00089 -0.00085
N6 0.00015 0.00015 0.00093
N7 -0.00005 -0.00024 -0.00113
N8 -0.00047 0.00110 0.00077
O1 -0.00660 -0.00887 -0.00087
O2 0.00085 -0.00396 0.00313
O3 -0.00059 0.00711 -0.00044
O4 0.00210 0.00241 -0.00213
O5 -0.00288 -0.01436 -0.00441
O6 -0.00036 0.00137 0.00103
K1 0.01318 0.05055 0.00136
K2 0.00121 -0.00540 -0.00006
Se1 -0.00109 -0.00072 -0.00262
Se2 -0.00385 -0.00777 0.00510
Se3 0.00114 -0.00002 0.00054
Se4 -0.00013 0.00010 -0.00082
Se5 0.00340 -0.00177 0.00291
Se6 -0.00049 0.00026 -0.00094
Se7 -0.01015 -0.00648 -0.00421
Se8 0.00070 0.00033 -0.00006
Se9 -0.00042 -0.00049 0.00079
Se10 -0.00083 -0.00543 -0.00284
Br1 0.00191 -0.00259 0.00105
Br2 -0.00036 -0.00030 0.00041
Br3 0.00383 -0.00492 0.00149
Br4 -0.00102 -0.00063 0.00022
Br5 -0.00014 0.00054 -0.00049
Br6 0.00090 0.00150 0.00064

K1 moved by 0.00192 0.00359 0.01444; energy -81084.718868
N1 0.00101 0.00055 0.00017
N2 -0.00033 -0.00162 0.00822
N3 0.00029 0.00078 -0.00244
N4 -0.00097 -0.00049 -0.00017
N5 0.00042 -0.00150 -0.00076
N6 0.00012 -0.00025 0.00069
N7 -0.00012 0.00014 -0.00090
N8 -0.00050 0.00156 0.00073
O1 0.00068 0.00226 0.00351
O2 0.00307 -0.00333 0.00610
O3 -0.00036 -0.00144 0.00049
O4 -0.00429 -0.00287 0.00631
O5 0.00337 0.00897 0.00432
O6 0.00125 -0.00060 0.00112
K1 -0.01098 -0.01159 -0.02396
K2 -0.00035 0.00167 -0.00210
Se1 0.00205 0.00198 0.00266
Se2 0.00122 -0.00004 -0.00255
Se3 -0.00117 -0.00056 0.00142
Se4 0.00007 -0.00040 0.00023
Se5 0.00358 -0.00549 -0.00056
Se6 -0.00025 0.00039 -0.00072
Se7 0.00741 0.00834 -0.00159
Se8 0.00046 0.00046 0.00008
Se9 -0.00055 -0.00123 0.00166
Se10 -0.00171 0.00305 -0.00458
Br1 -0.00098 -0.00139 0.00099
Br2 0.00007 0.00046 -0.00049
Br3 0.00059 -0.00035 0.00068
Br4 -0.00258 0.00194 0.00214
Br5 -0.00012 0.00080 -0.00136
Br6 -0.00039 -0.00020 0.00072

K1 moved by -0.00192 -0.00359 -0.01444; energy -81084.718870
N1 0.00076 0.00031 -0.00007
N2 -0.00012 0.00084 -0.00507
N3 -0.00001 0.00024 -0.00053
N4 -0.00089 -0.00025 0.00025
N5 0.00027 -0.00081 -0.00067
N6 0.00014 0.00006 0.00111
N7 0.00001 -0.00018 -0.00140
N8 -0.00038 0.00105 0.00068
O1 -0.00155 -0.00291 -0.00198
O2 -0.00337 0.00308 -0.00504
O3 0.00003 0.00316 -0.00073
O4 0.00323 0.00206 -0.00542
O5 -0.00264 -0.00932 -0.00506
O6 -0.00047 -0.00013 -0.00024
K1 0.01099 0.01274 0.02384
K2 0.00058 -0.00137 0.00222
Se1 -0.00183 -0.00185 -0.00260
Se2 -0.00077 -0.00102 0.00122
Se3 0.00126 0.00013 -0.00038
Se4 0.00006 0.00060 -0.00083
Se5 -0.00202 0.00419 -0.00027
Se6 -0.00048 0.00011 0.00077
Se7 -0.00677 -0.00835 0.00106
Se8 0.00059 -0.00015 -0.00028
Se9 -0.00024 0.00050 -0.00132
Se10 0.00089 -0.00294 0.00289
Br1 0.00115 0.00189 -0.00129
Br2 -0.00049 -0.00046 0.00067
Br3 -0.00003 0.00012 -0.00065
Br4 0.00210 -0.00167 -0.00164
Br5 -0.00011 -0.00020 0.00122
Br6 0.00014 0.00052 -0.00044

K2 moved by 0.01500 0.00002 -0.00008; energy -81084.718588
N1 0.00090 0.00043 0.00011
N2 -0.00023 -0.00042 0.00175
N3 0.00014 0.00051 -0.00148
N4 -0.00094 -0.00040 0.00005
N5 0.00039 -0.00108 -0.00074
N6 0.00129 -0.00010 -0.00011
N7 -0.00066 -0.00004 -0.00065
N8 -0.00046 0.00122 0.00070
O1 -0.00117 -0.00191 0.00213
O2 -0.00057 0.00056 0.00020
O3 0.00817 0.00339 0.00350
O4 0.01700 0.00256 0.00070
O5 0.00375 -0.00970 0.00101
O6 -0.00177 0.00091 0.00240
K1 -0.00053 -0.00072 -0.00036
K2 -0.06502 -0.00144 -0.00804
Se1 -0.00025 0.00020 -0.00029
Se2 -0.00180 0.00732 -0.00029
Se3 0.00022 -0.00014 0.00045
Se4 -0.00026 0.00004 -0.00026
Se5 0.00556 0.00320 0.00540
Se6 -0.00021 0.00023 -0.00037
Se7 0.02194 0.00259 -0.00003
Se8 0.00056 0.00018 -0.00013
Se9 -0.00040 -0.00057 0.00022
Se10 0.01096 -0.00298 0.00032
Br1 -0.00072 -0.00028 0.00037
Br2 -0.00024 -0.00002 0.00011
Br3 0.00339 -0.00328 0.00010
Br4 -0.00042 -0.00033 0.00016
Br5 -0.00010 0.00044 -0.00020
Br6 0.00148 -0.00038 -0.00671

K2 moved by -0.01500 -0.00002 0.00008; energy -81084.718589
N1 0.00088 0.00043 -0.00002
N2 -0.00021 -0.00045 0.00177
N3 0.00014 0.00049 -0.00147
N4 -0.00092 -0.00034 0.00003
N5 0.00031 -0.00123 -0.00069
N6 -0.00102 -0.00010 0.00193
N7 0.00054 -0.00001 -0.00166
N8 -0.00042 0.00139 0.00071
O1 0.00028 0.00125 -0.00055
O2 0.00014 -0.00060 0.00077
O3 -0.00895 -0.00212 -0.00407
O4 -0.01640 -0.00303 0.00000
O5 -0.00328 0.01041 -0.00195
O6 0.00264 -0.00167 -0.00143
K1 0.00044 0.00122 -0.00004
K2 0.06445 0.00128 0.00865
Se1 0.00044 -0.00017 0.00023
Se2 0.00230 -0.00835 -0.00112
Se3 -0.00013 -0.00030 0.00058
Se4 0.00038 0.00016 -0.00035
Se5 -0.00408 -0.00441 -0.00615
Se6 -0.00052 0.00027 0.00042
Se7 -0.02122 -0.00236 -0.00064
Se8 0.00049 0.00013 -0.00007
Se9 -0.00038 -0.00016 0.00012
Se10 -0.01173 0.00297 -0.00186
Br1 0.00085 0.00075 -0.00064
Br2 -0.00017 0.00002 0.00007
Br3 -0.00288 0.00307 -0.00008
Br4 0.00003 0.00059 0.00029
Br5 -0.00012 0.00017 0.00006
Br6 -0.00184 0.00068 0.00720

K2 moved by 0.00468 0.01425 -0.00007; energy -81084.718752
N1 0.00083 0.00042 0.00008
N2 -0.00017 -0.00070 0.00163
N3 0.00009 0.00068 -0.00133
N4 -0.00088 -0.00039 0.00007
N5 0.00031 -0.00089 -0.00080
N6 0.00055 0.00096 0.00045
N7 -0.00026 -0.00080 -0.00102
N8 -0.00038 0.00106 0.00073
O1 -0.00214 -0.00308 0.00306
O2 -0.00377 0.00571 0.00119
O3 0.00761 0.00575 0.00371
O4 0.01053 0.00349 -0.00191
O5 -0.00529 0.00635 -0.00262
O6 0.00057 0.00158 0.00080
K1 -0.00116 0.00581 -0.00007
K2 -0.02124 -0.03826 -0.00701
Se1 0.00021 0.00027 -0.00023
Se2 0.00387 0.01043 0.00120
Se3 0.00005 -0.00023 0.00057
Se4 0.00018 0.00031 -0.00101
Se5 0.01052 0.00059 0.00810
Se6 -0.00049 0.00029 -0.00138
Se7 0.00339 -0.00276 -0.00163
Se8 0.00062 0.00029 0.00000
Se9 -0.00034 -0.00060 0.00070
Se10 -0.00063 -0.00114 -0.00306
Br1 -0.00049 -0.00155 0.00075
Br2 -0.00039 -0.00031 0.00051
Br3 -0.00194 0.00677 0.00143
Br4 -0.00108 -0.00099 -0.00027
Br5 -0.00014 0.00064 -0.00049
Br6 0.00146 0.00029 -0.00210

K2 moved by -0.00468 -0.01425 0.00007; energy -81084.718745
N1 0.00095 0.00044 0.00002
N2 -0.00027 -0.00017 0.00190
N3 0.00019 0.00032 -0.00163
N4 -0.00098 -0.00035 0.00001
N5 0.00038 -0.00143 -0.00063
N6 -0.00029 -0.00116 0.00138
N7 0.00015 0.00076 -0.00129
N8 -0.00049 0.00155 0.00068
O1 0.00125 0.00242 -0.00146
O2 0.00342 -0.00540 0.00007
O3 -0.00848 -0.00444 -0.00429
O4 -0.01126 -0.00435 0.00275
O5 0.00607 -0.00613 0.00192
O6 0.00022 -0.00231 0.00007
K1 0.00104 -0.00526 -0.00033
K2 0.02161 0.03901 0.00732
Se1 -0.00003 -0.00025 0.00018
Se2 -0.00349 -0.01160 -0.00270
Se3 0.00003 -0.00021 0.00046
Se4 -0.00006 -0.00011 0.00040
Se5 -0.00893 -0.00186 -0.00883
Se6 -0.00025 0.00021 0.00142
Se7 -0.00261 0.00278 0.00116
Se8 0.00043 0.00001 -0.00020
Se9 -0.00044 -0.00013 -0.00035
Se10 -0.00023 0.00129 0.00142
Br1 0.00057 0.00208 -0.00102
Br2 -0.00002 0.00031 -0.00033
Br3 0.00262 -0.00734 -0.00149
Br4 0.00070 0.00125 0.00072
Br5 -0.00008 -0.00003 0.00036
Br6 -0.00171 0.00005 0.00237

K2 moved by 0.00192 0.00359 0.01444; energy -81084.718791
N1 0.00108 0.00045 0.00006
N2 -0.00022 -0.00037 0.00165
N3 0.00013 0.00046 -0.00128
N4 -0.00100 -0.00033 -0.00003
N5 0.00026 -0.00121 -0.00071
N6 0.00031 0.00009 0.00703
N7 -0.00081 -0.00015 -0.00201
N8 -0.00035 0.00127 0.00061
O1 -0.00226 -0.00206 0.00487
O2 -0.00319 0.00413 0.00333
O3 0.00675 0.00251 0.00507
O4 -0.00047 -0.00074 0.00452
O5 0.00206 -0.00284 0.00240
O6 0.00024 0.00069 0.00485
K1 -0.00049 0.00174 -0.00237
K2 -0.01648 -0.01434 -0.03357
Se1 -0.00004 0.00103 -0.00061
Se2 0.00187 0.00903 -0.00243
Se3 0.00008 -0.00018 0.00125
Se4 -0.00050 -0.00093 0.00072
Se5 0.01130 0.00422 0.00574
Se6 -0.00058 0.00038 -0.00079
Se7 0.00568 -0.00088 -0.00130
Se8 0.00040 0.00036 0.00012
Se9 -0.00031 -0.00106 0.00124
Se10 0.00171 -0.00567 -0.00769
Br1 0.00023 0.00061 0.00035
Br2 0.00012 0.00049 -0.00047
Br3 0.00084 0.00290 0.00189
Br4 -0.00137 -0.00136 -0.00022
Br5 -0.00005 0.00088 -0.00132
Br6 -0.00491 0.00087 0.00912

K2 moved by -0.00192 -0.00359 -0.01444; energy -81084.718789
N1 0.00070 0.00042 0.00004
N2 -0.00023 -0.00050 0.00187
N3 0.00015 0.00055 -0.00168
N4 -0.00086 -0.00042 0.00011
N5 0.00043 -0.00110 -0.00073
N6 0.00001 -0.00027 -0.00562
N7 0.00071 0.00011 -0.00032
N8 -0.00052 0.00134 0.00080
O1 0.00137 0.00141 -0.00328
O2 0.00284 -0.00383 -0.00210
O3 -0.00747 -0.00114 -0.00546
O4 -0.00071 -0.00011 -0.00364
O5 -0.00109 0.00304 -0.00299
O6 0.00070 -0.00150 -0.00378
K1 0.00040 -0.00125 0.00195
K2 0.01706 0.01468 0.03340
Se1 0.00023 -0.00100 0.00055
Se2 -0.00143 -0.01012 0.00105
Se3 0.00000 -0.00026 -0.00021
Se4 0.00062 0.00113 -0.00132
Se5 -0.00963 -0.00537 -0.00649
Se6 -0.00016 0.00012 0.00084
Se7 -0.00503 0.00096 0.00087
Se8 0.00065 -0.00005 -0.00031
Se9 -0.00046 0.00033 -0.00091
Se10 -0.00253 0.00576 0.00598
Br1 -0.00012 -0.00010 -0.00064
Br2 -0.00054 -0.00049 0.00064
Br3 -0.00030 -0.00311 -0.00185
Br4 0.00098 0.00162 0.00067
Br5 -0.00018 -0.00028 0.00118
Br6 0.00443 -0.00058 -0.00860

Se1 moved by 0.01500 0.00002 -0.00008; energy -81084.718624
N1 0.00099 0.00050 0.00006
N2 -0.00028 -0.00043 0.00172
N3 0.00021 0.00053 -0.00149
N4 -0.00096 -0.00047 0.00012
N5 0.00040 -0.00079 -0.00060
N6 0.00011 -0.00010 0.00088
N7 -0.00004 -0.00002 -0.00114
N8 -0.00066 0.00112 0.00113
O1 0.00086 -0.00068 0.00163
O2 0.00096 -0.00042 0.00082
O3 -0.00032 0.00005 0.00038
O4 -0.00080 -0.00019 0.00035
O5 0.00027 -0.00023 -0.00044
O6 0.00618 -0.01549 0.00169
K1 -0.00008 0.00152 0.00151
K2 -0.00023 0.00039 -0.00009
Se1 -0.05998 0.03591 0.02881
Se2 0.00234 0.00084 -0.00292
Se3 0.01775 -0.01333 -0.02845
Se4 0.01931 -0.01005 -0.00713
Se5 0.00062 -0.00026 -0.00014
Se6 -0.00025 -0.00021 -0.00005
Se7 0.00045 0.00048 -0.00041
Se8 0.00116 0.00083 0.00036
Se9 -0.00085 -0.00056 0.00000
Se10 0.01258 -0.00685 0.00598
Br1 0.00004 0.00027 -0.00008
Br2 -0.00021 -0.00179 0.00072
Br3 -0.00040 -0.00023 0.00054
Br4 0.00057 0.00071 0.00003
Br5 0.00015 0.00058 -0.00043
Br6 0.00010 0.00835 -0.00335

Se1 moved by -0.01500 -0.00002 0.00008; energy -81084.718623
N1 0.00078 0.00037 0.00003
N2 -0.00017 -0.00044 0.00180
N3 0.00007 0.00047 -0.00146
N4 -0.00090 -0.00028 -0.00004
N5 0.00030 -0.00152 -0.00083
N6 0.00015 -0.00009 0.00092
N7 -0.00007 -0.00003 -0.00116
N8 -0.00022 0.00149 0.00028
O1 -0.00168 0.00005 -0.00015
O2 -0.00140 0.00034 0.00013
O3 -0.00001 0.00166 -0.00059
O4 -0.00027 -0.00063 0.00053
O5 0.00071 0.00041 -0.00016
O6 -0.00546 0.01506 -0.00086
K1 0.00004 -0.00101 -0.00189
K2 0.00046 -0.00009 0.00021
Se1 0.05985 -0.03626 -0.02977
Se2 -0.00188 -0.00190 0.00149
Se3 -0.01747 0.01314 0.03010
Se4 -0.01929 0.01044 0.00677
Se5 0.00086 -0.00110 -0.00069
Se6 -0.00050 0.00073 0.00011
Se7 0.00022 -0.00040 -0.00013
Se8 -0.00010 -0.00057 -0.00056
Se9 0.00010 -0.00018 0.00034
Se10 -0.01320 0.00662 -0.00748
Br1 0.00008 0.00022 -0.00019
Br2 -0.00022 0.00181 -0.00053
Br3 0.00096 0.00005 -0.00051
Br4 -0.00095 -0.00041 0.00042
Br5 -0.00039 0.00002 0.00031
Br6 -0.00039 -0.00801 0.00361

Se1 moved by 0.00468 0.01425 -0.00007; energy -81084.718249
N1 0.00087 0.00051 0.00003
N2 -0.00023 -0.00034 0.00182
N3 0.00015 0.00041 -0.00149
N4 -0.00088 -0.00030 -0.00022
N5 0.00052 -0.00136 -0.00089
N6 0.00010 -0.00017 0.00095
N7 0.00002 0.00005 -0.00116
N8 -0.00067 0.00114 0.00060
O1 -0.00100 -0.00050 0.00518
O2 0.00199 0.00031 0.00088
O3 0.00057 -0.00002 -0.00091
O4 0.00016 -0.00090 -0.00031
O5 0.00031 0.00017 -0.00076
O6 -0.01134 0.00816 0.00218
K1 0.00086 0.00109 0.00195
K2 0.00018 0.00043 0.00094
Se1 0.01622 -0.12156 -0.01290
Se2 0.00119 0.00151 -0.00196
Se3 -0.00041 0.03704 0.04659
Se4 -0.01201 -0.00034 -0.00661
Se5 -0.00082 -0.00483 -0.00090
Se6 -0.00056 0.00085 -0.00002
Se7 0.00002 -0.00042 0.00118
Se8 -0.00047 -0.00025 -0.00114
Se9 0.00087 -0.00012 0.00044
Se10 -0.00271 0.05800 -0.02956
Br1 -0.00006 0.00057 -0.00031
Br2 0.00176 -0.00070 -0.00172
Br3 -0.00130 -0.00077 -0.00047
Br4 -0.00033 0.00410 0.00048
Br5 -0.00037 0.00015 0.00055
Br6 0.00736 0.01806 -0.00239

Se1 moved by -0.00468 -0.01425 0.00007; energy -81084.718260
N1 0.00091 0.00036 0.00007
N2 -0.00021 -0.00053 0.00170
N3 0.00012 0.00060 -0.00146
N4 -0.00098 -0.00045 0.00029
N5 0.00018 -0.00094 -0.00055
N6 0.00016 -0.00002 0.00085
N7 -0.00013 -0.00009 -0.00114
N8 -0.00022 0.00147 0.00083
O1 0.00020 -0.00010 -0.00371
O2 -0.00248 -0.00038 0.00006
O3 -0.00091 0.00176 0.00070
O4 -0.00124 0.00007 0.00121
O5 0.00066 0.00001 0.00015
O6 0.01177 -0.00863 -0.00138
K1 -0.00096 -0.00059 -0.00240
K2 0.00004 -0.00013 -0.00081
Se1 -0.01491 0.11866 0.01448
Se2 -0.00073 -0.00261 0.00055
Se3 -0.00003 -0.03768 -0.04499
Se4 0.01228 0.00058 0.00597
Se5 0.00237 0.00361 0.00006
Se6 -0.00017 -0.00039 0.00010
Se7 0.00067 0.00049 -0.00171
Se8 0.00152 0.00057 0.00093
Se9 -0.00168 -0.00060 -0.00010
Se10 0.00118 -0.05568 0.02610
Br1 0.00018 -0.00008 0.00003
Br2 -0.00216 0.00071 0.00184
Br3 0.00184 0.00059 0.00050
Br4 -0.00004 -0.00394 -0.00003
Br5 0.00015 0.00045 -0.00069
Br6 -0.00736 -0.01713 0.00256

Se1 moved by 0.00192 0.00359 0.01444; energy -81084.717987
N1 0.00070 0.00036 -0.00002
N2 -0.00027 -0.00054 0.00176
N3 0.00021 0.00063 -0.00150
N4 -0.00075 -0.00025 0.00000
N5 0.00050 -0.00106 -0.00072
N6 0.00016 -0.00007 0.00089
N7 -0.00009 -0.00005 -0.00114
N8 -0.00096 0.00122 0.00050
O1 0.00231 0.00300 0.00115
O2 0.00054 -0.00048 0.00075
O3 -0.00041 0.00305 0.00051
O4 -0.00111 -0.00140 0.00172
O5 0.00032 -0.00001 -0.00018
O6 0.00107 -0.00181 -0.00070
K1 0.00132 0.00276 0.00227
K2 -0.00013 0.00010 -0.00024
Se1 0.03026 -0.05402 -0.14216
Se2 -0.00398 -0.00505 0.00311
Se3 -0.01542 0.06356 0.11756
Se4 -0.02619 -0.00153 -0.00836
Se5 0.00021 -0.00007 -0.00074
Se6 -0.00023 0.00065 0.00004
Se7 0.00121 0.00044 -0.00160
Se8 0.00152 -0.00182 0.00186
Se9 -0.00087 -0.00080 0.00019
Se10 0.00901 -0.00949 0.02456
Br1 0.00027 -0.00019 0.00000
Br2 0.00184 -0.00023 0.00376
Br3 0.00321 0.00008 0.00198
Br4 -0.00107 0.00109 0.00058
Br5 -0.00003 0.00068 -0.00042
Br6 -0.00316 0.00124 -0.00537

Se1 moved by -0.00192 -0.00359 -0.01444; energy -81084.718017
N1 0.00107 0.00051 0.00011
N2 -0.00018 -0.00033 0.00177
N3 0.00007 0.00037 -0.00145
N4 -0.00111 -0.00049 0.00007
N5 0.00019 -0.00124 -0.00071
N6 0.00010 -0.00012 0.00091
N7 -0.00002 0.00000 -0.00116
N8 0.00007 0.00139 0.00094
O1 -0.00325 -0.00381 0.00029
O2 -0.00100 0.00045 0.00021
O3 0.00010 -0.00143 -0.00076
O4 0.00006 0.00071 -0.00096
O5 0.00068 0.00020 -0.00042
O6 -0.00049 0.00098 0.00192
K1 -0.00145 -0.00237 -0.00282
K2 0.00037 0.00019 0.00037
Se1 -0.02686 0.05016 0.13648
Se2 0.00458 0.00418 -0.00466
Se3 0.01237 -0.06026 -0.11037
Se4 0.02611 0.00163 0.00783
Se5 0.00132 -0.00130 -0.00010
Se6 -0.00051 -0.00015 0.00001
Se7 -0.00059 -0.00041 0.00114
Se8 -0.00046 0.00204 -0.00204
Se9 0.00011 0.00008 0.00016
Se10 -0.00952 0.01012 -0.02684
Br1 -0.00016 0.00072 -0.00029
Br2 -0.00224 0.00024 -0.00346
Br3 -0.00277 -0.00026 -0.00200
Br4 0.00070 -0.00077 -0.00012
Br5 -0.00020 -0.00007 0.00028
Br6 0.00294 -0.00096 0.00569

Se2 moved by 0.01500 0.00002 -0.00008; energy -81084.717398
N1 0.00090 0.00043 0.00005
N2 -0.00043 0.00028 0.00164
N3 0.00110 0.00074 -0.00047
N4 -0.00094 -0.00044 0.00005
N5 0.00146 -0.00067 -0.00166
N6 0.00051 -0.00039 0.00101
N7 -0.00024 0.00026 -0.00128
N8 -0.00085 0.00081 0.00022
O1 0.12118 0.06538 -0.18081
O2 0.00016 -0.00064 0.00073
O3 0.04839 -0.07390 -0.01574
O4 -0.00150 -0.00065 0.00056
O5 0.00016 0.00079 0.00004
O6 -0.00409 -0.00027 0.00119
K1 0.00667 0.00241 -0.00058
K2 -0.00196 0.00475 0.00095
Se1 0.00223 0.00032 -0.00488
Se2 -0.22366 -0.00146 0.18755
Se3 -0.00058 -0.00016 0.00097
Se4 -0.00009 0.00055 -0.00031
Se5 -0.00013 -0.00074 -0.00115
Se6 -0.00026 0.00047 -0.00010
Se7 0.00331 -0.00301 -0.00151
Se8 0.00048 0.00015 0.00000
Se9 -0.00049 -0.00056 0.00001
Se10 0.01296 -0.00322 -0.00390
Br1 0.00042 0.00129 0.00022
Br2 -0.00039 -0.00021 0.00026
Br3 0.03499 0.00678 0.01634
Br4 0.00048 0.00034 0.00104
Br5 0.00007 0.00047 -0.00007
Br6 0.00018 0.00008 -0.00035

Se2 moved by -0.01500 -0.00002 0.00008; energy -81084.717422
N1 0.00088 0.00044 0.00005
N2 -0.00005 -0.00117 0.00186
N3 -0.00083 0.00024 -0.00250
N4 -0.00092 -0.00031 0.00003
N5 -0.00075 -0.00161 0.00019
N6 -0.00024 0.00019 0.00080
N7 0.00012 -0.00029 -0.00103
N8 -0.00003 0.00177 0.00119
O1 -0.12166 -0.06950 0.19037
O2 -0.00063 0.00060 0.00022
O3 -0.04616 0.07290 0.01581
O4 0.00042 -0.00021 0.00033
O5 0.00080 -0.00056 -0.00064
O6 0.00476 -0.00044 -0.00031
K1 -0.00672 -0.00200 0.00021
K2 0.00213 -0.00437 -0.00080
Se1 -0.00197 -0.00031 0.00477
Se2 0.21790 0.00636 -0.19828
Se3 0.00063 -0.00028 0.00007
Se4 0.00021 -0.00034 -0.00029
Se5 0.00167 -0.00056 0.00033
Se6 -0.00047 0.00004 0.00013
Se7 -0.00254 0.00305 0.00092
Se8 0.00057 0.00016 -0.00020
Se9 -0.00029 -0.00017 0.00033
Se10 -0.01357 0.00326 0.00226
Br1 -0.00027 -0.00075 -0.00047
Br2 -0.00003 0.00021 -0.00008
Br3 -0.03139 -0.00672 -0.01524
Br4 -0.00085 -0.00006 -0.00058
Br5 -0.00029 0.00014 -0.00006
Br6 -0.00042 0.00026 0.00064

Se2 moved by 0.00468 0.01425 -0.00007; energy -81084.714101
N1 0.00068 0.00040 0.00007
N2 -0.00040 -0.00046 0.00158
N3 0.00099 0.00098 -0.00046
N4 -0.00080 -0.00035 -0.00004
N5 0.00122 -0.00069 -0.00213
N6 -0.00073 -0.00095 0.00087
N7 0.00063 0.00068 -0.00141
N8 -0.00095 0.00126 0.00139
O1 0.10512 0.12815 -0.18356
O2 -0.00071 -0.00171 0.00016
O3 -0.07109 0.51958 0.03261
O4 -0.00130 -0.00410 0.00087
O5 0.00340 -0.00305 0.00022
O6 -0.00311 0.00198 -0.00004
K1 0.00625 0.00687 -0.00183
K2 0.00701 0.01025 0.00675
Se1 0.00205 0.00173 -0.00674
Se2 -0.06432 -0.68172 0.14207
Se3 0.00010 -0.00010 0.00111
Se4 -0.00032 0.00019 -0.00048
Se5 0.00163 0.00173 -0.00008
Se6 -0.00046 -0.00008 0.00020
Se7 -0.00997 0.02082 -0.00603
Se8 0.00058 0.00038 -0.00026
Se9 -0.00045 0.00101 -0.00082
Se10 0.00088 -0.01094 0.00257
Br1 0.00500 -0.00659 0.00117
Br2 -0.00048 -0.00021 0.00037
Br3 0.01752 0.01567 0.00936
Br4 -0.00052 -0.00135 0.00086
Br5 -0.00024 -0.00088 0.00126
Br6 0.00281 0.00146 0.00040

Se2 moved by -0.00468 -0.01425 0.00007; energy -81084.714282
N1 0.00109 0.00047 0.00003
N2 -0.00006 -0.00042 0.00195
N3 -0.00072 0.00003 -0.00252
N4 -0.00105 -0.00039 0.00012
N5 -0.00054 -0.00159 0.00070
N6 0.00097 0.00073 0.00096
N7 -0.00073 -0.00072 -0.00091
N8 0.00007 0.00132 0.00003
O1 -0.11035 -0.12977 0.19514
O2 0.00021 0.00166 0.00074
O3 0.06055 -0.47666 -0.03168
O4 0.00023 0.00332 -0.00004
O5 -0.00236 0.00322 -0.00081
O6 0.00373 -0.00261 0.00093
K1 -0.00639 -0.00634 0.00150
K2 -0.00663 -0.00976 -0.00646
Se1 -0.00181 -0.00170 0.00655
Se2 0.07886 0.64044 -0.15483
Se3 -0.00002 -0.00033 -0.00004
Se4 0.00044 0.00003 -0.00015
Se5 -0.00004 -0.00303 -0.00068
Se6 -0.00027 0.00057 -0.00017
Se7 0.01064 -0.02096 0.00547
Se8 0.00048 -0.00006 0.00006
Se9 -0.00033 -0.00173 0.00115
Se10 -0.00158 0.01070 -0.00438
Br1 -0.00493 0.00714 -0.00141
Br2 0.00005 0.00019 -0.00018
Br3 -0.01663 -0.01574 -0.00912
Br4 0.00011 0.00160 -0.00042
Br5 0.00001 0.00149 -0.00137
Br6 -0.00297 -0.00109 -0.00010

Se2 moved by 0.00192 0.00359 0.01444; energy -81084.715956
N1 0.00093 0.00057 0.00006
N2 0.00062 0.00124 0.00108
N3 0.00036 0.00000 0.00035
N4 -0.00097 -0.00046 -0.00003
N5 -0.00030 -0.00095 0.00088
N6 -0.00005 -0.00027 0.00042
N7 0.00000 0.00002 -0.00058
N8 -0.00087 0.00134 0.00147
O1 -0.15876 -0.09235 0.33070
O2 -0.00107 0.00073 -0.00008
O3 -0.02860 0.14728 0.06265
O4 -0.00244 -0.00129 0.00309
O5 0.00216 0.00193 0.00093
O6 0.00138 -0.00002 -0.00050
K1 -0.00174 -0.00268 -0.00089
K2 0.00214 0.00475 -0.00051
Se1 -0.00143 -0.00014 0.00236
Se2 0.16037 -0.07419 -0.43530
Se3 0.00032 0.00018 0.00157
Se4 -0.00012 -0.00067 0.00018
Se5 0.00085 -0.00251 0.00005
Se6 -0.00020 0.00037 -0.00058
Se7 -0.00191 0.00271 -0.00120
Se8 0.00052 0.00026 0.00003
Se9 -0.00061 -0.00139 0.00171
Se10 -0.00898 0.00395 0.00378
Br1 0.00219 -0.00196 0.00072
Br2 -0.00005 0.00036 -0.00055
Br3 0.03527 0.01027 0.02945
Br4 0.00039 0.00152 0.00016
Br5 0.00010 0.00140 -0.00177
Br6 0.00053 -0.00001 0.00039

Se2 moved by -0.00192 -0.00359 -0.01444; energy -81084.716018
N1 0.00085 0.00030 0.00003
N2 -0.00110 -0.00213 0.00246
N3 -0.00009 0.00100 -0.00333
N4 -0.00088 -0.00028 0.00011
N5 0.00103 -0.00133 -0.00240
N6 0.00031 0.00009 0.00138
N7 -0.00011 -0.00007 -0.00172
N8 0.00001 0.00123 -0.00008
O1 0.14627 0.08244 -0.31566
O2 0.00062 -0.00078 0.00105
O3 0.02722 -0.14554 -0.06468
O4 0.00133 0.00052 -0.00216
O5 -0.00118 -0.00169 -0.00152
O6 -0.00067 -0.00068 0.00140
K1 0.00160 0.00319 0.00047
K2 -0.00186 -0.00441 0.00058
Se1 0.00159 0.00009 -0.00244
Se2 -0.14875 0.08218 0.42205
Se3 -0.00022 -0.00059 -0.00051
Se4 0.00025 0.00087 -0.00080
Se5 0.00068 0.00120 -0.00089
Se6 -0.00053 0.00013 0.00063
Se7 0.00272 -0.00289 0.00067
Se8 0.00052 0.00005 -0.00023
Se9 -0.00016 0.00066 -0.00137
Se10 0.00791 -0.00393 -0.00567
Br1 -0.00213 0.00264 -0.00098
Br2 -0.00036 -0.00035 0.00072
Br3 -0.03307 -0.01027 -0.02897
Br4 -0.00078 -0.00124 0.00030
Br5 -0.00033 -0.00080 0.00165
Br6 -0.00067 0.00039 -0.00004

Se3 moved by 0.01500 0.00002 -0.00008; energy -81084.717841
N1 0.00063 0.00064 -0.00010
N2 -0.00019 -0.00032 0.00178
N3 0.00007 0.00033 -0.00158
N4 -0.00094 -0.00048 0.00003
N5 -0.00011 -0.00103 -0.00079
N6 0.00010 -0.00019 0.00083
N7 -0.00002 0.00009 -0.00108
N8 0.00086 0.00041 -0.00037
O1 -0.00157 -0.00086 0.00084
O2 -0.00125 0.00071 -0.00001
O3 0.00007 0.00019 -0.00024
O4 -0.00033 0.00053 -0.00064
O5 0.00092 0.00043 -0.00008
O6 0.00121 -0.00425 0.00651
K1 -0.00022 -0.00083 -0.00116
K2 0.00029 0.00010 0.00009
Se1 0.01788 -0.00657 -0.01623
Se2 -0.00039 -0.00028 -0.00040
Se3 -0.16282 0.01630 0.00290
Se4 0.12399 -0.02576 0.03142
Se5 0.00189 -0.00091 0.00073
Se6 -0.00028 -0.00017 -0.00026
Se7 -0.00038 -0.00047 0.00020
Se8 0.00101 0.00021 -0.00060
Se9 -0.00092 -0.00056 0.00045
Se10 0.00238 0.00908 -0.01398
Br1 -0.00010 0.00058 -0.00024
Br2 0.01770 0.01602 -0.00894
Br3 0.00093 -0.00021 0.00047
Br4 -0.00057 0.00041 0.00062
Br5 -0.00014 0.00045 -0.00021
Br6 0.00030 -0.00359 0.00007

Se3 moved by -0.01500 -0.00002 0.00008; energy -81084.717791
N1 0.00112 0.00023 0.00018
N2 -0.00026 -0.00054 0.00174
N3 0.00021 0.00067 -0.00137
N4 -0.00091 -0.00025 0.00005
N5 0.00082 -0.00128 -0.00064
N6 0.00016 -0.00001 0.00097
N7 -0.00009 -0.00014 -0.00122
N8 -0.00175 0.00223 0.00183
O1 0.00074 0.00023 0.00059
O2 0.00082 -0.00077 0.00098
O3 -0.00040 0.00154 0.00001
O4 -0.00074 -0.00133 0.00152
O5 0.00005 -0.00024 -0.00054
O6 -0.00056 0.00371 -0.00570
K1 0.00014 0.00137 0.00078
K2 -0.00006 0.00019 0.00003
Se1 -0.01746 0.00598 0.01519
Se2 0.00082 -0.00080 -0.00098
Se3 0.17269 -0.01751 0.00080
Se4 -0.13325 0.02776 -0.03388
Se5 -0.00039 -0.00042 -0.00160
Se6 -0.00045 0.00066 0.00031
Se7 0.00105 0.00052 -0.00071
Se8 0.00003 0.00009 0.00042
Se9 0.00015 -0.00015 -0.00013
Se10 -0.00317 -0.00923 0.01244
Br1 0.00022 -0.00008 -0.00004
Br2 -0.01876 -0.01645 0.00936
Br3 -0.00038 0.00003 -0.00043
Br4 0.00021 -0.00013 -0.00017
Br5 -0.00009 0.00015 0.00008
Br6 -0.00052 0.00395 0.00017

Se3 moved by 0.00468 0.01425 -0.00007; energy -81084.718652
N1 0.00085 0.00092 -0.00065
N2 -0.00018 -0.00043 0.00167
N3 0.00001 0.00045 -0.00151
N4 -0.00090 -0.00001 -0.00083
N5 0.00008 -0.00108 -0.00028
N6 0.00014 -0.00005 0.00091
N7 -0.00007 -0.00009 -0.00115
N8 -0.00052 0.00232 0.00116
O1 -0.00127 -0.00127 -0.00008
O2 -0.00054 0.00025 0.00057
O3 -0.00019 0.00052 -0.00024
O4 -0.00034 0.00035 -0.00013
O5 0.00069 0.00030 -0.00019
O6 0.00196 0.00184 -0.00487
K1 -0.00023 -0.00024 -0.00080
K2 0.00025 0.00009 0.00010
Se1 -0.00652 0.03980 0.04690
Se2 0.00011 -0.00034 -0.00027
Se3 -0.03671 -0.04735 -0.03960
Se4 0.03480 0.00499 0.00762
Se5 0.00128 -0.00103 -0.00092
Se6 -0.00076 0.00092 -0.00009
Se7 0.00001 -0.00017 -0.00006
Se8 0.00011 0.00109 0.00046
Se9 -0.00004 0.00041 -0.00021
Se10 -0.00385 -0.00426 -0.00680
Br1 -0.00004 0.00045 -0.00015
Br2 0.01077 0.00277 0.00007
Br3 0.00052 -0.00017 0.00001
Br4 -0.00024 -0.00046 0.00036
Br5 -0.00020 -0.00014 0.00009
Br6 0.00102 -0.00039 -0.00107

Se3 moved by -0.00468 -0.01425 0.00007; energy -81084.718663
N1 0.00092 -0.00005 0.00076
N2 -0.00027 -0.00044 0.00186
N3 0.00027 0.00056 -0.00144
N4 -0.00095 -0.00073 0.00092
N5 0.00062 -0.00120 -0.00114
N6 0.00012 -0.00015 0.00089
N7 -0.00004 0.00005 -0.00115
N8 -0.00039 0.00029 0.00028
O1 0.00038 0.00060 0.00165
O2 0.00008 -0.00030 0.00038
O3 -0.00014 0.00119 0.00001
O4 -0.00072 -0.00118 0.00104
O5 0.00028 -0.00013 -0.00042
O6 -0.00125 -0.00250 0.00561
K1 0.00013 0.00075 0.00039
K2 -0.00002 0.00020 0.00002
Se1 0.00700 -0.03925 -0.04733
Se2 0.00037 -0.00070 -0.00113
Se3 0.03608 0.04595 0.04094
Se4 -0.03429 -0.00453 -0.00814
Se5 0.00027 -0.00026 0.00009
Se6 0.00002 -0.00042 0.00015
Se7 0.00067 0.00025 -0.00047
Se8 0.00095 -0.00080 -0.00067
Se9 -0.00074 -0.00116 0.00055
Se10 0.00301 0.00426 0.00526
Br1 0.00016 0.00003 -0.00012
Br2 -0.01116 -0.00263 0.00009
Br3 0.00000 -0.00001 0.00001
Br4 -0.00016 0.00072 0.00009
Br5 -0.00004 0.00074 -0.00023
Br6 -0.00116 0.00081 0.00129

Se3 moved by 0.00192 0.00359 0.01444; energy -81084.717749
N1 0.00076 -0.00024 0.00084
N2 -0.00012 -0.00036 0.00184
N3 -0.00016 0.00026 -0.00174
N4 -0.00088 -0.00127 0.00143
N5 0.00034 -0.00129 -0.00078
N6 0.00012 -0.00015 0.00095
N7 -0.00001 0.00008 -0.00122
N8 -0.00123 0.00257 0.00241
O1 -0.00204 -0.00188 0.00091
O2 -0.00076 0.00002 -0.00006
O3 -0.00019 0.00104 -0.00071
O4 -0.00057 -0.00221 0.00150
O5 -0.00004 -0.00005 -0.00083
O6 -0.00385 0.00621 -0.00188
K1 -0.00014 0.00007 0.00050
K2 0.00010 0.00022 0.00078
Se1 -0.02700 0.06394 0.11173
Se2 0.00061 0.00000 0.00029
Se3 -0.01835 -0.05122 -0.16763
Se4 0.05507 -0.00560 0.02849
Se5 0.00106 -0.00032 -0.00005
Se6 -0.00037 -0.00003 0.00040
Se7 0.00131 -0.00006 -0.00025
Se8 0.00021 0.00083 -0.00067
Se9 -0.00032 0.00029 -0.00050
Se10 -0.00350 -0.01574 0.02839
Br1 0.00001 0.00022 -0.00024
Br2 -0.00192 0.00483 -0.00416
Br3 -0.00031 -0.00017 -0.00071
Br4 0.00013 -0.00100 0.00042
Br5 -0.00008 -0.00014 0.00076
Br6 0.00212 0.00113 -0.00020

Se3 moved by -0.00192 -0.00359 -0.01444; energy -81084.717701
N1 0.00101 0.00107 -0.00072
N2 -0.00033 -0.00051 0.00169
N3 0.00043 0.00074 -0.00121
N4 -0.00098 0.00050 -0.00131
N5 0.00035 -0.00099 -0.00065
N6 0.00014 -0.00005 0.00084
N7 -0.00011 -0.00012 -0.00108
N8 0.00032 0.00005 -0.00091
O1 0.00117 0.00120 0.00064
O2 0.00029 -0.00006 0.00102
O3 -0.00012 0.00064 0.00048
O4 -0.00050 0.00145 -0.00066
O5 0.00103 0.00024 0.00023
O6 0.00465 -0.00708 0.00292
K1 0.00005 0.00044 -0.00092
K2 0.00013 0.00008 -0.00067
Se1 0.03026 -0.06755 -0.11820
Se2 -0.00014 -0.00101 -0.00169
Se3 0.01585 0.05410 0.17533
Se4 -0.05564 0.00586 -0.02866
Se5 0.00048 -0.00099 -0.00077
Se6 -0.00036 0.00053 -0.00036
Se7 -0.00066 0.00012 -0.00026
Se8 0.00085 -0.00050 0.00048
Se9 -0.00047 -0.00103 0.00085
Se10 0.00290 0.01617 -0.03097
Br1 0.00011 0.00029 -0.00003
Br2 0.00151 -0.00476 0.00429
Br3 0.00084 -0.00002 0.00074
Br4 -0.00052 0.00130 0.00003
Br5 -0.00014 0.00075 -0.00091
Br6 -0.00241 -0.00086 0.00049

Se4 moved by 0.01500 0.00002 -0.00008; energy -81084.717771
N1 0.00035 -0.00037 0.00019
N2 -0.00007 -0.00062 0.00176
N3 0.00001 0.00071 -0.00143
N4 -0.00033 0.00063 -0.00031
N5 -0.00006 -0.00099 -0.00057
N6 0.00031 0.00028 0.00117
N7 -0.00031 -0.00064 -0.00136
N8 0.00043 0.00141 0.00168
O1 -0.00068 0.00025 -0.00026
O2 0.00003 -0.00058 0.00077
O3 -0.00045 0.00108 0.00018
O4 -0.00113 -0.00179 0.00239
O5 0.00020 -0.00021 -0.00011
O6 -0.00259 0.00344 0.00088
K1 0.00002 0.00044 -0.00026
K2 -0.00021 0.00038 -0.00056
Se1 0.01966 -0.01944 -0.02518
Se2 0.00008 -0.00088 -0.00079
Se3 0.13342 -0.00656 0.04325
Se4 -0.17548 0.00823 -0.00007
Se5 0.00092 0.00159 -0.00099
Se6 -0.00012 0.00181 -0.00014
Se7 0.00090 0.00124 -0.00162
Se8 0.00097 0.00040 0.00077
Se9 0.00013 -0.00001 0.00007
Se10 0.00334 -0.00553 0.00437
Br1 0.00046 -0.00040 0.00027
Br2 0.01941 0.01854 -0.02507
Br3 0.00085 0.00018 0.00039
Br4 0.00025 -0.00128 -0.00027
Br5 -0.00007 0.00031 -0.00032
Br6 -0.00022 -0.00167 0.00120

Se4 moved by -0.01500 -0.00002 0.00008; energy -81084.717816
N1 0.00139 0.00122 -0.00010
N2 -0.00037 -0.00026 0.00177
N3 0.00027 0.00030 -0.00153
N4 -0.00152 -0.00134 0.00039
N5 0.00075 -0.00134 -0.00086
N6 -0.00004 -0.00047 0.00063
N7 0.00020 0.00058 -0.00095
N8 -0.00130 0.00122 -0.00026
O1 -0.00020 -0.00089 0.00178
O2 -0.00049 0.00052 0.00019
O3 0.00012 0.00063 -0.00039
O4 0.00006 0.00092 -0.00144
O5 0.00077 0.00038 -0.00048
O6 0.00350 -0.00401 -0.00018
K1 -0.00011 0.00008 -0.00015
K2 0.00044 -0.00008 0.00065
Se1 -0.01878 0.01892 0.02464
Se2 0.00038 -0.00018 -0.00061
Se3 -0.12386 0.00481 -0.04022
Se4 0.16604 -0.00496 -0.00324
Se5 0.00063 -0.00285 0.00017
Se6 -0.00061 -0.00129 0.00016
Se7 -0.00021 -0.00113 0.00105
Se8 0.00010 -0.00006 -0.00092
Se9 -0.00092 -0.00073 0.00026
Se10 -0.00430 0.00551 -0.00597
Br1 -0.00033 0.00087 -0.00053
Br2 -0.02048 -0.01992 0.02653
Br3 -0.00030 -0.00036 -0.00034
Br4 -0.00064 0.00153 0.00072
Br5 -0.00016 0.00031 0.00017
Br6 0.00000 0.00206 -0.00090

Se4 moved by 0.00468 0.01425 -0.00007; energy -81084.718393
N1 0.00037 -0.00027 -0.00001
N2 -0.00006 -0.00072 0.00173
N3 0.00006 0.00086 -0.00150
N4 -0.00086 0.00040 0.00026
N5 -0.00035 -0.00039 -0.00022
N6 0.00019 0.00016 0.00090
N7 -0.00011 -0.00027 -0.00122
N8 0.00107 0.00069 0.00150
O1 -0.00086 0.00048 0.00139
O2 -0.00011 -0.00089 0.00084
O3 -0.00052 0.00076 0.00070
O4 -0.00123 -0.00164 0.00277
O5 0.00041 -0.00036 0.00035
O6 -0.00261 0.00573 0.00170
K1 -0.00017 0.00035 -0.00071
K2 -0.00005 0.00045 -0.00119
Se1 -0.00369 -0.00317 -0.00865
Se2 0.00061 -0.00068 -0.00153
Se3 0.01442 0.01109 0.00791
Se4 -0.04521 -0.08007 0.05920
Se5 0.00164 0.00320 -0.00027
Se6 0.00016 0.00092 -0.00058
Se7 0.00064 0.00191 -0.00244
Se8 0.00077 0.00179 0.00035
Se9 0.00019 -0.00083 0.00105
Se10 0.00337 -0.00641 -0.00048
Br1 0.00056 -0.00066 0.00045
Br2 0.03161 0.06469 -0.06140
Br3 0.00061 0.00026 0.00049
Br4 -0.00007 -0.00094 -0.00085
Br5 -0.00008 0.00034 -0.00085
Br6 -0.00070 0.00320 0.00035

Se4 moved by -0.00468 -0.01425 0.00007; energy -81084.718375
N1 0.00139 0.00114 0.00010
N2 -0.00039 -0.00016 0.00181
N3 0.00022 0.00015 -0.00146
N4 -0.00100 -0.00114 -0.00017
N5 0.00104 -0.00191 -0.00120
N6 0.00008 -0.00035 0.00091
N7 -0.00001 0.00022 -0.00108
N8 -0.00194 0.00190 -0.00007
O1 -0.00004 -0.00114 0.00020
O2 -0.00040 0.00086 0.00011
O3 0.00019 0.00092 -0.00092
O4 0.00016 0.00082 -0.00189
O5 0.00056 0.00054 -0.00095
O6 0.00344 -0.00631 -0.00096
K1 0.00007 0.00015 0.00030
K2 0.00028 -0.00015 0.00131
Se1 0.00376 0.00330 0.00874
Se2 -0.00014 -0.00034 0.00013
Se3 -0.01469 -0.01156 -0.00690
Se4 0.04794 0.08236 -0.06352
Se5 -0.00003 -0.00452 -0.00062
Se6 -0.00088 -0.00040 0.00063
Se7 0.00004 -0.00184 0.00191
Se8 0.00029 -0.00142 -0.00052
Se9 -0.00099 0.00009 -0.00072
Se10 -0.00414 0.00657 -0.00120
Br1 -0.00044 0.00115 -0.00072
Br2 -0.03418 -0.06713 0.06535
Br3 -0.00009 -0.00044 -0.00047
Br4 -0.00035 0.00119 0.00135
Br5 -0.00015 0.00027 0.00071
Br6 0.00038 -0.00285 -0.00013

Se4 moved by 0.00192 0.00359 0.01444; energy -81084.718650
N1 0.00094 0.00056 0.00007
N2 -0.00034 -0.00034 0.00160
N3 0.00033 0.00038 -0.00141
N4 -0.00089 -0.00047 -0.00008
N5 -0.00034 0.00088 -0.00026
N6 0.00011 -0.00014 0.00075
N7 -0.00002 0.00004 -0.00104
N8 0.00143 -0.00037 0.00336
O1 0.00026 -0.00041 -0.00006
O2 0.00111 -0.00045 0.00131
O3 -0.00021 0.00123 -0.00042
O4 -0.00032 0.00010 0.00008
O5 0.00037 0.00023 -0.00061
O6 0.00922 0.00131 -0.00549
K1 0.00004 0.00077 0.00006
K2 0.00011 -0.00048 0.00090
Se1 -0.00660 -0.00586 -0.00967
Se2 0.00031 -0.00073 -0.00039
Se3 0.04155 -0.00006 0.02924
Se4 -0.01862 0.04217 -0.06631
Se5 -0.00081 -0.00234 -0.00268
Se6 -0.00058 -0.00037 0.00097
Se7 0.00043 -0.00036 0.00037
Se8 0.00009 -0.00027 -0.00069
Se9 0.00018 0.00008 0.00040
Se10 -0.00818 0.00426 0.00550
Br1 0.00004 0.00028 -0.00024
Br2 -0.02111 -0.04098 0.04474
Br3 0.00006 -0.00035 -0.00050
Br4 0.00084 0.00100 0.00008
Br5 -0.00015 0.00010 0.00008
Br6 0.00077 0.00058 0.00037

Se4 moved by -0.00192 -0.00359 -0.01444; energy -81084.718653
N1 0.00083 0.00030 0.00003
N2 -0.00011 -0.00053 0.00192
N3 -0.00004 0.00062 -0.00154
N4 -0.00097 -0.00026 0.00016
N5 0.00099 -0.00310 -0.00114
N6 0.00016 -0.00005 0.00105
N7 -0.00010 -0.00009 -0.00126
N8 -0.00218 0.00293 -0.00179
O1 -0.00115 -0.00025 0.00165
O2 -0.00159 0.00041 -0.00036
O3 -0.00011 0.00046 0.00020
O4 -0.00076 -0.00091 0.00080
O5 0.00060 -0.00005 0.00000
O6 -0.00866 -0.00212 0.00642
K1 -0.00013 -0.00027 -0.00047
K2 0.00012 0.00079 -0.00079
Se1 0.00683 0.00606 0.00949
Se2 0.00016 -0.00030 -0.00102
Se3 -0.04158 -0.00069 -0.02857
Se4 0.01951 -0.04060 0.06616
Se5 0.00238 0.00103 0.00183
Se6 -0.00015 0.00084 -0.00091
Se7 0.00024 0.00043 -0.00089
Se8 0.00094 0.00060 0.00051
Se9 -0.00095 -0.00080 -0.00006
Se10 0.00758 -0.00425 -0.00734
Br1 0.00009 0.00022 -0.00003
Br2 0.02001 0.03996 -0.04453
Br3 0.00047 0.00017 0.00053
Br4 -0.00127 -0.00078 0.00039
Br5 -0.00007 0.00050 -0.00022
Br6 -0.00108 -0.00030 -0.00016

Se5 moved by 0.01500 0.00002 -0.00008; energy -81084.714980
N1 0.00102 0.00044 0.00007
N2 -0.00027 -0.00041 0.00166
N3 0.00020 0.00057 -0.00149
N4 -0.00094 -0.00039 -0.00003
N5 0.00039 -0.00118 -0.00073
N6 0.00028 -0.00026 0.00084
N7 -0.00017 0.00023 -0.00123
N8 -0.00048 0.00136 0.00064
O1 0.00057 -0.00003 0.00123
O2 0.47141 -0.11991 0.14655
O3 -0.00088 -0.00068 -0.00084
O4 0.00232 -0.00269 0.00152
O5 -0.00229 0.00041 -0.00049
O6 0.00815 -0.00053 -0.00132
K1 0.00824 -0.00517 0.00292
K2 0.00494 0.00874 0.00806
Se1 0.00000 -0.00162 -0.00018
Se2 -0.00066 0.00065 -0.00079
Se3 0.00117 -0.00006 0.00062
Se4 0.00020 0.00093 -0.00217
Se5 -0.54098 0.10649 -0.14203
Se6 0.01615 0.00330 -0.00766
Se7 0.00074 0.00171 -0.00215
Se8 0.01002 -0.00912 -0.00709
Se9 -0.00194 -0.00174 0.00228
Se10 -0.00533 -0.00039 0.00080
Br1 0.00169 0.00000 -0.00123
Br2 -0.00049 -0.00077 0.00067
Br3 0.00071 -0.00099 0.00081
Br4 0.01741 0.02363 0.00204
Br5 0.00123 0.00130 -0.00243
Br6 0.00762 -0.00388 0.00117

Se5 moved by -0.01500 -0.00002 0.00008; energy -81084.714753
N1 0.00076 0.00043 0.00003
N2 -0.00017 -0.00046 0.00187
N3 0.00008 0.00044 -0.00147
N4 -0.00092 -0.00036 0.00011
N5 0.00030 -0.00114 -0.00070
N6 -0.00002 0.00006 0.00096
N7 0.00006 -0.00027 -0.00107
N8 -0.00040 0.00125 0.00078
O1 -0.00147 -0.00064 0.00035
O2 -0.51271 0.13265 -0.16298
O3 0.00057 0.00240 0.00063
O4 -0.00338 0.00191 -0.00056
O5 0.00332 -0.00023 -0.00008
O6 -0.00730 -0.00025 0.00216
K1 -0.00841 0.00577 -0.00339
K2 -0.00471 -0.00855 -0.00805
Se1 0.00024 0.00167 0.00012
Se2 0.00114 -0.00170 -0.00060
Se3 -0.00110 -0.00038 0.00040
Se4 -0.00007 -0.00073 0.00158
Se5 0.58337 -0.12099 0.15858
Se6 -0.01714 -0.00272 0.00769
Se7 -0.00012 -0.00164 0.00162
Se8 -0.00891 0.00949 0.00695
Se9 0.00109 0.00105 -0.00196
Se10 0.00429 0.00039 -0.00249
Br1 -0.00158 0.00049 0.00097
Br2 0.00008 0.00077 -0.00051
Br3 -0.00019 0.00082 -0.00080
Br4 -0.01771 -0.02289 -0.00160
Br5 -0.00145 -0.00073 0.00230
Br6 -0.00752 0.00408 -0.00078

Se5 moved by 0.00468 0.01425 -0.00007; energy -81084.717893
N1 0.00096 0.00050 0.00000
N2 -0.00025 -0.00044 0.00174
N3 0.00018 0.00054 -0.00139
N4 -0.00106 -0.00033 0.00015
N5 0.00031 -0.00104 -0.00062
N6 0.00012 -0.00016 0.00093
N7 -0.00012 0.00005 -0.00139
N8 -0.00041 0.00124 0.00060
O1 0.00058 -0.00335 0.00227
O2 0.03513 0.03221 0.01041
O3 0.00002 -0.00175 -0.00066
O4 0.00492 0.00277 -0.00618
O5 0.00256 0.00359 0.00164
O6 0.01934 -0.01329 -0.00984
K1 0.00297 -0.00048 -0.00429
K2 0.00521 0.00291 0.00675
Se1 0.00045 -0.00486 0.00154
Se2 -0.00014 0.00226 -0.00316
Se3 0.00016 -0.00046 0.00101
Se4 0.00219 0.00351 -0.00357
Se5 -0.06881 -0.14406 -0.01918
Se6 0.00367 0.01895 -0.01361
Se7 -0.00458 -0.00841 0.00424
Se8 0.00271 -0.00206 0.00947
Se9 -0.00005 -0.00413 0.00374
Se10 -0.02355 0.02362 0.01232
Br1 -0.00115 0.00362 0.00070
Br2 -0.00103 -0.00185 0.00122
Br3 -0.00021 -0.00233 0.00026
Br4 0.01842 0.09272 0.00806
Br5 0.00017 0.00240 -0.00242
Br6 0.00128 -0.00191 -0.00071

Se5 moved by -0.00468 -0.01425 0.00007; energy -81084.717941
N1 0.00082 0.00037 0.00010
N2 -0.00020 -0.00043 0.00178
N3 0.00010 0.00046 -0.00157
N4 -0.00080 -0.00041 -0.00007
N5 0.00038 -0.00128 -0.00082
N6 0.00014 -0.00004 0.00087
N7 0.00001 -0.00008 -0.00091
N8 -0.00047 0.00138 0.00081
O1 -0.00148 0.00270 -0.00063
O2 -0.03201 -0.03229 -0.00818
O3 -0.00034 0.00340 0.00045
O4 -0.00597 -0.00373 0.00698
O5 -0.00158 -0.00343 -0.00227
O6 -0.01926 0.01246 0.01107
K1 -0.00301 0.00091 0.00390
K2 -0.00504 -0.00254 -0.00673
Se1 -0.00031 0.00486 -0.00162
Se2 0.00061 -0.00326 0.00173
Se3 -0.00008 0.00005 0.00007
Se4 -0.00208 -0.00332 0.00303
Se5 0.06430 0.13711 0.01674
Se6 -0.00439 -0.01825 0.01367
Se7 0.00521 0.00849 -0.00464
Se8 -0.00160 0.00231 -0.00969
Se9 -0.00079 0.00340 -0.00352
Se10 0.02348 -0.02393 -0.01446
Br1 0.00127 -0.00309 -0.00098
Br2 0.00063 0.00186 -0.00108
Br3 0.00075 0.00215 -0.00021
Br4 -0.01623 -0.08624 -0.00711
Br5 -0.00041 -0.00183 0.00234
Br6 -0.00164 0.00220 0.00096

Se5 moved by 0.00192 0.00359 0.01444; energy -81084.717309
N1 0.00138 0.00067 -0.00006
N2 -0.00032 -0.00040 0.00155
N3 0.00019 0.00066 -0.00128
N4 -0.00138 -0.00043 0.00013
N5 0.00026 -0.00076 -0.00057
N6 -0.00009 -0.00007 0.00039
N7 0.00005 -0.00012 -0.00092
N8 -0.00035 0.00084 0.00064
O1 -0.00023 -0.00027 0.00220
O2 0.18935 -0.03872 0.10399
O3 0.00001 -0.00239 -0.00091
O4 0.00786 0.00281 -0.00266
O5 0.00419 0.00255 -0.00077
O6 0.00719 -0.01023 0.00131
K1 0.00431 -0.00459 -0.00050
K2 0.00714 0.00797 0.00585
Se1 0.00046 -0.00188 0.00016
Se2 -0.00062 0.00075 -0.00086
Se3 0.00126 -0.00115 0.00106
Se4 0.00004 0.00138 -0.00352
Se5 -0.18625 -0.00250 -0.21943
Se6 -0.01343 -0.00951 0.06857
Se7 -0.00860 -0.00742 0.01429
Se8 -0.02261 0.01695 0.01524
Se9 0.01317 0.00024 0.00223
Se10 -0.01127 0.01516 0.00047
Br1 -0.00141 0.00457 -0.00257
Br2 -0.00082 -0.00098 0.00140
Br3 0.00103 -0.00142 0.00109
Br4 0.00695 0.03103 0.01467
Br5 -0.00125 0.00168 -0.00141
Br6 0.00381 -0.00441 0.00025

Se5 moved by -0.00192 -0.00359 -0.01444; energy -81084.717343
N1 0.00039 0.00020 0.00016
N2 -0.00012 -0.00048 0.00197
N3 0.00009 0.00035 -0.00167
N4 -0.00047 -0.00031 -0.00004
N5 0.00043 -0.00154 -0.00086
N6 0.00036 -0.00012 0.00141
N7 -0.00016 0.00007 -0.00139
N8 -0.00053 0.00176 0.00077
O1 -0.00063 -0.00039 -0.00069
O2 -0.19507 0.04077 -0.10177
O3 -0.00034 0.00416 0.00067
O4 -0.00906 -0.00399 0.00335
O5 -0.00331 -0.00245 0.00013
O6 -0.00642 0.00942 -0.00062
K1 -0.00441 0.00512 0.00020
K2 -0.00707 -0.00779 -0.00574
Se1 -0.00025 0.00188 -0.00020
Se2 0.00108 -0.00184 -0.00048
Se3 -0.00117 0.00071 -0.00005
Se4 0.00009 -0.00113 0.00287
Se5 0.19389 -0.00027 0.21381
Se6 0.01191 0.00916 -0.06445
Se7 0.00954 0.00771 -0.01518
Se8 0.02322 -0.01637 -0.01518
Se9 -0.01383 -0.00089 -0.00190
Se10 0.01046 -0.01510 -0.00193
Br1 0.00154 -0.00414 0.00232
Br2 0.00039 0.00095 -0.00120
Br3 -0.00053 0.00124 -0.00110
Br4 -0.00706 -0.03029 -0.01442
Br5 0.00102 -0.00108 0.00130
Br6 -0.00396 0.00467 -0.00007

Se6 moved by 0.01500 0.00002 -0.00008; energy -81084.718423
N1 0.00127 0.00062 0.00018
N2 -0.00024 -0.00046 0.00170
N3 0.00017 0.00055 -0.00143
N4 -0.00135 -0.00040 0.00025
N5 0.00032 -0.00114 -0.00072
N6 -0.00010 -0.00003 0.00102
N7 0.00037 -0.00011 -0.00106
N8 -0.00046 0.00128 0.00068
O1 -0.00053 -0.00025 0.00071
O2 -0.00082 -0.00395 0.01843
O3 -0.00013 0.00086 -0.00015
O4 0.00011 -0.00084 -0.00177
O5 0.00100 0.00021 -0.00009
O6 0.00126 -0.00276 -0.00147
K1 -0.00044 0.00051 -0.00009
K2 0.00027 -0.00002 -0.00013
Se1 0.00022 -0.00024 0.00016
Se2 0.00034 -0.00065 -0.00050
Se3 0.00013 -0.00066 0.00061
Se4 0.00032 0.00056 -0.00069
Se5 0.01747 -0.00185 -0.01578
Se6 -0.08622 0.06008 0.01540
Se7 -0.00041 -0.00082 0.00037
Se8 0.03848 -0.05326 -0.01168
Se9 0.03208 -0.00311 -0.00385
Se10 -0.00340 -0.00011 -0.00051
Br1 -0.00020 0.00061 -0.00014
Br2 -0.00034 -0.00038 -0.00006
Br3 0.00038 0.00005 -0.00014
Br4 0.00276 0.00510 -0.00322
Br5 -0.00305 -0.00048 0.00347
Br6 0.00075 0.00107 0.00055

Se6 moved by -0.01500 -0.00002 0.00008; energy -81084.718426
N1 0.00051 0.00025 -0.00007
N2 -0.00020 -0.00041 0.00183
N3 0.00011 0.00045 -0.00152
N4 -0.00052 -0.00034 -0.00016
N5 0.00037 -0.00118 -0.00071
N6 0.00036 -0.00016 0.00078
N7 -0.00048 0.00007 -0.00125
N8 -0.00042 0.00134 0.00073
O1 -0.00036 -0.00042 0.00086
O2 0.00022 0.00396 -0.01754
O3 -0.00020 0.00083 -0.00008
O4 -0.00117 0.00001 0.00262
O5 -0.00002 -0.00003 -0.00052
O6 -0.00051 0.00203 0.00234
K1 0.00034 0.00000 -0.00032
K2 -0.00004 0.00032 0.00025
Se1 -0.00004 0.00025 -0.00021
Se2 0.00013 -0.00038 -0.00089
Se3 -0.00004 0.00022 0.00042
Se4 -0.00017 -0.00037 0.00007
Se5 -0.01574 0.00052 0.01509
Se6 0.08696 -0.06275 -0.01620
Se7 0.00108 0.00089 -0.00088
Se8 -0.03869 0.05639 0.01237
Se9 -0.03312 0.00275 0.00404
Se10 0.00253 0.00023 -0.00113
Br1 0.00032 -0.00011 -0.00013
Br2 -0.00008 0.00040 0.00024
Br3 0.00015 -0.00023 0.00017
Br4 -0.00316 -0.00484 0.00367
Br5 0.00285 0.00105 -0.00354
Br6 -0.00096 -0.00075 -0.00028

Se6 moved by 0.00468 0.01425 -0.00007; energy -81084.718475
N1 0.00083 0.00022 -0.00026
N2 -0.00023 -0.00048 0.00174
N3 0.00013 0.00055 -0.00143
N4 -0.00073 -0.00037 -0.00007
N5 0.00042 -0.00125 -0.00113
N6 0.00020 0.00002 0.00060
N7 -0.00020 -0.00017 -0.00098
N8 -0.00052 0.00148 0.00087
O1 -0.00045 -0.00022 0.00062
O2 -0.00482 -0.00237 -0.00006
O3 -0.00021 0.00117 -0.00022
O4 -0.00051 -0.00013 0.00035
O5 0.00053 0.00007 -0.00042
O6 0.00026 0.00024 0.00094
K1 -0.00029 0.00036 -0.00002
K2 0.00014 0.00014 0.00012
Se1 -0.00031 0.00069 0.00030
Se2 0.00048 -0.00095 -0.00044
Se3 -0.00032 0.00045 0.00012
Se4 0.00159 0.00041 -0.00125
Se5 0.00868 0.01655 -0.01934
Se6 0.03212 -0.09480 0.01783
Se7 0.00021 -0.00010 0.00007
Se8 -0.02859 0.08140 0.01364
Se9 -0.00972 -0.00779 -0.00084
Se10 -0.00240 0.00006 -0.00007
Br1 0.00003 0.00021 -0.00018
Br2 0.00002 0.00067 0.00030
Br3 0.00016 0.00017 -0.00031
Br4 0.00426 0.00360 -0.00925
Br5 -0.00091 -0.00037 -0.00167
Br6 0.00016 0.00049 0.00048

Se6 moved by -0.00468 -0.01425 0.00007; energy -81084.718475
N1 0.00095 0.00065 0.00036
N2 -0.00022 -0.00039 0.00179
N3 0.00015 0.00045 -0.00152
N4 -0.00113 -0.00037 0.00015
N5 0.00027 -0.00108 -0.00030
N6 0.00007 -0.00022 0.00119
N7 0.00009 0.00013 -0.00131
N8 -0.00036 0.00113 0.00055
O1 -0.00044 -0.00045 0.00096
O2 0.00438 0.00226 0.00107
O3 -0.00011 0.00052 -0.00001
O4 -0.00057 -0.00068 0.00057
O5 0.00044 0.00011 -0.00020
O6 0.00048 -0.00097 -0.00008
K1 0.00018 0.00015 -0.00039
K2 0.00008 0.00014 0.00000
Se1 0.00050 -0.00069 -0.00034
Se2 0.00000 -0.00008 -0.00095
Se3 0.00042 -0.00088 0.00091
Se4 -0.00149 -0.00023 0.00067
Se5 -0.00724 -0.01801 0.01860
Se6 -0.03086 0.09372 -0.01830
Se7 0.00048 0.00019 -0.00060
Se8 0.02747 -0.07936 -0.01334
Se9 0.00909 0.00705 0.00135
Se10 0.00166 0.00003 -0.00159
Br1 0.00009 0.00027 -0.00009
Br2 -0.00047 -0.00071 -0.00012
Br3 0.00036 -0.00035 0.00033
Br4 -0.00451 -0.00316 0.00947
Br5 0.00065 0.00098 0.00149
Br6 -0.00039 -0.00019 -0.00024

Se6 moved by 0.00192 0.00359 0.01444; energy -81084.718352
N1 0.00058 0.00034 -0.00005
N2 -0.00019 -0.00046 0.00177
N3 0.00012 0.00053 -0.00148
N4 -0.00092 -0.00025 0.00026
N5 0.00033 -0.00129 -0.00051
N6 0.00022 0.00003 0.00099
N7 -0.00022 -0.00028 -0.00141
N8 -0.00048 0.00106 0.00096
O1 -0.00043 -0.00068 0.00077
O2 0.01064 -0.00491 0.01768
O3 -0.00008 0.00105 0.00010
O4 -0.00152 0.00005 0.00346
O5 0.00037 0.00006 -0.00009
O6 0.00001 0.00193 0.00074
K1 -0.00068 0.00145 -0.00110
K2 -0.00025 -0.00114 -0.00037
Se1 -0.00008 0.00014 0.00010
Se2 0.00019 -0.00042 -0.00126
Se3 -0.00032 -0.00011 0.00084
Se4 0.00033 -0.00035 0.00052
Se5 -0.00279 -0.00721 0.06236
Se6 0.01775 -0.00804 -0.09965
Se7 0.00132 0.00136 -0.00176
Se8 -0.00076 0.03197 0.01790
Se9 -0.01770 -0.00835 -0.00216
Se10 -0.00081 0.00023 -0.00041
Br1 0.00019 -0.00030 0.00028
Br2 0.00002 0.00071 -0.00090
Br3 0.00009 -0.00027 0.00009
Br4 -0.00600 -0.01008 0.00035
Br5 0.00262 0.00182 0.00152
Br6 -0.00153 0.00139 0.00051

Se6 moved by -0.00192 -0.00359 -0.01444; energy -81084.718330
N1 0.00120 0.00053 0.00016
N2 -0.00026 -0.00041 0.00175
N3 0.00016 0.00048 -0.00147
N4 -0.00095 -0.00050 -0.00018
N5 0.00036 -0.00104 -0.00091
N6 0.00005 -0.00022 0.00080
N7 0.00010 0.00025 -0.00088
N8 -0.00040 0.00154 0.00047
O1 -0.00046 0.00003 0.00080
O2 -0.01178 0.00520 -0.01727
O3 -0.00024 0.00064 -0.00033
O4 0.00048 -0.00093 -0.00267
O5 0.00061 0.00011 -0.00054
O6 0.00078 -0.00278 0.00007
K1 0.00060 -0.00096 0.00071
K2 0.00048 0.00147 0.00051
Se1 0.00027 -0.00012 -0.00015
Se2 0.00028 -0.00062 -0.00012
Se3 0.00041 -0.00034 0.00018
Se4 -0.00019 0.00057 -0.00116
Se5 0.00562 0.00663 -0.06722
Se6 -0.01889 0.00730 0.10446
Se7 -0.00066 -0.00129 0.00129
Se8 0.00126 -0.03142 -0.01833
Se9 0.01710 0.00772 0.00262
Se10 0.00000 -0.00012 -0.00124
Br1 -0.00007 0.00080 -0.00056
Br2 -0.00045 -0.00073 0.00110
Br3 0.00044 0.00009 -0.00007
Br4 0.00567 0.01044 0.00016
Br5 -0.00283 -0.00122 -0.00168
Br6 0.00135 -0.00111 -0.00027

Se7 moved by 0.01500 0.00002 -0.00008; energy -81084.714436
N1 0.00015 0.00034 -0.00159
N2 -0.00078 -0.00136 0.00096
N3 0.00044 0.00094 -0.00063
N4 -0.00063 0.00022 -0.00054
N5 0.00033 -0.00147 -0.00084
N6 -0.00164 -0.00001 0.00143
N7 0.00189 -0.00002 -0.00157
N8 -0.00047 0.00166 0.00095
O1 0.00005 0.00242 -0.00181
O2 -0.00249 0.00043 0.00123
O3 0.00134 0.01295 0.00154
O4 0.15863 0.07791 -0.18515
O5 0.41604 0.17659 0.17965
O6 0.00025 -0.00172 0.00108
K1 0.00653 0.00911 0.00415
K2 0.02178 -0.00383 0.00382
Se1 0.00021 -0.00039 0.00101
Se2 0.00319 -0.01236 -0.00054
Se3 -0.00067 -0.00034 0.00167
Se4 0.00063 0.00025 -0.00032
Se5 0.00125 -0.00605 -0.00869
Se6 -0.00112 0.00036 0.00115
Se7 -0.62301 -0.24503 0.01543
Se8 0.00016 0.00037 0.00015
Se9 -0.00020 0.00007 0.00002
Se10 -0.00376 0.00860 -0.00940
Br1 0.02192 -0.02151 -0.00337
Br2 -0.00027 -0.00018 0.00018
Br3 -0.00195 -0.00013 -0.00035
Br4 0.00086 0.00120 -0.00029
Br5 -0.00016 -0.00001 0.00046
Br6 0.00150 0.00097 0.00025

Se7 moved by -0.01500 -0.00002 0.00008; energy -81084.714564
N1 0.00162 0.00053 0.00171
N2 0.00033 0.00048 0.00259
N3 -0.00016 0.00007 -0.00235
N4 -0.00125 -0.00098 0.00062
N5 0.00036 -0.00084 -0.00059
N6 0.00179 -0.00017 0.00041
N7 -0.00199 -0.00004 -0.00079
N8 -0.00041 0.00094 0.00046
O1 -0.00092 -0.00306 0.00334
O2 0.00195 -0.00047 -0.00033
O3 -0.00163 -0.01101 -0.00175
O4 -0.16234 -0.08310 0.19625
O5 -0.38453 -0.15928 -0.16480
O6 0.00048 0.00097 -0.00017
K1 -0.00660 -0.00851 -0.00450
K2 -0.02143 0.00400 -0.00352
Se1 -0.00003 0.00038 -0.00103
Se2 -0.00269 0.01114 -0.00082
Se3 0.00075 -0.00011 -0.00062
Se4 -0.00049 -0.00004 -0.00029
Se5 0.00043 0.00467 0.00777
Se6 0.00037 0.00014 -0.00107
Se7 0.59591 0.23151 -0.04167
Se8 0.00089 -0.00005 -0.00035
Se9 -0.00057 -0.00079 0.00031
Se10 0.00292 -0.00832 0.00756
Br1 -0.02200 0.02271 0.00310
Br2 -0.00015 0.00018 0.00000
Br3 0.00245 -0.00005 0.00035
Br4 -0.00125 -0.00093 0.00075
Br5 -0.00007 0.00061 -0.00058
Br6 -0.00172 -0.00064 0.00002

Se7 moved by 0.00468 0.01425 -0.00007; energy -81084.715782
N1 0.00012 0.00050 -0.00191
N2 0.00014 -0.00159 0.00114
N3 0.00027 0.00103 -0.00109
N4 -0.00020 0.00001 -0.00068
N5 0.00021 -0.00039 -0.00068
N6 -0.00113 0.00063 0.00119
N7 0.00122 -0.00059 -0.00137
N8 -0.00026 0.00072 0.00060
O1 -0.00237 -0.00565 0.00372
O2 -0.00240 0.00246 -0.00009
O3 0.00442 -0.01001 -0.00110
O4 0.11900 0.10410 -0.16186
O5 0.30097 0.16619 0.13717
O6 0.00011 -0.00162 0.00185
K1 0.00454 0.00869 0.00768
K2 0.00919 -0.00458 0.00088
Se1 0.00056 -0.00073 0.00083
Se2 -0.00176 0.01748 -0.00292
Se3 -0.00065 -0.00031 0.00086
Se4 0.00136 0.00166 -0.00123
Se5 0.00251 -0.01139 -0.00859
Se6 -0.00142 0.00041 0.00179
Se7 -0.42092 -0.32518 0.02851
Se8 -0.00014 0.00017 0.00024
Se9 0.00004 -0.00008 -0.00004
Se10 -0.00125 0.01065 -0.01151
Br1 -0.01440 0.04860 0.00531
Br2 -0.00088 -0.00120 0.00117
Br3 0.00150 -0.00286 0.00000
Br4 0.00121 0.00258 -0.00120
Br5 -0.00020 0.00028 0.00043
Br6 0.00065 0.00004 0.00091

Se7 moved by -0.00468 -0.01425 0.00007; energy -81084.715818
N1 0.00168 0.00036 0.00201
N2 -0.00059 0.00069 0.00242
N3 0.00001 0.00000 -0.00189
N4 -0.00167 -0.00075 0.00072
N5 0.00049 -0.00192 -0.00075
N6 0.00136 -0.00083 0.00063
N7 -0.00133 0.00056 -0.00096
N8 -0.00062 0.00189 0.00081
O1 0.00150 0.00502 -0.00221
O2 0.00190 -0.00247 0.00107
O3 -0.00481 0.01195 0.00090
O4 -0.12486 -0.10501 0.17119
O5 -0.28291 -0.16284 -0.13014
O6 0.00063 0.00086 -0.00095
K1 -0.00454 -0.00815 -0.00801
K2 -0.00899 0.00494 -0.00073
Se1 -0.00037 0.00071 -0.00085
Se2 0.00223 -0.01888 0.00154
Se3 0.00073 -0.00013 0.00017
Se4 -0.00123 -0.00145 0.00062
Se5 -0.00092 0.00996 0.00750
Se6 0.00066 0.00009 -0.00168
Se7 0.41062 0.32027 -0.04504
Se8 0.00118 0.00014 -0.00043
Se9 -0.00081 -0.00063 0.00037
Se10 0.00045 -0.01036 0.00981
Br1 0.01325 -0.04621 -0.00555
Br2 0.00047 0.00120 -0.00099
Br3 -0.00098 0.00267 -0.00001
Br4 -0.00158 -0.00227 0.00164
Br5 -0.00003 0.00031 -0.00054
Br6 -0.00090 0.00026 -0.00063

Se7 moved by 0.00192 0.00359 0.01444; energy -81084.714933
N1 0.00198 0.00006 0.00327
N2 -0.00067 -0.00074 0.00129
N3 0.00047 0.00051 -0.00086
N4 -0.00302 -0.00182 0.00231
N5 0.00038 -0.00145 -0.00058
N6 0.00018 0.00035 -0.00035
N7 0.00069 -0.00003 0.00134
N8 -0.00045 0.00146 0.00056
O1 -0.00171 0.00151 0.00250
O2 -0.00173 -0.00089 -0.00188
O3 0.00066 0.00313 0.00410
O4 -0.14173 -0.08328 0.32029
O5 0.25865 0.12535 0.18452
O6 0.00018 0.00027 0.00039
K1 0.00472 0.00572 -0.00052
K2 0.00378 -0.00279 -0.00034
Se1 0.00007 0.00131 -0.00149
Se2 -0.00127 -0.00202 -0.00074
Se3 0.00027 -0.00019 0.00060
Se4 -0.00087 -0.00129 0.00071
Se5 -0.00056 0.00156 0.01089
Se6 -0.00007 0.00042 -0.00111
Se7 -0.11067 -0.06477 -0.54509
Se8 0.00063 0.00019 0.00021
Se9 -0.00046 -0.00185 0.00179
Se10 -0.00200 -0.01094 0.00582
Br1 -0.01116 0.02510 0.01495
Br2 0.00037 0.00104 -0.00096
Br3 0.00268 0.00071 0.00153
Br4 -0.00017 0.00021 -0.00045
Br5 -0.00007 0.00119 -0.00246
Br6 0.00090 0.00195 -0.00020

Se7 moved by -0.00192 -0.00359 -0.01444; energy -81084.715012
N1 -0.00023 0.00084 -0.00332
N2 0.00021 -0.00013 0.00225
N3 -0.00019 0.00050 -0.00211
N4 0.00122 0.00113 -0.00231
N5 0.00031 -0.00086 -0.00085
N6 0.00006 -0.00056 0.00218
N7 -0.00081 0.00000 -0.00368
N8 -0.00043 0.00116 0.00085
O1 0.00079 -0.00218 -0.00083
O2 0.00121 0.00085 0.00284
O3 -0.00100 -0.00137 -0.00427
O4 0.12998 0.07431 -0.30605
O5 -0.24426 -0.12024 -0.18250
O6 0.00056 -0.00099 0.00056
K1 -0.00474 -0.00510 0.00005
K2 -0.00350 0.00302 0.00039
Se1 0.00012 -0.00130 0.00145
Se2 0.00176 0.00088 -0.00077
Se3 -0.00018 -0.00025 0.00045
Se4 0.00099 0.00148 -0.00132
Se5 0.00205 -0.00283 -0.01167
Se6 -0.00067 0.00006 0.00119
Se7 0.10877 0.06779 0.52893
Se8 0.00044 0.00010 -0.00041
Se9 -0.00032 0.00112 -0.00143
Se10 0.00111 0.01098 -0.00765
Br1 0.01111 -0.02436 -0.01529
Br2 -0.00078 -0.00104 0.00113
Br3 -0.00211 -0.00089 -0.00147
Br4 -0.00021 0.00004 0.00089
Br5 -0.00015 -0.00057 0.00232
Br6 -0.00110 -0.00159 0.00049

Se8 moved by 0.01500 0.00002 -0.00008; energy -81084.717904
N1 0.00143 -0.00015 -0.00080
N2 -0.00020 -0.00049 0.00158
N3 0.00008 0.00066 -0.00128
N4 -0.00059 -0.00099 -0.00096
N5 0.00030 -0.00097 -0.00060
N6 -0.00023 -0.00009 0.00144
N7 0.00129 0.00001 -0.00018
N8 -0.00041 0.00119 0.00061
O1 -0.00039 -0.00045 0.00092
O2 -0.00112 0.00156 0.00477
O3 -0.00011 0.00067 -0.00016
O4 -0.00003 -0.00115 -0.00103
O5 0.00082 0.00019 -0.00017
O6 -0.00144 0.00279 0.00339
K1 0.00002 0.00004 -0.00023
K2 0.00015 0.00024 -0.00009
Se1 0.00072 -0.00121 0.00121
Se2 0.00019 -0.00045 -0.00071
Se3 0.00053 -0.00082 0.00026
Se4 0.00051 0.00024 -0.00085
Se5 0.01027 -0.00174 -0.02522
Se6 0.03918 -0.04330 0.00372
Se7 -0.00004 -0.00055 0.00005
Se8 -0.15544 0.00071 0.01324
Se9 0.09806 0.03219 0.01904
Se10 0.00233 -0.00051 -0.00306
Br1 -0.00023 0.00074 -0.00011
Br2 0.00114 0.00234 0.00114
Br3 0.00007 -0.00023 0.00005
Br4 -0.00225 -0.00339 0.00286
Br5 0.00799 0.01248 -0.01947
Br6 -0.00257 0.00040 0.00065

Se8 moved by -0.01500 -0.00002 0.00008; energy -81084.717856
N1 0.00036 0.00104 0.00092
N2 -0.00025 -0.00037 0.00196
N3 0.00020 0.00032 -0.00168
N4 -0.00128 0.00024 0.00105
N5 0.00040 -0.00135 -0.00084
N6 0.00050 -0.00011 0.00036
N7 -0.00140 -0.00005 -0.00208
N8 -0.00047 0.00142 0.00080
O1 -0.00050 -0.00021 0.00066
O2 0.00040 -0.00153 -0.00387
O3 -0.00022 0.00101 -0.00007
O4 -0.00101 0.00028 0.00183
O5 0.00017 -0.00002 -0.00045
O6 0.00227 -0.00362 -0.00256
K1 -0.00011 0.00045 -0.00017
K2 0.00008 0.00007 0.00022
Se1 -0.00055 0.00127 -0.00127
Se2 0.00028 -0.00058 -0.00068
Se3 -0.00046 0.00039 0.00075
Se4 -0.00035 0.00002 0.00020
Se5 -0.00847 0.00022 0.02451
Se6 -0.03812 0.04096 -0.00474
Se7 0.00069 0.00060 -0.00053
Se8 0.16282 0.00609 -0.01230
Se9 -0.10692 -0.03616 -0.01931
Se10 -0.00324 0.00068 0.00141
Br1 0.00035 -0.00024 -0.00017
Br2 -0.00153 -0.00234 -0.00091
Br3 0.00046 0.00005 -0.00002
Br4 0.00190 0.00370 -0.00239
Br5 -0.00840 -0.01220 0.01978
Br6 0.00240 -0.00007 -0.00036

Se8 moved by 0.00468 0.01425 -0.00007; energy -81084.717933
N1 0.00006 0.00069 0.00111
N2 -0.00020 -0.00042 0.00157
N3 0.00007 0.00059 -0.00134
N4 -0.00137 0.00045 0.00121
N5 0.00039 -0.00122 -0.00067
N6 -0.00007 -0.00008 0.00140
N7 0.00054 -0.00017 -0.00102
N8 -0.00045 0.00139 0.00070
O1 -0.00045 -0.00047 0.00100
O2 0.00274 -0.00038 -0.00280
O3 -0.00011 0.00067 -0.00022
O4 -0.00052 0.00003 0.00045
O5 0.00033 0.00016 -0.00040
O6 -0.00235 0.00221 0.00247
K1 0.00007 -0.00002 0.00012
K2 0.00015 0.00031 0.00017
Se1 0.00097 -0.00103 -0.00149
Se2 0.00022 -0.00027 -0.00065
Se3 0.00026 0.00051 0.00087
Se4 0.00042 0.00169 -0.00132
Se5 -0.00498 -0.00020 0.00917
Se6 -0.03923 0.08355 0.01483
Se7 0.00042 -0.00020 -0.00014
Se8 -0.05051 -0.14337 -0.02545
Se9 0.07853 0.04320 0.01164
Se10 0.00227 0.00032 -0.00131
Br1 0.00001 0.00047 -0.00024
Br2 0.00156 0.00150 0.00140
Br3 0.00015 -0.00017 -0.00001
Br4 0.00048 -0.00071 0.00005
Br5 0.01119 0.01067 -0.01152
Br6 -0.00055 0.00028 0.00043

Se8 moved by -0.00468 -0.01425 0.00007; energy -81084.717905
N1 0.00171 0.00018 -0.00101
N2 -0.00024 -0.00044 0.00195
N3 0.00021 0.00040 -0.00161
N4 -0.00050 -0.00119 -0.00110
N5 0.00030 -0.00110 -0.00076
N6 0.00033 -0.00011 0.00040
N7 -0.00066 0.00011 -0.00128
N8 -0.00042 0.00123 0.00071
O1 -0.00045 -0.00020 0.00058
O2 -0.00326 0.00030 0.00379
O3 -0.00021 0.00102 -0.00001
O4 -0.00054 -0.00083 0.00042
O5 0.00065 0.00002 -0.00021
O6 0.00306 -0.00291 -0.00159
K1 -0.00017 0.00052 -0.00053
K2 0.00008 -0.00001 -0.00005
Se1 -0.00074 0.00101 0.00142
Se2 0.00025 -0.00075 -0.00074
Se3 -0.00016 -0.00096 0.00018
Se4 -0.00027 -0.00143 0.00067
Se5 0.00663 -0.00106 -0.01004
Se6 0.04083 -0.08511 -0.01564
Se7 0.00025 0.00026 -0.00038
Se8 0.05377 0.14685 0.02621
Se9 -0.08373 -0.04494 -0.01154
Se10 -0.00309 -0.00022 -0.00038
Br1 0.00011 0.00003 -0.00003
Br2 -0.00194 -0.00149 -0.00121
Br3 0.00038 -0.00001 0.00003
Br4 -0.00084 0.00099 0.00039
Br5 -0.01168 -0.01023 0.01156
Br6 0.00034 0.00004 -0.00015

Se8 moved by 0.00192 0.00359 0.01444; energy -81084.718559
N1 -0.00098 0.00103 0.00153
N2 -0.00026 -0.00040 0.00190
N3 0.00019 0.00040 -0.00159
N4 -0.00107 0.00115 0.00159
N5 0.00032 -0.00116 -0.00085
N6 -0.00030 -0.00032 0.00158
N7 0.00177 0.00037 -0.00003
N8 -0.00046 0.00145 0.00076
O1 -0.00042 -0.00025 0.00066
O2 -0.00114 -0.00062 -0.00531
O3 -0.00026 0.00100 -0.00021
O4 -0.00078 0.00005 0.00104
O5 0.00019 -0.00001 -0.00064
O6 -0.00047 0.00081 0.00100
K1 0.00001 0.00013 0.00006
K2 0.00009 0.00030 0.00027
Se1 0.00079 -0.00147 0.00186
Se2 0.00032 -0.00065 -0.00052
Se3 -0.00039 0.00068 -0.00010
Se4 0.00099 0.00067 -0.00132
Se5 -0.00688 0.01133 0.01386
Se6 -0.01988 0.03683 0.01958
Se7 0.00058 0.00022 0.00000
Se8 -0.00854 -0.06682 -0.05381
Se9 0.04192 0.01948 0.02350
Se10 0.00019 -0.00090 0.00017
Br1 0.00019 0.00007 -0.00033
Br2 0.00094 0.00093 0.00269
Br3 0.00018 -0.00004 -0.00007
Br4 0.00016 -0.00105 -0.00119
Br5 -0.00725 -0.00327 -0.00609
Br6 0.00026 0.00004 0.00005

Se8 moved by -0.00192 -0.00359 -0.01444; energy -81084.718563
N1 0.00269 -0.00014 -0.00140
N2 -0.00018 -0.00047 0.00163
N3 0.00009 0.00061 -0.00137
N4 -0.00079 -0.00184 -0.00147
N5 0.00037 -0.00115 -0.00058
N6 0.00055 0.00012 0.00024
N7 -0.00181 -0.00040 -0.00222
N8 -0.00042 0.00116 0.00065
O1 -0.00047 -0.00042 0.00092
O2 0.00075 0.00054 0.00624
O3 -0.00006 0.00069 -0.00001
O4 -0.00029 -0.00087 -0.00014
O5 0.00079 0.00019 0.00003
O6 0.00126 -0.00155 -0.00015
K1 -0.00011 0.00038 -0.00047
K2 0.00013 -0.00001 -0.00015
Se1 -0.00062 0.00154 -0.00190
Se2 0.00015 -0.00038 -0.00087
Se3 0.00045 -0.00110 0.00113
Se4 -0.00084 -0.00047 0.00073
Se5 0.00855 -0.01276 -0.01482
Se6 0.01952 -0.03654 -0.01912
Se7 0.00009 -0.00014 -0.00052
Se8 0.00912 0.06727 0.05264
Se9 -0.04289 -0.02021 -0.02264
Se10 -0.00102 0.00099 -0.00184
Br1 -0.00006 0.00041 0.00005
Br2 -0.00129 -0.00085 -0.00249
Br3 0.00034 -0.00014 0.00009
Br4 -0.00053 0.00135 0.00165
Br5 0.00705 0.00389 0.00597
Br6 -0.00050 0.00029 0.00023

Se9 moved by 0.01500 0.00002 -0.00008; energy -81084.718007
N1 0.00069 0.00052 -0.00002
N2 -0.00009 -0.00034 0.00193
N3 -0.00013 0.00038 -0.00171
N4 -0.00063 -0.00029 0.00018
N5 0.00074 -0.00117 -0.00067
N6 0.00047 -0.00011 0.00061
N7 -0.00090 -0.00007 -0.00105
N8 -0.00052 0.00127 0.00067
O1 -0.00066 -0.00010 0.00081
O2 -0.00263 0.00098 -0.00269
O3 -0.00015 0.00095 0.00018
O4 -0.00078 -0.00049 0.00119
O5 0.00037 -0.00006 -0.00041
O6 0.00196 -0.00263 -0.00074
K1 -0.00016 0.00033 -0.00039
K2 0.00010 0.00020 0.00011
Se1 -0.00039 0.00151 -0.00084
Se2 0.00013 -0.00052 -0.00094
Se3 -0.00049 0.00033 0.00054
Se4 0.00058 0.00054 0.00011
Se5 -0.00063 0.00027 0.01355
Se6 0.03262 -0.02062 -0.01726
Se7 0.00052 0.00043 -0.00048
Se8 0.10723 0.05404 0.01768
Se9 -0.14345 -0.03519 -0.02133
Se10 -0.00243 0.00136 -0.00020
Br1 0.00023 -0.00016 -0.00023
Br2 0.00140 0.00041 -0.00015
Br3 0.00054 0.00011 0.00005
Br4 -0.00165 0.00005 -0.00223
Br5 0.00684 -0.00289 0.01278
Br6 0.00126 0.00094 0.00100

Se9 moved by -0.01500 -0.00002 0.00008; energy -81084.718066
N1 0.00108 0.00035 0.00011
N2 -0.00036 -0.00051 0.00162
N3 0.00041 0.00059 -0.00126
N4 -0.00122 -0.00046 -0.00012
N5 -0.00005 -0.00115 -0.00077
N6 -0.00020 -0.00009 0.00118
N7 0.00077 0.00003 -0.00125
N8 -0.00036 0.00135 0.00075
O1 -0.00024 -0.00057 0.00079
O2 0.00215 -0.00104 0.00369
O3 -0.00017 0.00073 -0.00038
O4 -0.00031 -0.00032 -0.00025
O5 0.00060 0.00024 -0.00019
O6 -0.00119 0.00191 0.00163
K1 0.00006 0.00018 -0.00004
K2 0.00012 0.00009 -0.00001
Se1 0.00058 -0.00148 0.00078
Se2 0.00033 -0.00048 -0.00049
Se3 0.00059 -0.00077 0.00051
Se4 -0.00048 -0.00035 -0.00070
Se5 0.00229 -0.00156 -0.01442
Se6 -0.03248 0.02073 0.01727
Se7 0.00016 -0.00035 -0.00008
Se8 -0.09767 -0.04973 -0.01733
Se9 0.13328 0.03073 0.02117
Se10 0.00162 -0.00125 -0.00148
Br1 -0.00011 0.00064 -0.00003
Br2 -0.00179 -0.00033 0.00029
Br3 0.00000 -0.00029 -0.00001
Br4 0.00125 0.00020 0.00277
Br5 -0.00719 0.00361 -0.01297
Br6 -0.00147 -0.00066 -0.00076

Se9 moved by 0.00468 0.01425 -0.00007; energy -81084.718277
N1 0.00003 0.00094 0.00121
N2 -0.00024 -0.00021 0.00184
N3 0.00025 0.00060 -0.00182
N4 0.00049 -0.00002 0.00012
N5 0.00067 -0.00145 -0.00060
N6 0.00042 -0.00023 0.00030
N7 -0.00072 0.00005 -0.00093
N8 -0.00063 0.00158 0.00062
O1 -0.00092 -0.00042 0.00164
O2 -0.00001 0.00040 -0.00034
O3 -0.00005 0.00003 0.00073
O4 -0.00115 -0.00043 0.00232
O5 0.00037 0.00016 0.00017
O6 0.00177 -0.00248 -0.00119
K1 -0.00008 0.00040 -0.00116
K2 -0.00009 -0.00001 -0.00055
Se1 -0.00023 0.00078 -0.00076
Se2 0.00001 0.00091 -0.00212
Se3 -0.00032 0.00082 0.00099
Se4 0.00058 -0.00032 0.00035
Se5 -0.00097 -0.00372 0.00549
Se6 0.00697 -0.01288 -0.01140
Se7 0.00080 0.00030 -0.00189
Se8 0.06654 0.05019 0.01239
Se9 -0.07601 -0.08621 0.04377
Se10 -0.00198 0.00285 0.00136
Br1 0.00024 -0.00007 0.00023
Br2 0.00060 0.00173 0.00003
Br3 0.00109 -0.00003 0.00070
Br4 0.00026 0.00403 -0.00081
Br5 0.00046 0.04157 -0.05133
Br6 0.00188 0.00113 0.00065

Se9 moved by -0.00468 -0.01425 0.00007; energy -81084.718294
N1 0.00175 -0.00005 -0.00109
N2 -0.00021 -0.00065 0.00170
N3 0.00003 0.00037 -0.00114
N4 -0.00234 -0.00072 -0.00002
N5 0.00002 -0.00087 -0.00083
N6 -0.00016 0.00004 0.00150
N7 0.00060 -0.00010 -0.00137
N8 -0.00025 0.00104 0.00080
O1 0.00003 -0.00025 -0.00005
O2 -0.00044 -0.00045 0.00133
O3 -0.00027 0.00167 -0.00095
O4 0.00007 -0.00037 -0.00140
O5 0.00060 0.00002 -0.00078
O6 -0.00101 0.00179 0.00209
K1 -0.00002 0.00012 0.00074
K2 0.00032 0.00030 0.00066
Se1 0.00043 -0.00075 0.00072
Se2 0.00046 -0.00194 0.00071
Se3 0.00041 -0.00123 0.00005
Se4 -0.00044 0.00055 -0.00096
Se5 0.00257 0.00239 -0.00634
Se6 -0.00775 0.01307 0.01123
Se7 -0.00012 -0.00022 0.00135
Se8 -0.06206 -0.04901 -0.01236
Se9 0.07195 0.08591 -0.04607
Se10 0.00113 -0.00284 -0.00317
Br1 -0.00011 0.00055 -0.00051
Br2 -0.00101 -0.00174 0.00014
Br3 -0.00057 -0.00015 -0.00068
Br4 -0.00069 -0.00372 0.00122
Br5 -0.00078 -0.04197 0.05388
Br6 -0.00214 -0.00082 -0.00035

Se9 moved by 0.00192 0.00359 0.01444; energy -81084.718274
N1 0.00045 0.00006 0.00121
N2 -0.00019 -0.00079 0.00095
N3 0.00011 0.00150 -0.00100
N4 0.00021 0.00091 0.00066
N5 0.00022 -0.00065 -0.00069
N6 -0.00021 0.00016 0.00124
N7 0.00070 -0.00036 -0.00114
N8 -0.00027 0.00081 0.00061
O1 -0.00031 0.00010 -0.00022
O2 -0.00091 -0.00051 -0.00079
O3 -0.00015 0.00110 -0.00063
O4 -0.00017 -0.00069 -0.00087
O5 0.00037 -0.00014 -0.00102
O6 0.00137 -0.00322 -0.00149
K1 -0.00016 -0.00029 0.00119
K2 0.00012 0.00063 0.00085
Se1 -0.00018 0.00060 -0.00030
Se2 0.00003 -0.00110 0.00073
Se3 0.00021 -0.00042 0.00005
Se4 0.00012 0.00095 -0.00011
Se5 0.00227 0.00158 0.00278
Se6 -0.00078 -0.00384 -0.00560
Se7 0.00032 -0.00004 0.00099
Se8 0.04049 0.02081 0.02290
Se9 -0.04705 0.02992 -0.11230
Se10 -0.00195 0.00270 0.00294
Br1 -0.00012 0.00055 -0.00056
Br2 -0.00031 0.00013 -0.00065
Br3 0.00045 0.00005 -0.00041
Br4 -0.00148 -0.00149 0.00166
Br5 0.00441 -0.05097 0.08776
Br6 0.00238 0.00192 0.00130

Se9 moved by -0.00192 -0.00359 -0.01444; energy -81084.718280
N1 0.00129 0.00082 -0.00103
N2 -0.00026 -0.00007 0.00258
N3 0.00017 -0.00050 -0.00196
N4 -0.00199 -0.00160 -0.00056
N5 0.00047 -0.00165 -0.00074
N6 0.00046 -0.00035 0.00057
N7 -0.00080 0.00031 -0.00116
N8 -0.00061 0.00180 0.00080
O1 -0.00058 -0.00077 0.00181
O2 0.00045 0.00048 0.00175
O3 -0.00017 0.00059 0.00040
O4 -0.00089 -0.00013 0.00175
O5 0.00061 0.00032 0.00042
O6 -0.00061 0.00255 0.00239
K1 0.00007 0.00081 -0.00161
K2 0.00011 -0.00034 -0.00073
Se1 0.00036 -0.00059 0.00025
Se2 0.00044 0.00007 -0.00213
Se3 -0.00012 -0.00003 0.00099
Se4 0.00001 -0.00074 -0.00050
Se5 -0.00079 -0.00301 -0.00366
Se6 -0.00006 0.00445 0.00564
Se7 0.00034 0.00011 -0.00152
Se8 -0.03905 -0.02076 -0.02347
Se9 0.04613 -0.02744 0.11040
Se10 0.00115 -0.00269 -0.00469
Br1 0.00024 -0.00006 0.00029
Br2 -0.00011 -0.00016 0.00082
Br3 0.00006 -0.00024 0.00043
Br4 0.00112 0.00181 -0.00127
Br5 -0.00474 0.04864 -0.08515
Br6 -0.00268 -0.00165 -0.00106

Se10 moved by 0.01500 0.00002 -0.00008; energy -81084.716114
N1 0.00099 0.00046 0.00001
N2 -0.00008 -0.00053 0.00169
N3 0.00002 0.00056 -0.00137
N4 -0.00103 -0.00040 0.00002
N5 0.00024 -0.00123 -0.00076
N6 0.00008 -0.00002 0.00083
N7 -0.00007 -0.00008 -0.00115
N8 -0.00029 0.00133 0.00084
O1 -0.00018 -0.00361 0.00755
O2 -0.00100 0.00127 0.00134
O3 0.00016 0.00400 0.00197
O4 0.00512 0.00049 -0.00109
O5 0.00246 0.00054 0.00159
O6 0.31830 -0.14145 -0.15869
K1 -0.00074 0.00089 -0.00158
K2 0.01143 -0.00370 0.00171
Se1 0.01289 -0.00583 0.00917
Se2 0.01344 -0.00367 -0.01052
Se3 0.00295 -0.00476 -0.00228
Se4 0.00379 0.00282 -0.00968
Se5 -0.00403 -0.02407 -0.00522
Se6 -0.00334 -0.00093 0.00027
Se7 -0.00298 0.00028 -0.00155
Se8 0.00331 0.00207 -0.00032
Se9 -0.00242 -0.00134 -0.00095
Se10 -0.39018 0.14589 0.14431
Br1 -0.00021 0.00030 -0.00038
Br2 0.00204 0.00170 0.00080
Br3 -0.00766 -0.00152 -0.00388
Br4 0.00084 0.00547 0.00073
Br5 -0.00006 -0.00017 -0.00010
Br6 0.03624 0.02522 0.02672

Se10 moved by -0.01500 -0.00002 0.00008; energy -81084.716018
N1 0.00079 0.00041 0.00008
N2 -0.00037 -0.00033 0.00184
N3 0.00026 0.00044 -0.00159
N4 -0.00082 -0.00034 0.00006
N5 0.00045 -0.00109 -0.00067
N6 0.00018 -0.00017 0.00097
N7 -0.00003 0.00004 -0.00115
N8 -0.00059 0.00128 0.00057
O1 -0.00072 0.00285 -0.00605
O2 0.00040 -0.00128 -0.00048
O3 -0.00041 -0.00232 -0.00227
O4 -0.00617 -0.00136 0.00197
O5 -0.00145 -0.00038 -0.00218
O6 -0.34004 0.15639 0.17530
K1 0.00065 -0.00042 0.00122
K2 -0.01128 0.00415 -0.00168
Se1 -0.01291 0.00616 -0.00934
Se2 -0.01303 0.00259 0.00901
Se3 -0.00275 0.00430 0.00324
Se4 -0.00368 -0.00251 0.00908
Se5 0.00559 0.02240 0.00451
Se6 0.00259 0.00140 -0.00025
Se7 0.00359 -0.00022 0.00104
Se8 -0.00227 -0.00175 0.00012
Se9 0.00164 0.00064 0.00127
Se10 0.41089 -0.16296 -0.16250
Br1 0.00033 0.00022 0.00010
Br2 -0.00249 -0.00175 -0.00060
Br3 0.00812 0.00140 0.00401
Br4 -0.00113 -0.00502 -0.00026
Br5 -0.00017 0.00076 0.00000
Br6 -0.03516 -0.02354 -0.02533

Se10 moved by 0.00468 0.01425 -0.00007; energy -81084.717898
N1 0.00079 0.00031 0.00013
N2 -0.00020 -0.00079 0.00157
N3 0.00015 0.00081 -0.00133
N4 -0.00083 -0.00036 0.00009
N5 0.00034 -0.00051 -0.00076
N6 0.00028 0.00015 0.00097
N7 -0.00013 -0.00025 -0.00101
N8 -0.00061 0.00085 0.00088
O1 0.00251 0.00458 -0.00538
O2 -0.00292 -0.00250 -0.00131
O3 -0.00136 0.01178 0.00302
O4 -0.00679 0.00095 0.00983
O5 -0.00199 -0.00295 0.00142
O6 -0.04648 0.06668 0.02768
K1 0.00038 0.00572 0.00093
K2 0.00082 -0.00140 -0.00455
Se1 -0.00220 0.05604 -0.01979
Se2 0.00130 -0.01132 0.00300
Se3 0.00960 -0.00881 -0.01547
Se4 -0.00399 -0.00370 0.00270
Se5 -0.00116 0.01595 0.00715
Se6 -0.00145 -0.00005 0.00028
Se7 0.00734 0.00800 -0.01461
Se8 0.00083 0.00118 -0.00114
Se9 0.00022 0.00177 0.00171
Se10 0.01856 -0.17109 -0.02449
Br1 0.00192 -0.00422 0.00103
Br2 0.00073 0.00115 0.00070
Br3 -0.00257 0.00157 -0.00087
Br4 -0.00160 -0.00507 -0.00045
Br5 -0.00042 0.00000 -0.00017
Br6 0.02894 0.03550 0.02827

Se10 moved by -0.00468 -0.01425 0.00007; energy -81084.717897
N1 0.00098 0.00056 -0.00003
N2 -0.00024 -0.00008 0.00196
N3 0.00013 0.00019 -0.00162
N4 -0.00103 -0.00038 -0.00002
N5 0.00036 -0.00180 -0.00068
N6 -0.00002 -0.00035 0.00083
N7 0.00002 0.00021 -0.00129
N8 -0.00026 0.00176 0.00053
O1 -0.00325 -0.00553 0.00678
O2 0.00248 0.00248 0.00223
O3 0.00104 -0.01000 -0.00326
O4 0.00556 -0.00151 -0.00903
O5 0.00294 0.00313 -0.00201
O6 0.04854 -0.06924 -0.02734
K1 -0.00046 -0.00523 -0.00135
K2 -0.00055 0.00164 0.00473
Se1 0.00302 -0.05815 0.02151
Se2 -0.00091 0.01024 -0.00433
Se3 -0.00950 0.00833 0.01665
Se4 0.00411 0.00413 -0.00355
Se5 0.00256 -0.01732 -0.00789
Se6 0.00072 0.00055 -0.00023
Se7 -0.00655 -0.00785 0.01387
Se8 0.00023 -0.00091 0.00094
Se9 -0.00100 -0.00248 -0.00135
Se10 -0.02356 0.17319 0.02011
Br1 -0.00180 0.00472 -0.00131
Br2 -0.00114 -0.00118 -0.00050
Br3 0.00293 -0.00183 0.00081
Br4 0.00126 0.00544 0.00091
Br5 0.00019 0.00060 0.00004
Br6 -0.02673 -0.03335 -0.02610

Se10 moved by 0.00192 0.00359 0.01444; energy -81084.717226
N1 0.00118 0.00062 0.00005
N2 -0.00024 -0.00058 0.00137
N3 0.00007 0.00063 -0.00095
N4 -0.00109 -0.00062 0.00003
N5 0.00043 -0.00103 -0.00093
N6 0.00003 0.00009 0.00075
N7 -0.00009 -0.00016 -0.00084
N8 -0.00042 0.00131 0.00087
O1 -0.00085 -0.00219 0.00596
O2 -0.00073 -0.00296 0.00260
O3 0.00268 0.00384 -0.00039
O4 0.00228 0.00233 0.00064
O5 0.00375 0.00163 0.00205
O6 -0.15829 0.08740 0.13031
K1 0.00002 0.00368 -0.00422
K2 0.00187 -0.00307 -0.00730
Se1 0.00680 -0.01654 0.02785
Se2 -0.00178 0.00111 0.00371
Se3 -0.01004 -0.00451 0.02840
Se4 0.00425 -0.00196 0.00603
Se5 0.00161 0.01532 -0.00104
Se6 -0.00049 0.00079 0.00032
Se7 -0.00618 -0.00606 0.00590
Se8 -0.00140 0.00076 0.00085
Se9 0.00028 0.00222 0.00371
Se10 0.13373 -0.10920 -0.24613
Br1 0.00010 0.00041 -0.00048
Br2 -0.00091 0.00028 -0.00095
Br3 -0.00434 0.00009 -0.00004
Br4 -0.00219 -0.00411 -0.00052
Br5 -0.00009 0.00089 -0.00187
Br6 0.03007 0.02958 0.04428

Se10 moved by -0.00192 -0.00359 -0.01444; energy -81084.717263
N1 0.00060 0.00024 0.00005
N2 -0.00021 -0.00029 0.00217
N3 0.00021 0.00038 -0.00201
N4 -0.00077 -0.00011 0.00005
N5 0.00026 -0.00128 -0.00049
N6 0.00023 -0.00029 0.00105
N7 -0.00002 0.00012 -0.00146
N8 -0.00046 0.00130 0.00053
O1 0.00002 0.00143 -0.00457
O2 0.00025 0.00295 -0.00168
O3 -0.00302 -0.00218 0.00009
O4 -0.00338 -0.00306 0.00016
O5 -0.00276 -0.00144 -0.00265
O6 0.15296 -0.08571 -0.12918
K1 -0.00012 -0.00320 0.00384
K2 -0.00163 0.00336 0.00752
Se1 -0.00656 0.01586 -0.02742
Se2 0.00227 -0.00220 -0.00517
Se3 0.01001 0.00394 -0.02693
Se4 -0.00411 0.00226 -0.00678
Se5 -0.00010 -0.01689 0.00015
Se6 -0.00025 -0.00029 -0.00025
Se7 0.00687 0.00614 -0.00648
Se8 0.00246 -0.00043 -0.00107
Se9 -0.00108 -0.00297 -0.00338
Se10 -0.13054 0.10608 0.24226
Br1 0.00001 0.00012 0.00020
Br2 0.00045 -0.00035 0.00121
Br3 0.00490 -0.00029 0.00005
Br4 0.00183 0.00447 0.00098
Br5 -0.00014 -0.00028 0.00173
Br6 -0.02821 -0.02743 -0.04248

Br1 moved by 0.01500 0.00002 -0.00008; energy -81084.718824
N1 0.00166 0.00020 -0.00074
N2 0.00361 -0.00170 0.00181
N3 0.00002 -0.00011 -0.00035
N4 -0.00093 -0.00096 -0.00043
N5 0.00032 -0.00086 -0.00062
N6 0.00035 0.00080 0.00092
N7 -0.00005 -0.00013 -0.00098
N8 -0.00031 0.00113 0.00046
O1 -0.00002 -0.00336 0.00012
O2 -0.00049 0.00088 -0.00049
O3 0.00106 -0.00401 -0.00103
O4 -0.01002 0.00136 0.00942
O5 0.01633 -0.00519 0.00638
O6 0.00064 -0.00089 0.00060
K1 -0.00141 -0.00122 -0.00074
K2 -0.00068 -0.00015 0.00041
Se1 0.00007 -0.00010 0.00022
Se2 0.00055 0.00456 0.00023
Se3 -0.00012 -0.00027 0.00050
Se4 0.00045 0.00049 -0.00048
Se5 0.00241 -0.00246 -0.00168
Se6 -0.00063 0.00031 0.00018
Se7 0.02242 -0.02208 -0.00932
Se8 0.00024 0.00019 0.00006
Se9 -0.00022 -0.00024 -0.00006
Se10 -0.00068 0.00207 -0.00125
Br1 -0.03352 0.03107 -0.00408
Br2 -0.00043 -0.00027 0.00026
Br3 -0.00005 0.00028 -0.00014
Br4 -0.00008 0.00060 0.00048
Br5 -0.00016 0.00021 0.00019
Br6 -0.00034 -0.00014 0.00018

Br1 moved by -0.01500 -0.00002 0.00008; energy -81084.718824
N1 0.00012 0.00066 0.00082
N2 -0.00417 0.00090 0.00173
N3 0.00025 0.00115 -0.00269
N4 -0.00093 0.00020 0.00049
N5 0.00037 -0.00145 -0.00081
N6 -0.00009 -0.00101 0.00089
N7 -0.00007 0.00009 -0.00133
N8 -0.00057 0.00147 0.00095
O1 -0.00087 0.00274 0.00147
O2 0.00003 -0.00093 0.00146
O3 -0.00140 0.00574 0.00081
O4 0.00889 -0.00207 -0.00855
O5 -0.01503 0.00506 -0.00687
O6 0.00013 0.00017 0.00028
K1 0.00124 0.00176 0.00039
K2 0.00090 0.00046 -0.00030
Se1 0.00011 0.00013 -0.00028
Se2 -0.00013 -0.00564 -0.00162
Se3 0.00021 -0.00017 0.00053
Se4 -0.00033 -0.00030 -0.00013
Se5 -0.00087 0.00118 0.00087
Se6 -0.00011 0.00019 -0.00013
Se7 -0.02144 0.02141 0.00892
Se8 0.00082 0.00012 -0.00026
Se9 -0.00056 -0.00049 0.00041
Se10 -0.00013 -0.00200 -0.00040
Br1 0.03331 -0.02974 0.00358
Br2 0.00001 0.00028 -0.00009
Br3 0.00060 -0.00046 0.00017
Br4 -0.00032 -0.00034 -0.00003
Br5 -0.00006 0.00040 -0.00033
Br6 0.00009 0.00046 0.00009

Br1 moved by 0.00468 0.01425 -0.00007; energy -81084.718740
N1 0.00086 0.00096 0.00067
N2 -0.00155 -0.00020 0.00169
N3 0.00009 0.00072 -0.00155
N4 -0.00131 -0.00059 -0.00004
N5 0.00052 -0.00147 -0.00104
N6 0.00075 0.00149 0.00081
N7 -0.00001 -0.00006 -0.00056
N8 -0.00051 0.00193 0.00076
O1 -0.00146 0.00389 0.00199
O2 -0.00066 -0.00067 -0.00056
O3 -0.00238 0.00856 0.00097
O4 0.00254 0.00899 -0.01666
O5 -0.00488 -0.01362 -0.00588
O6 0.00004 0.00057 0.00044
K1 0.00097 0.00217 -0.00277
K2 -0.00062 -0.00162 0.00101
Se1 0.00011 0.00029 -0.00048
Se2 0.00132 -0.00609 -0.00103
Se3 0.00030 -0.00013 0.00041
Se4 -0.00042 -0.00048 -0.00007
Se5 0.00108 0.00222 0.00268
Se6 -0.00011 0.00012 -0.00048
Se7 -0.01331 0.04685 0.01055
Se8 0.00090 0.00023 -0.00029
Se9 -0.00071 -0.00051 0.00049
Se10 -0.00045 -0.00380 0.00026
Br1 0.01817 -0.05291 0.00760
Br2 0.00002 0.00041 -0.00034
Br3 0.00116 0.00252 0.00108
Br4 -0.00058 -0.00083 0.00058
Br5 -0.00007 0.00042 -0.00042
Br6 0.00021 0.00063 0.00023

Br1 moved by -0.00468 -0.01425 0.00007; energy -81084.718728
N1 0.00092 -0.00009 -0.00057
N2 0.00113 -0.00069 0.00183
N3 0.00018 0.00029 -0.00140
N4 -0.00055 -0.00015 0.00012
N5 0.00018 -0.00084 -0.00041
N6 -0.00053 -0.00176 0.00098
N7 -0.00010 0.00001 -0.00176
N8 -0.00036 0.00070 0.00064
O1 0.00053 -0.00450 -0.00035
O2 0.00017 0.00063 0.00150
O3 0.00203 -0.00676 -0.00116
O4 -0.00359 -0.01003 0.01785
O5 0.00586 0.01407 0.00533
O6 0.00073 -0.00128 0.00045
K1 -0.00107 -0.00161 0.00238
K2 0.00084 0.00188 -0.00087
Se1 0.00008 -0.00027 0.00042
Se2 -0.00085 0.00510 -0.00037
Se3 -0.00022 -0.00031 0.00062
Se4 0.00055 0.00069 -0.00054
Se5 0.00050 -0.00352 -0.00348
Se6 -0.00063 0.00038 0.00053
Se7 0.01499 -0.04823 -0.01105
Se8 0.00015 0.00007 0.00010
Se9 -0.00006 -0.00022 -0.00015
Se10 -0.00038 0.00390 -0.00199
Br1 -0.01903 0.05460 -0.00830
Br2 -0.00044 -0.00042 0.00052
Br3 -0.00058 -0.00264 -0.00102
Br4 0.00018 0.00109 -0.00013
Br5 -0.00016 0.00019 0.00028
Br6 -0.00045 -0.00030 0.00005

Br1 moved by 0.00192 0.00359 0.01444; energy -81084.718958
N1 0.00003 0.00183 0.00154
N2 0.00055 -0.00084 0.00173
N3 0.00053 0.00026 -0.00106
N4 -0.00154 -0.00028 0.00050
N5 0.00037 -0.00128 -0.00075
N6 0.00045 0.00066 0.00121
N7 -0.00002 0.00010 -0.00118
N8 -0.00056 0.00122 0.00107
O1 -0.00092 0.00106 0.00090
O2 0.00012 -0.00096 0.00213
O3 -0.00084 0.00267 -0.00049
O4 0.00375 -0.01226 -0.00179
O5 0.00485 -0.00942 -0.00431
O6 0.00045 -0.00057 0.00046
K1 -0.00160 0.00005 0.00065
K2 0.00038 0.00043 0.00056
Se1 0.00015 -0.00011 0.00005
Se2 0.00086 -0.00047 -0.00026
Se3 0.00000 -0.00018 0.00039
Se4 0.00034 0.00044 -0.00052
Se5 -0.00015 0.00120 -0.00229
Se6 -0.00032 0.00018 0.00033
Se7 -0.00525 0.01760 0.01595
Se8 0.00063 0.00006 -0.00030
Se9 -0.00057 0.00001 -0.00027
Se10 -0.00067 0.00043 -0.00119
Br1 -0.00064 -0.00262 -0.01526
Br2 -0.00043 -0.00028 0.00014
Br3 0.00021 0.00097 0.00008
Br4 -0.00003 -0.00013 0.00149
Br5 -0.00009 0.00008 0.00040
Br6 -0.00005 0.00012 0.00012

Br1 moved by -0.00192 -0.00359 -0.01444; energy -81084.718959
N1 0.00178 -0.00103 -0.00152
N2 -0.00101 -0.00003 0.00180
N3 -0.00025 0.00076 -0.00190
N4 -0.00027 -0.00047 -0.00045
N5 0.00033 -0.00103 -0.00069
N6 -0.00020 -0.00087 0.00058
N7 -0.00010 -0.00016 -0.00113
N8 -0.00032 0.00139 0.00034
O1 0.00001 -0.00172 0.00070
O2 -0.00060 0.00089 -0.00116
O3 0.00050 -0.00094 0.00028
O4 -0.00480 0.01141 0.00257
O5 -0.00391 0.00956 0.00363
O6 0.00032 -0.00014 0.00042
K1 0.00148 0.00048 -0.00105
K2 -0.00015 -0.00015 -0.00044
Se1 0.00003 0.00014 -0.00011
Se2 -0.00038 -0.00056 -0.00121
Se3 0.00008 -0.00026 0.00064
Se4 -0.00022 -0.00024 -0.00008
Se5 0.00169 -0.00245 0.00148
Se6 -0.00041 0.00032 -0.00029
Se7 0.00582 -0.01734 -0.01641
Se8 0.00042 0.00025 0.00011
Se9 -0.00022 -0.00074 0.00061
Se10 -0.00014 -0.00036 -0.00047
Br1 0.00087 0.00299 0.01513
Br2 0.00002 0.00029 0.00003
Br3 0.00034 -0.00113 -0.00004
Br4 -0.00035 0.00038 -0.00098
Br5 -0.00014 0.00053 -0.00053
Br6 -0.00020 0.00021 0.00015

Br2 moved by 0.01500 0.00002 -0.00008; energy -81084.718721
N1 0.00242 -0.00027 0.00132
N2 -0.00031 -0.00006 0.00140
N3 0.00046 -0.00022 -0.00151
N4 -0.00031 -0.00040 -0.00018
N5 0.00048 -0.00108 -0.00061
N6 -0.00007 -0.00039 0.00061
N7 0.00032 0.00060 -0.00101
N8 -0.00059 0.00142 0.00037
O1 -0.00015 -0.00044 0.00029
O2 -0.00006 -0.00005 0.00060
O3 -0.00003 0.00109 -0.00036
O4 -0.00040 0.00028 -0.00037
O5 0.00053 0.00024 -0.00053
O6 0.00109 -0.00065 0.00141
K1 -0.00001 0.00040 0.00005
K2 0.00008 -0.00003 0.00045
Se1 0.00010 0.00211 0.00155
Se2 0.00005 -0.00073 -0.00045
Se3 0.01834 0.00539 -0.00515
Se4 0.02011 0.02898 -0.03217
Se5 0.00049 -0.00143 -0.00081
Se6 -0.00049 0.00054 0.00021
Se7 0.00028 -0.00066 0.00052
Se8 0.00185 0.00154 0.00052
Se9 0.00119 -0.00006 -0.00022
Se10 0.00184 0.00028 -0.00189
Br1 -0.00016 0.00056 -0.00042
Br2 -0.04668 -0.03809 0.03692
Br3 0.00002 -0.00021 -0.00018
Br4 0.00020 0.00057 0.00017
Br5 0.00003 0.00034 0.00025
Br6 -0.00062 0.00042 -0.00072

Br2 moved by -0.01500 -0.00002 0.00008; energy -81084.718729
N1 -0.00063 0.00111 -0.00119
N2 -0.00014 -0.00081 0.00213
N3 -0.00018 0.00123 -0.00143
N4 -0.00156 -0.00035 0.00030
N5 0.00021 -0.00123 -0.00082
N6 0.00033 0.00021 0.00120
N7 -0.00043 -0.00066 -0.00130
N8 -0.00028 0.00121 0.00104
O1 -0.00074 -0.00022 0.00130
O2 -0.00041 0.00000 0.00036
O3 -0.00029 0.00060 0.00014
O4 -0.00067 -0.00111 0.00126
O5 0.00044 -0.00006 -0.00008
O6 -0.00032 -0.00005 -0.00055
K1 -0.00009 0.00010 -0.00046
K2 0.00014 0.00033 -0.00034
Se1 0.00009 -0.00205 -0.00162
Se2 0.00042 -0.00029 -0.00094
Se3 -0.01819 -0.00567 0.00595
Se4 -0.01970 -0.02774 0.03052
Se5 0.00107 0.00015 0.00000
Se6 -0.00024 -0.00006 -0.00018
Se7 0.00040 0.00073 -0.00105
Se8 -0.00082 -0.00127 -0.00072
Se9 -0.00200 -0.00071 0.00056
Se10 -0.00268 -0.00019 0.00023
Br1 0.00028 -0.00007 0.00015
Br2 0.04595 0.03698 -0.03551
Br3 0.00051 0.00002 0.00020
Br4 -0.00060 -0.00030 0.00028
Br5 -0.00026 0.00026 -0.00039
Br6 0.00038 -0.00010 0.00101

Br2 moved by 0.00468 0.01425 -0.00007; energy -81084.718426
N1 0.00162 0.00150 -0.00011
N2 -0.00027 -0.00050 0.00222
N3 -0.00020 0.00100 -0.00137
N4 -0.00092 -0.00112 -0.00052
N5 0.00058 -0.00108 -0.00069
N6 -0.00001 -0.00033 0.00072
N7 0.00022 0.00040 -0.00109
N8 -0.00083 0.00150 0.00030
O1 0.00003 -0.00063 -0.00003
O2 0.00003 0.00007 0.00059
O3 0.00005 0.00122 -0.00062
O4 -0.00021 0.00071 -0.00105
O5 0.00050 0.00040 -0.00077
O6 0.00173 -0.00126 0.00100
K1 0.00006 0.00057 0.00025
K2 0.00009 -0.00021 0.00075
Se1 -0.00158 0.00051 0.00050
Se2 -0.00002 -0.00071 -0.00021
Se3 0.02122 -0.00085 0.00203
Se4 0.02541 0.07014 -0.06934
Se5 -0.00004 -0.00251 -0.00098
Se6 -0.00077 0.00113 0.00063
Se7 0.00016 -0.00133 0.00131
Se8 0.00314 0.00134 0.00047
Se9 0.00042 0.00133 -0.00025
Se10 0.00191 0.00077 -0.00122
Br1 -0.00028 0.00085 -0.00060
Br2 -0.05121 -0.07422 0.06792
Br3 -0.00010 -0.00029 -0.00037
Br4 0.00034 0.00164 0.00117
Br5 0.00016 0.00017 0.00040
Br6 -0.00119 -0.00023 -0.00102

Br2 moved by -0.00468 -0.01425 0.00007; energy -81084.718444
N1 0.00013 -0.00064 0.00019
N2 -0.00018 -0.00036 0.00131
N3 0.00047 0.00000 -0.00158
N4 -0.00096 0.00040 0.00063
N5 0.00012 -0.00124 -0.00074
N6 0.00028 0.00015 0.00110
N7 -0.00034 -0.00048 -0.00121
N8 -0.00004 0.00114 0.00112
O1 -0.00092 -0.00004 0.00161
O2 -0.00051 -0.00011 0.00036
O3 -0.00037 0.00047 0.00040
O4 -0.00085 -0.00153 0.00194
O5 0.00047 -0.00022 0.00016
O6 -0.00090 0.00054 -0.00021
K1 -0.00016 -0.00007 -0.00065
K2 0.00014 0.00051 -0.00063
Se1 0.00183 -0.00050 -0.00053
Se2 0.00049 -0.00031 -0.00118
Se3 -0.02109 0.00043 -0.00107
Se4 -0.02296 -0.06736 0.06493
Se5 0.00160 0.00122 0.00019
Se6 0.00005 -0.00067 -0.00061
Se7 0.00052 0.00139 -0.00184
Se8 -0.00213 -0.00106 -0.00069
Se9 -0.00128 -0.00212 0.00059
Se10 -0.00278 -0.00063 -0.00044
Br1 0.00040 -0.00035 0.00032
Br2 0.04850 0.07175 -0.06386
Br3 0.00063 0.00011 0.00039
Br4 -0.00074 -0.00138 -0.00073
Br5 -0.00040 0.00043 -0.00054
Br6 0.00096 0.00054 0.00131

Br2 moved by 0.00192 0.00359 0.01444; energy -81084.718800
N1 0.00141 -0.00081 0.00082
N2 -0.00003 -0.00101 0.00254
N3 -0.00058 0.00179 -0.00150
N4 -0.00052 0.00011 0.00049
N5 0.00005 -0.00132 -0.00046
N6 0.00022 -0.00001 0.00127
N7 -0.00021 -0.00025 -0.00132
N8 0.00019 0.00179 0.00036
O1 -0.00069 -0.00017 0.00152
O2 -0.00065 0.00005 0.00032
O3 -0.00021 0.00056 0.00019
O4 -0.00074 -0.00106 0.00118
O5 0.00054 -0.00006 -0.00001
O6 -0.00314 -0.00254 0.00232
K1 -0.00005 0.00002 -0.00058
K2 0.00012 0.00047 -0.00041
Se1 0.00027 -0.00174 0.00416
Se2 0.00032 -0.00035 -0.00128
Se3 -0.00264 0.00276 -0.00313
Se4 -0.01698 -0.03664 0.04306
Se5 0.00112 -0.00017 0.00039
Se6 -0.00063 0.00075 -0.00086
Se7 0.00036 0.00073 -0.00116
Se8 0.00224 0.00151 0.00228
Se9 -0.00030 0.00010 -0.00065
Se10 0.00094 0.00061 -0.00225
Br1 0.00014 -0.00009 -0.00011
Br2 0.01917 0.03450 -0.04908
Br3 0.00049 0.00004 0.00034
Br4 -0.00063 0.00043 0.00147
Br5 0.00023 0.00053 -0.00037
Br6 0.00018 -0.00056 0.00048

Br2 moved by -0.00192 -0.00359 -0.01444; energy -81084.718799
N1 0.00037 0.00163 -0.00072
N2 -0.00042 0.00013 0.00101
N3 0.00083 -0.00074 -0.00144
N4 -0.00133 -0.00084 -0.00038
N5 0.00063 -0.00098 -0.00096
N6 0.00005 -0.00017 0.00054
N7 0.00009 0.00018 -0.00098
N8 -0.00102 0.00083 0.00105
O1 -0.00021 -0.00049 0.00006
O2 0.00019 -0.00010 0.00064
O3 -0.00012 0.00113 -0.00041
O4 -0.00033 0.00023 -0.00027
O5 0.00043 0.00023 -0.00059
O6 0.00394 0.00185 -0.00148
K1 -0.00005 0.00049 0.00016
K2 0.00011 -0.00017 0.00052
Se1 -0.00012 0.00178 -0.00432
Se2 0.00015 -0.00068 -0.00013
Se3 0.00261 -0.00322 0.00418
Se4 0.01783 0.03785 -0.04378
Se5 0.00042 -0.00112 -0.00124
Se6 -0.00011 -0.00024 0.00091
Se7 0.00031 -0.00064 0.00061
Se8 -0.00122 -0.00125 -0.00249
Se9 -0.00045 -0.00082 0.00102
Se10 -0.00180 -0.00053 0.00058
Br1 -0.00001 0.00057 -0.00016
Br2 -0.02016 -0.03544 0.04945
Br3 0.00005 -0.00023 -0.00031
Br4 0.00025 -0.00021 -0.00109
Br5 -0.00047 0.00008 0.00022
Br6 -0.00041 0.00088 -0.00019

Br3 moved by 0.01500 0.00002 -0.00008; energy -81084.718662
N1 0.00079 0.00039 0.00007
N2 0.00083 -0.00242 0.00177
N3 0.00002 0.00124 -0.00262
N4 -0.00085 -0.00033 0.00003
N5 0.00006 -0.00164 -0.00043
N6 -0.00007 -0.00003 0.00099
N7 0.00015 -0.00006 -0.00128
N8 -0.00027 0.00173 0.00075
O1 0.01648 0.00411 -0.01646
O2 -0.00054 -0.00006 -0.00005
O3 0.00672 -0.01585 -0.00297
O4 0.00101 0.00065 -0.00205
O5 0.00059 -0.00117 -0.00105
O6 0.00195 0.00118 0.00123
K1 -0.00018 -0.00357 0.00110
K2 0.00325 -0.00323 0.00109
Se1 -0.00057 -0.00142 0.00351
Se2 0.03218 0.00654 0.02792
Se3 0.00069 -0.00016 -0.00018
Se4 0.00064 0.00028 -0.00064
Se5 0.00122 -0.00132 0.00049
Se6 -0.00024 0.00011 -0.00015
Se7 -0.00184 0.00202 0.00200
Se8 0.00033 0.00010 -0.00014
Se9 -0.00012 0.00042 0.00015
Se10 -0.00823 -0.00032 -0.00460
Br1 -0.00027 0.00128 -0.00041
Br2 -0.00045 -0.00030 0.00042
Br3 -0.05480 0.00963 -0.01115
Br4 -0.00002 0.00063 -0.00020
Br5 -0.00031 0.00001 0.00040
Br6 0.00188 0.00154 0.00249

Br3 moved by -0.01500 -0.00002 0.00008; energy -81084.718640
N1 0.00099 0.00047 0.00003
N2 -0.00129 0.00153 0.00175
N3 0.00027 -0.00023 -0.00035
N4 -0.00101 -0.00042 0.00005
N5 0.00065 -0.00067 -0.00100
N6 0.00034 -0.00017 0.00080
N7 -0.00026 0.00002 -0.00101
N8 -0.00061 0.00088 0.00065
O1 -0.01754 -0.00494 0.01839
O2 0.00008 0.00001 0.00100
O3 -0.00718 0.01801 0.00274
O4 -0.00209 -0.00146 0.00292
O5 0.00039 0.00136 0.00044
O6 -0.00131 -0.00189 -0.00036
K1 0.00018 0.00393 -0.00145
K2 -0.00303 0.00362 -0.00095
Se1 0.00076 0.00141 -0.00356
Se2 -0.03435 -0.00779 -0.03042
Se3 -0.00060 -0.00028 0.00121
Se4 -0.00051 -0.00007 0.00003
Se5 0.00032 -0.00002 -0.00132
Se6 -0.00048 0.00039 0.00018
Se7 0.00253 -0.00203 -0.00253
Se8 0.00071 0.00021 -0.00005
Se9 -0.00065 -0.00115 0.00020
Se10 0.00755 0.00031 0.00275
Br1 0.00038 -0.00076 0.00014
Br2 0.00003 0.00030 -0.00024
Br3 0.05805 -0.00973 0.01197
Br4 -0.00036 -0.00034 0.00067
Br5 0.00008 0.00060 -0.00054
Br6 -0.00204 -0.00114 -0.00212

Br3 moved by 0.00468 0.01425 -0.00007; energy -81084.718841
N1 0.00088 0.00039 0.00003
N2 -0.00113 0.00062 0.00220
N3 0.00027 0.00027 -0.00119
N4 -0.00092 -0.00033 0.00007
N5 0.00009 -0.00123 -0.00061
N6 -0.00005 0.00058 0.00116
N7 0.00002 -0.00032 -0.00152
N8 -0.00031 0.00141 0.00064
O1 0.00694 -0.00062 -0.00655
O2 -0.00008 0.00056 0.00046
O3 -0.00979 -0.00585 -0.00613
O4 0.00107 0.00140 -0.00110
O5 0.00027 0.00061 -0.00081
O6 0.00278 0.00186 0.00291
K1 -0.00407 0.00524 -0.00102
K2 -0.00201 0.00734 0.00179
Se1 -0.00025 -0.00107 0.00142
Se2 0.01683 0.01532 0.01421
Se3 0.00013 -0.00024 0.00025
Se4 0.00050 0.00042 -0.00076
Se5 0.00006 -0.00282 -0.00084
Se6 -0.00020 0.00042 -0.00028
Se7 -0.00039 -0.00208 0.00193
Se8 0.00033 0.00010 -0.00004
Se9 -0.00011 -0.00012 0.00028
Se10 -0.00426 0.00210 -0.00217
Br1 0.00028 0.00300 0.00014
Br2 -0.00039 -0.00025 0.00038
Br3 -0.00794 -0.03014 -0.00631
Br4 0.00075 0.00217 -0.00016
Br5 -0.00021 0.00030 0.00008
Br6 0.00093 0.00095 0.00159

Br3 moved by -0.00468 -0.01425 0.00007; energy -81084.718842
N1 0.00090 0.00047 0.00007
N2 0.00070 -0.00149 0.00132
N3 0.00001 0.00074 -0.00177
N4 -0.00094 -0.00041 0.00001
N5 0.00060 -0.00109 -0.00082
N6 0.00030 -0.00076 0.00063
N7 -0.00013 0.00028 -0.00079
N8 -0.00057 0.00120 0.00077
O1 -0.00783 -0.00002 0.00806
O2 -0.00039 -0.00060 0.00049
O3 0.00956 0.00751 0.00594
O4 -0.00210 -0.00219 0.00196
O5 0.00071 -0.00043 0.00020
O6 -0.00199 -0.00254 -0.00197
K1 0.00413 -0.00490 0.00068
K2 0.00208 -0.00662 -0.00157
Se1 0.00043 0.00107 -0.00146
Se2 -0.01666 -0.01637 -0.01562
Se3 -0.00004 -0.00020 0.00078
Se4 -0.00037 -0.00022 0.00015
Se5 0.00149 0.00151 0.00003
Se6 -0.00054 0.00008 0.00032
Se7 0.00103 0.00216 -0.00243
Se8 0.00072 0.00021 -0.00016
Se9 -0.00066 -0.00060 0.00005
Se10 0.00342 -0.00201 0.00046
Br1 -0.00021 -0.00256 -0.00044
Br2 -0.00003 0.00025 -0.00020
Br3 0.00872 0.02970 0.00615
Br4 -0.00115 -0.00193 0.00065
Br5 -0.00002 0.00030 -0.00021
Br6 -0.00115 -0.00060 -0.00127

Br3 moved by 0.00192 0.00359 0.01444; energy -81084.718908
N1 0.00084 0.00036 0.00002
N2 -0.00142 0.00107 0.00276
N3 0.00019 0.00047 -0.00122
N4 -0.00092 -0.00031 0.00009
N5 0.00061 -0.00147 -0.00063
N6 0.00014 -0.00032 0.00093
N7 -0.00001 0.00014 -0.00124
N8 -0.00060 0.00159 0.00067
O1 -0.00151 -0.00062 -0.01378
O2 -0.00059 0.00030 0.00002
O3 -0.00259 -0.00725 -0.00758
O4 0.00068 0.00045 -0.00201
O5 0.00018 -0.00016 -0.00116
O6 0.00355 0.00333 0.00353
K1 -0.00052 -0.00036 0.00066
K2 -0.00015 0.00322 0.00204
Se1 0.00051 -0.00099 0.00261
Se2 0.02113 0.00826 0.03052
Se3 0.00053 -0.00037 -0.00034
Se4 0.00055 0.00057 -0.00110
Se5 0.00140 -0.00125 0.00053
Se6 -0.00047 0.00001 0.00010
Se7 -0.00029 -0.00028 0.00193
Se8 0.00050 0.00010 -0.00017
Se9 -0.00028 0.00043 -0.00040
Se10 -0.00557 0.00094 -0.00099
Br1 -0.00005 0.00211 -0.00028
Br2 -0.00045 -0.00041 0.00061
Br3 -0.01572 -0.00993 -0.01842
Br4 -0.00067 -0.00061 0.00015
Br5 -0.00014 -0.00012 0.00062
Br6 0.00114 0.00108 0.00153

Br3 moved by -0.00192 -0.00359 -0.01444; energy -81084.718908
N1 0.00093 0.00050 0.00008
N2 0.00101 -0.00197 0.00075
N3 0.00010 0.00053 -0.00176
N4 -0.00094 -0.00043 -0.00001
N5 0.00006 -0.00084 -0.00082
N6 0.00012 0.00012 0.00086
N7 -0.00011 -0.00018 -0.00106
N8 -0.00027 0.00102 0.00074
O1 0.00080 -0.00005 0.01539
O2 0.00011 -0.00034 0.00091
O3 0.00239 0.00895 0.00740
O4 -0.00173 -0.00126 0.00286
O5 0.00080 0.00034 0.00055
O6 -0.00274 -0.00391 -0.00253
K1 0.00040 0.00089 -0.00106
K2 0.00038 -0.00287 -0.00191
Se1 -0.00030 0.00099 -0.00262
Se2 -0.02126 -0.00934 -0.03207
Se3 -0.00044 -0.00007 0.00136
Se4 -0.00042 -0.00036 0.00047
Se5 0.00016 -0.00007 -0.00133
Se6 -0.00027 0.00049 -0.00006
Se7 0.00094 0.00035 -0.00243
Se8 0.00055 0.00020 -0.00003
Se9 -0.00049 -0.00115 0.00074
Se10 0.00474 -0.00085 -0.00069
Br1 0.00016 -0.00162 0.00000
Br2 0.00003 0.00040 -0.00043
Br3 0.01647 0.00961 0.01841
Br4 0.00027 0.00087 0.00030
Br5 -0.00009 0.00073 -0.00075
Br6 -0.00134 -0.00072 -0.00121

Br4 moved by 0.01500 0.00002 -0.00008; energy -81084.718819
N1 0.00087 0.00045 0.00008
N2 -0.00022 -0.00041 0.00178
N3 0.00011 0.00044 -0.00153
N4 -0.00091 -0.00040 0.00001
N5 0.00034 -0.00107 -0.00068
N6 0.00013 -0.00007 0.00088
N7 -0.00006 -0.00005 -0.00109
N8 -0.00038 0.00123 0.00071
O1 -0.00051 -0.00022 0.00096
O2 0.01329 0.01406 0.00731
O3 -0.00028 0.00137 0.00006
O4 -0.00144 -0.00051 0.00211
O5 0.00031 -0.00075 -0.00078
O6 -0.00001 0.00079 0.00138
K1 0.00087 0.00082 -0.00296
K2 -0.00012 -0.00071 -0.00092
Se1 0.00083 -0.00038 -0.00094
Se2 0.00091 -0.00106 -0.00004
Se3 -0.00037 -0.00013 0.00089
Se4 0.00052 0.00013 0.00074
Se5 0.01826 0.01154 0.00142
Se6 0.00259 0.00389 -0.00736
Se7 0.00140 0.00117 -0.00066
Se8 -0.00157 0.00152 0.00020
Se9 -0.00186 0.00063 -0.00127
Se10 0.00058 -0.00180 -0.00262
Br1 0.00019 -0.00019 0.00012
Br2 0.00019 0.00043 -0.00054
Br3 0.00042 0.00086 -0.00075
Br4 -0.03360 -0.03208 0.00068
Br5 0.00068 -0.00115 0.00239
Br6 -0.00116 0.00163 0.00045

Br4 moved by -0.01500 -0.00002 0.00008; energy -81084.718823
N1 0.00090 0.00042 0.00002
N2 -0.00023 -0.00046 0.00175
N3 0.00017 0.00056 -0.00143
N4 -0.00095 -0.00035 0.00007
N5 0.00036 -0.00125 -0.00075
N6 0.00013 -0.00012 0.00091
N7 -0.00005 0.00001 -0.00120
N8 -0.00049 0.00138 0.00070
O1 -0.00038 -0.00043 0.00063
O2 -0.01415 -0.01454 -0.00654
O3 -0.00005 0.00032 -0.00028
O4 0.00036 -0.00031 -0.00119
O5 0.00065 0.00092 0.00015
O6 0.00078 -0.00147 -0.00049
K1 -0.00085 -0.00032 0.00243
K2 0.00034 0.00102 0.00104
Se1 -0.00068 0.00042 0.00090
Se2 -0.00042 0.00004 -0.00137
Se3 0.00042 -0.00030 0.00016
Se4 -0.00038 0.00011 -0.00133
Se5 -0.01688 -0.01352 -0.00218
Se6 -0.00329 -0.00345 0.00739
Se7 -0.00071 -0.00109 0.00014
Se8 0.00262 -0.00123 -0.00040
Se9 0.00104 -0.00133 0.00155
Se10 -0.00138 0.00189 0.00091
Br1 -0.00006 0.00068 -0.00039
Br2 -0.00060 -0.00043 0.00070
Br3 0.00009 -0.00104 0.00076
Br4 0.03372 0.03343 0.00004
Br5 -0.00090 0.00173 -0.00248
Br6 0.00090 -0.00132 -0.00018

Br4 moved by 0.00468 0.01425 -0.00007; energy -81084.718288
N1 0.00088 0.00042 0.00008
N2 -0.00022 -0.00048 0.00174
N3 0.00011 0.00055 -0.00149
N4 -0.00091 -0.00039 0.00001
N5 0.00030 -0.00099 -0.00068
N6 0.00013 -0.00001 0.00087
N7 -0.00005 -0.00010 -0.00105
N8 -0.00038 0.00115 0.00072
O1 -0.00118 0.00101 -0.00045
O2 0.01425 -0.00494 0.00681
O3 -0.00020 0.00237 -0.00003
O4 -0.00263 -0.00053 0.00453
O5 0.00008 -0.00103 -0.00094
O6 -0.00237 0.00807 0.00348
K1 -0.00247 0.00208 0.00068
K2 -0.00039 -0.00109 -0.00140
Se1 0.00088 0.00375 -0.00041
Se2 0.00065 -0.00222 0.00123
Se3 0.00018 -0.00087 -0.00038
Se4 -0.00112 -0.00050 0.00123
Se5 0.02711 0.08261 0.00700
Se6 0.00519 0.00314 -0.01336
Se7 0.00167 0.00246 -0.00095
Se8 -0.00349 0.00084 -0.00081
Se9 -0.00090 0.00382 -0.00283
Se10 0.00480 -0.00741 -0.00453
Br1 0.00054 -0.00099 -0.00009
Br2 0.00033 0.00151 -0.00019
Br3 0.00077 0.00211 -0.00151
Br4 -0.04020 -0.09605 0.00157
Br5 -0.00011 -0.00080 0.00036
Br6 -0.00125 0.00249 0.00086

Br4 moved by -0.00468 -0.01425 0.00007; energy -81084.718254
N1 0.00090 0.00045 0.00002
N2 -0.00023 -0.00039 0.00179
N3 0.00017 0.00045 -0.00146
N4 -0.00095 -0.00036 0.00007
N5 0.00039 -0.00133 -0.00076
N6 0.00013 -0.00018 0.00093
N7 -0.00006 0.00006 -0.00125
N8 -0.00050 0.00146 0.00070
O1 0.00029 -0.00169 0.00203
O2 -0.01544 0.00515 -0.00619
O3 -0.00013 -0.00068 -0.00020
O4 0.00159 -0.00026 -0.00367
O5 0.00089 0.00123 0.00034
O6 0.00318 -0.00904 -0.00266
K1 0.00240 -0.00157 -0.00109
K2 0.00063 0.00140 0.00155
Se1 -0.00064 -0.00369 0.00038
Se2 -0.00017 0.00120 -0.00262
Se3 -0.00009 0.00042 0.00140
Se4 0.00125 0.00073 -0.00183
Se5 -0.02794 -0.08966 -0.00788
Se6 -0.00599 -0.00280 0.01363
Se7 -0.00101 -0.00243 0.00043
Se8 0.00457 -0.00053 0.00059
Se9 0.00016 -0.00457 0.00323
Se10 -0.00575 0.00754 0.00293
Br1 -0.00042 0.00150 -0.00017
Br2 -0.00074 -0.00150 0.00036
Br3 -0.00024 -0.00226 0.00148
Br4 0.04284 0.10207 -0.00092
Br5 -0.00013 0.00143 -0.00054
Br6 0.00104 -0.00215 -0.00058

Br4 moved by 0.00192 0.00359 0.01444; energy -81084.718880
N1 0.00082 0.00044 0.00006
N2 -0.00019 -0.00040 0.00183
N3 0.00009 0.00039 -0.00152
N4 -0.00086 -0.00041 -0.00002
N5 0.00039 -0.00119 -0.00074
N6 0.00014 -0.00008 0.00091
N7 -0.00005 -0.00003 -0.00113
N8 -0.00047 0.00137 0.00068
O1 -0.00070 -0.00058 0.00115
O2 0.00701 0.00233 0.00008
O3 -0.00033 0.00128 0.00006
O4 -0.00093 -0.00052 0.00096
O5 0.00049 0.00032 0.00012
O6 -0.00043 0.00323 0.00133
K1 -0.00330 0.00165 0.00190
K2 -0.00009 -0.00069 -0.00068
Se1 0.00014 0.00127 0.00012
Se2 0.00114 -0.00057 -0.00046
Se3 0.00045 -0.00037 0.00045
Se4 -0.00069 -0.00103 0.00029
Se5 0.01034 0.02866 0.01421
Se6 -0.00212 -0.00723 -0.00112
Se7 0.00023 -0.00056 -0.00075
Se8 0.00192 -0.00062 -0.00176
Se9 -0.00299 0.00053 0.00120
Se10 0.00146 -0.00280 -0.00245
Br1 0.00043 0.00019 0.00100
Br2 -0.00011 0.00142 0.00106
Br3 -0.00002 0.00022 -0.00034
Br4 -0.01204 -0.02511 -0.01931
Br5 0.00093 -0.00206 0.00250
Br6 -0.00065 0.00096 0.00041

Br4 moved by -0.00192 -0.00359 -0.01444; energy -81084.718875
N1 0.00095 0.00043 0.00004
N2 -0.00025 -0.00046 0.00170
N3 0.00019 0.00062 -0.00144
N4 -0.00100 -0.00033 0.00009
N5 0.00031 -0.00112 -0.00069
N6 0.00012 -0.00011 0.00089
N7 -0.00006 -0.00001 -0.00117
N8 -0.00041 0.00125 0.00073
O1 -0.00019 -0.00009 0.00042
O2 -0.00756 -0.00243 0.00093
O3 0.00001 0.00040 -0.00028
O4 -0.00015 -0.00029 -0.00004
O5 0.00050 -0.00015 -0.00073
O6 0.00118 -0.00393 -0.00044
K1 0.00329 -0.00114 -0.00234
K2 0.00032 0.00099 0.00080
Se1 0.00006 -0.00121 -0.00018
Se2 -0.00069 -0.00044 -0.00095
Se3 -0.00035 -0.00008 0.00058
Se4 0.00081 0.00121 -0.00088
Se5 -0.00884 -0.03021 -0.01481
Se6 0.00136 0.00772 0.00116
Se7 0.00045 0.00065 0.00022
Se8 -0.00090 0.00092 0.00158
Se9 0.00221 -0.00122 -0.00082
Se10 -0.00224 0.00284 0.00080
Br1 -0.00032 0.00030 -0.00131
Br2 -0.00032 -0.00136 -0.00082
Br3 0.00055 -0.00042 0.00038
Br4 0.01174 0.02571 0.01931
Br5 -0.00113 0.00258 -0.00255
Br6 0.00039 -0.00062 -0.00015

Br5 moved by 0.01500 0.00002 -0.00008; energy -81084.718934
N1 0.00088 0.00041 0.00002
N2 -0.00039 -0.00040 0.00168
N3 0.00046 0.00065 -0.00154
N4 -0.00088 -0.00040 -0.00005
N5 0.00155 -0.00158 -0.00003
N6 0.00003 -0.00011 0.00017
N7 0.00109 -0.00099 -0.00111
N8 0.00024 0.00107 0.00052
O1 -0.00036 -0.00036 0.00066
O2 0.00030 -0.00021 0.00174
O3 -0.00018 0.00097 -0.00031
O4 -0.00047 -0.00035 0.00019
O5 0.00056 0.00009 -0.00029
O6 0.00004 0.00003 0.00048
K1 -0.00005 0.00029 -0.00021
K2 0.00013 0.00011 0.00014
Se1 0.00037 -0.00036 0.00012
Se2 0.00041 -0.00071 -0.00044
Se3 0.00002 -0.00030 0.00056
Se4 0.00011 0.00012 -0.00036
Se5 0.00209 -0.00078 -0.00173
Se6 -0.00334 0.00044 0.00317
Se7 0.00029 -0.00004 -0.00019
Se8 0.00878 0.00957 -0.01099
Se9 0.00658 -0.00185 0.00408
Se10 -0.00036 -0.00029 -0.00073
Br1 0.00001 0.00031 -0.00012
Br2 -0.00006 0.00024 0.00037
Br3 0.00006 -0.00013 0.00002
Br4 0.00059 -0.00011 0.00125
Br5 -0.01847 -0.00562 0.00287
Br6 -0.00003 0.00026 0.00009

Br5 moved by -0.01500 -0.00002 0.00008; energy -81084.718937
N1 0.00090 0.00046 0.00008
N2 -0.00006 -0.00045 0.00187
N3 -0.00019 0.00031 -0.00143
N4 -0.00098 -0.00034 0.00012
N5 -0.00083 -0.00075 -0.00136
N6 0.00024 -0.00009 0.00166
N7 -0.00125 0.00099 -0.00119
N8 -0.00110 0.00151 0.00090
O1 -0.00053 -0.00031 0.00093
O2 -0.00077 0.00017 -0.00081
O3 -0.00014 0.00072 0.00008
O4 -0.00060 -0.00047 0.00071
O5 0.00041 0.00008 -0.00031
O6 0.00073 -0.00074 0.00040
K1 -0.00004 0.00022 -0.00021
K2 0.00010 0.00018 -0.00003
Se1 -0.00018 0.00038 -0.00018
Se2 0.00005 -0.00031 -0.00095
Se3 0.00006 -0.00014 0.00047
Se4 0.00002 0.00007 -0.00025
Se5 -0.00059 -0.00053 0.00091
Se6 0.00257 0.00011 -0.00319
Se7 0.00038 0.00011 -0.00035
Se8 -0.00771 -0.00914 0.01064
Se9 -0.00735 0.00070 -0.00315
Se10 -0.00046 0.00038 -0.00095
Br1 0.00012 0.00018 -0.00015
Br2 -0.00035 -0.00024 -0.00020
Br3 0.00046 -0.00005 0.00000
Br4 -0.00097 0.00037 -0.00077
Br5 0.01831 0.00653 -0.00345
Br6 -0.00022 0.00005 0.00019

Br5 moved by 0.00468 0.01425 -0.00007; energy -81084.718657
N1 0.00072 0.00171 -0.00022
N2 -0.00020 -0.00049 0.00111
N3 0.00036 0.00212 -0.00220
N4 -0.00077 -0.00031 0.00015
N5 0.00010 -0.00089 -0.00097
N6 -0.00008 0.00003 0.00151
N7 -0.00024 0.00025 -0.00140
N8 -0.00024 0.00134 0.00069
O1 -0.00011 -0.00007 -0.00005
O2 -0.00116 -0.00007 0.00053
O3 -0.00038 0.00144 -0.00092
O4 -0.00014 -0.00056 -0.00093
O5 0.00056 -0.00006 -0.00064
O6 0.00009 -0.00046 0.00016
K1 -0.00004 0.00003 0.00035
K2 0.00025 0.00043 0.00057
Se1 0.00045 -0.00035 0.00041
Se2 0.00046 -0.00182 0.00076
Se3 0.00017 -0.00073 0.00019
Se4 0.00008 0.00014 -0.00053
Se5 0.00218 0.00113 -0.00004
Se6 -0.00201 -0.00013 0.00273
Se7 0.00003 0.00010 0.00066
Se8 0.01486 0.00974 -0.01032
Se9 -0.00168 0.04247 -0.05950
Se10 -0.00083 -0.00022 -0.00013
Br1 -0.00004 0.00040 -0.00038
Br2 -0.00012 -0.00007 0.00043
Br3 -0.00008 -0.00001 -0.00039
Br4 -0.00135 -0.00062 -0.00140
Br5 -0.01126 -0.05498 0.06958
Br6 0.00045 0.00049 0.00024

Br5 moved by -0.00468 -0.01425 0.00007; energy -81084.718654
N1 0.00103 -0.00075 0.00034
N2 -0.00025 -0.00038 0.00245
N3 -0.00009 -0.00119 -0.00072
N4 -0.00106 -0.00042 -0.00007
N5 0.00058 -0.00143 -0.00047
N6 0.00034 -0.00022 0.00029
N7 0.00013 -0.00029 -0.00090
N8 -0.00065 0.00128 0.00073
O1 -0.00078 -0.00059 0.00163
O2 0.00070 0.00002 0.00043
O3 0.00005 0.00027 0.00069
O4 -0.00093 -0.00025 0.00182
O5 0.00041 0.00023 0.00003
O6 0.00068 -0.00025 0.00072
K1 -0.00006 0.00049 -0.00076
K2 -0.00002 -0.00014 -0.00045
Se1 -0.00026 0.00037 -0.00047
Se2 0.00001 0.00078 -0.00216
Se3 -0.00009 0.00029 0.00084
Se4 0.00005 0.00005 -0.00008
Se5 -0.00061 -0.00240 -0.00080
Se6 0.00129 0.00061 -0.00264
Se7 0.00064 -0.00002 -0.00118
Se8 -0.01375 -0.00929 0.00986
Se9 0.00096 -0.04228 0.05736
Se10 0.00002 0.00030 -0.00155
Br1 0.00017 0.00008 0.00011
Br2 -0.00029 0.00007 -0.00025
Br3 0.00061 -0.00017 0.00042
Br4 0.00094 0.00087 0.00185
Br5 0.01093 0.05453 -0.06707
Br6 -0.00070 -0.00017 0.00004

Br5 moved by 0.00192 0.00359 0.01444; energy -81084.718564
N1 0.00012 0.00179 0.00051
N2 -0.00025 0.00003 0.00332
N3 -0.00002 -0.00178 -0.00223
N4 -0.00016 -0.00062 -0.00020
N5 0.00121 -0.00174 -0.00017
N6 0.00020 -0.00015 0.00070
N7 -0.00116 0.00046 -0.00089
N8 -0.00059 0.00151 0.00055
O1 -0.00079 -0.00056 0.00187
O2 0.00090 -0.00027 0.00136
O3 -0.00022 0.00027 0.00060
O4 -0.00123 -0.00033 0.00282
O5 0.00044 0.00018 0.00049
O6 0.00066 0.00011 0.00086
K1 -0.00007 0.00063 -0.00146
K2 0.00002 -0.00018 -0.00095
Se1 -0.00016 0.00065 -0.00040
Se2 0.00028 0.00049 -0.00237
Se3 -0.00006 -0.00014 0.00124
Se4 -0.00017 -0.00060 -0.00001
Se5 -0.00109 -0.00187 -0.00104
Se6 0.00243 -0.00253 0.00267
Se7 0.00075 0.00037 -0.00258
Se8 -0.01443 -0.00253 -0.00531
Se9 0.01279 -0.04546 0.08331
Se10 -0.00058 -0.00014 -0.00243
Br1 0.00028 -0.00015 0.00035
Br2 0.00013 0.00037 -0.00025
Br3 0.00063 -0.00008 0.00054
Br4 0.00190 -0.00038 0.00215
Br5 -0.00146 0.05280 -0.08323
Br6 -0.00028 -0.00016 0.00022

Br5 moved by -0.00192 -0.00359 -0.01444; energy -81084.718554
N1 0.00164 -0.00090 -0.00041
N2 -0.00019 -0.00089 0.00023
N3 0.00028 0.00275 -0.00077
N4 -0.00168 -0.00012 0.00028
N5 -0.00050 -0.00057 -0.00125
N6 0.00005 -0.00003 0.00109
N7 0.00104 -0.00051 -0.00140
N8 -0.00029 0.00109 0.00085
O1 -0.00011 -0.00011 -0.00028
O2 -0.00135 0.00021 -0.00040
O3 -0.00010 0.00142 -0.00081
O4 0.00016 -0.00048 -0.00189
O5 0.00053 0.00000 -0.00109
O6 0.00012 -0.00083 0.00002
K1 -0.00003 -0.00011 0.00104
K2 0.00021 0.00047 0.00106
Se1 0.00035 -0.00062 0.00034
Se2 0.00019 -0.00150 0.00096
Se3 0.00014 -0.00030 -0.00020
Se4 0.00029 0.00080 -0.00060
Se5 0.00264 0.00060 0.00018
Se6 -0.00323 0.00305 -0.00265
Se7 -0.00007 -0.00029 0.00202
Se8 0.01541 0.00277 0.00515
Se9 -0.01323 0.04769 -0.08575
Se10 -0.00026 0.00022 0.00074
Br1 -0.00016 0.00064 -0.00061
Br2 -0.00054 -0.00036 0.00042
Br3 -0.00009 -0.00011 -0.00051
Br4 -0.00232 0.00064 -0.00171
Br5 0.00107 -0.05513 0.08593
Br6 0.00005 0.00051 0.00006

Br6 moved by 0.01500 0.00002 -0.00008; energy -81084.718518
N1 0.00083 0.00042 0.00008
N2 -0.00022 -0.00040 0.00183
N3 0.00014 0.00047 -0.00154
N4 -0.00087 -0.00032 0.00005
N5 0.00034 -0.00125 -0.00068
N6 0.00018 -0.00012 0.00085
N7 -0.00008 -0.00001 -0.00123
N8 -0.00042 0.00137 0.00060
O1 -0.00257 0.00094 0.00231
O2 0.00397 -0.00003 0.00061
O3 -0.00077 -0.00175 -0.00109
O4 -0.00052 -0.00129 0.00167
O5 -0.00049 0.00018 -0.00156
O6 0.02703 0.00029 0.00288
K1 -0.00030 -0.00073 -0.00020
K2 0.00184 0.00127 -0.00542
Se1 0.00035 0.00769 -0.00511
Se2 0.00054 0.00243 -0.00083
Se3 0.00049 0.00079 0.00257
Se4 -0.00007 -0.00042 0.00077
Se5 0.00817 -0.00148 0.00279
Se6 0.00047 0.00025 -0.00158
Se7 0.00194 0.00033 0.00049
Se8 -0.00197 0.00049 0.00053
Se9 0.00096 0.00132 0.00220
Se10 0.03455 0.01678 0.01952
Br1 -0.00015 0.00066 -0.00013
Br2 -0.00070 -0.00098 0.00071
Br3 0.00222 0.00036 0.00092
Br4 -0.00121 -0.00072 0.00005
Br5 -0.00002 0.00087 -0.00039
Br6 -0.07365 -0.02744 -0.02164

Br6 moved by -0.01500 -0.00002 0.00008; energy -81084.718509
N1 0.00095 0.00045 0.00001
N2 -0.00022 -0.00047 0.00170
N3 0.00013 0.00054 -0.00141
N4 -0.00100 -0.00042 0.00002
N5 0.00035 -0.00106 -0.00075
N6 0.00009 -0.00007 0.00095
N7 -0.00003 -0.00004 -0.00107
N8 -0.00046 0.00124 0.00081
O1 0.00169 -0.00162 -0.00075
O2 -0.00440 0.00004 0.00033
O3 0.00044 0.00344 0.00086
O4 -0.00054 0.00048 -0.00080
O5 0.00146 -0.00001 0.00096
O6 -0.02714 -0.00109 -0.00204
K1 0.00021 0.00123 -0.00020
K2 -0.00150 -0.00095 0.00536
Se1 -0.00013 -0.00767 0.00504
Se2 -0.00006 -0.00345 -0.00054
Se3 -0.00034 -0.00125 -0.00151
Se4 0.00015 0.00063 -0.00144
Se5 -0.00698 0.00039 -0.00372
Se6 -0.00121 0.00025 0.00164
Se7 -0.00128 -0.00025 -0.00103
Se8 0.00300 -0.00020 -0.00074
Se9 -0.00177 -0.00202 -0.00186
Se10 -0.03681 -0.01838 -0.02244
Br1 0.00028 -0.00017 -0.00014
Br2 0.00028 0.00095 -0.00050
Br3 -0.00169 -0.00054 -0.00090
Br4 0.00085 0.00103 0.00042
Br5 -0.00021 -0.00027 0.00026
Br6 0.07591 0.02926 0.02351

Br6 moved by 0.00468 0.01425 -0.00007; energy -81084.718594
N1 0.00087 0.00045 0.00007
N2 -0.00022 -0.00037 0.00181
N3 0.00014 0.00044 -0.00153
N4 -0.00089 -0.00034 0.00005
N5 0.00033 -0.00131 -0.00072
N6 0.00014 -0.00015 0.00087
N7 -0.00007 0.00002 -0.00122
N8 -0.00038 0.00143 0.00066
O1 -0.00212 0.00048 0.00233
O2 0.00008 0.00258 0.00093
O3 -0.00041 -0.00140 -0.00063
O4 -0.00165 -0.00082 -0.00048
O5 -0.00034 0.00050 -0.00230
O6 0.01294 -0.00720 -0.00140
K1 -0.00032 -0.00133 -0.00021
K2 0.00016 0.00077 -0.00093
Se1 0.00778 0.01719 -0.00525
Se2 0.00025 0.00169 -0.00126
Se3 -0.00340 0.00067 0.00246
Se4 -0.00174 0.00354 -0.00018
Se5 -0.00065 -0.00178 -0.00318
Se6 0.00076 0.00032 0.00064
Se7 0.00162 -0.00023 0.00171
Se8 -0.00001 0.00031 -0.00006
Se9 0.00081 0.00090 0.00229
Se10 0.03285 0.03151 0.02314
Br1 -0.00029 0.00093 -0.00028
Br2 -0.00011 -0.00076 -0.00036
Br3 0.00211 0.00040 0.00090
Br4 0.00089 0.00173 0.00030
Br5 0.00001 0.00078 -0.00060
Br6 -0.04909 -0.05100 -0.01753

Br6 moved by -0.00468 -0.01425 0.00007; energy -81084.718578
N1 0.00090 0.00042 0.00003
N2 -0.00022 -0.00050 0.00171
N3 0.00014 0.00056 -0.00142
N4 -0.00097 -0.00040 0.00003
N5 0.00037 -0.00101 -0.00071
N6 0.00012 -0.00005 0.00093
N7 -0.00004 -0.00007 -0.00108
N8 -0.00049 0.00118 0.00075
O1 0.00125 -0.00115 -0.00074
O2 -0.00049 -0.00258 0.00000
O3 0.00009 0.00312 0.00042
O4 0.00059 0.00000 0.00138
O5 0.00130 -0.00033 0.00166
O6 -0.01247 0.00680 0.00248
K1 0.00022 0.00183 -0.00018
K2 0.00007 -0.00049 0.00107
Se1 -0.00785 -0.01767 0.00523
Se2 0.00024 -0.00275 -0.00015
Se3 0.00349 -0.00113 -0.00144
Se4 0.00189 -0.00334 -0.00042
Se5 0.00222 0.00045 0.00233
Se6 -0.00150 0.00020 -0.00056
Se7 -0.00093 0.00031 -0.00223
Se8 0.00109 0.00000 -0.00013
Se9 -0.00157 -0.00160 -0.00192
Se10 -0.03570 -0.03308 -0.02647
Br1 0.00041 -0.00044 0.00001
Br2 -0.00030 0.00077 0.00052
Br3 -0.00165 -0.00059 -0.00091
Br4 -0.00127 -0.00144 0.00016
Br5 -0.00024 -0.00017 0.00044
Br6 0.05129 0.05314 0.01925

Br6 moved by 0.00192 0.00359 0.01444; energy -81084.718699
N1 0.00084 0.00042 0.00004
N2 -0.00023 -0.00041 0.00182
N3 0.00016 0.00050 -0.00158
N4 -0.00090 -0.00031 0.00008
N5 0.00032 -0.00122 -0.00069
N6 0.00013 -0.00012 0.00095
N7 -0.00004 -0.00001 -0.00118
N8 -0.00041 0.00134 0.00061
O1 -0.00150 0.00082 0.00066
O2 0.00199 0.00122 0.00013
O3 -0.00029 -0.00041 -0.00037
O4 0.00034 -0.00139 0.00135
O5 0.00001 -0.00043 -0.00055
O6 0.00429 -0.00719 -0.00840
K1 -0.00012 -0.00069 0.00050
K2 -0.00632 0.00033 0.00918
Se1 -0.00128 0.00337 -0.00631
Se2 -0.00021 0.00058 -0.00068
Se3 -0.00084 -0.00115 0.00107
Se4 0.00060 0.00088 -0.00007
Se5 0.00174 -0.00214 -0.00057
Se6 0.00036 0.00051 0.00038
Se7 0.00082 0.00072 -0.00028
Se8 0.00077 0.00036 -0.00025
Se9 0.00084 0.00024 0.00184
Se10 0.03441 0.02764 0.04116
Br1 0.00001 0.00051 -0.00021
Br2 -0.00105 -0.00116 0.00069
Br3 0.00301 0.00077 0.00117
Br4 0.00032 0.00111 0.00032
Br5 -0.00013 0.00058 -0.00016
Br6 -0.03765 -0.02530 -0.04057

Br6 moved by -0.00192 -0.00359 -0.01444; energy -81084.718687
N1 0.00094 0.00045 0.00006
N2 -0.00022 -0.00046 0.00170
N3 0.00012 0.00051 -0.00137
N4 -0.00096 -0.00044 0.00000
N5 0.00037 -0.00109 -0.00075
N6 0.00013 -0.00007 0.00085
N7 -0.00007 -0.00004 -0.00111
N8 -0.00046 0.00127 0.00080
O1 0.00063 -0.00149 0.00093
O2 -0.00245 -0.00129 0.00080
O3 -0.00003 0.00214 0.00013
O4 -0.00145 0.00061 -0.00052
O5 0.00099 0.00061 -0.00003
O6 -0.00360 0.00680 0.00958
K1 0.00003 0.00122 -0.00091
K2 0.00681 -0.00001 -0.00932
Se1 0.00152 -0.00330 0.00631
Se2 0.00071 -0.00165 -0.00074
Se3 0.00094 0.00067 -0.00003
Se4 -0.00050 -0.00062 -0.00055
Se5 -0.00017 0.00082 -0.00016
Se6 -0.00110 0.00001 -0.00032
Se7 -0.00020 -0.00066 -0.00027
Se8 0.00032 -0.00003 0.00004
Se9 -0.00161 -0.00102 -0.00144
Se10 -0.03684 -0.02925 -0.04390
Br1 0.00012 -0.00003 -0.00006
Br2 0.00061 0.00112 -0.00049
Br3 -0.00258 -0.00097 -0.00118
Br4 -0.00072 -0.00085 0.00013
Br5 -0.00010 0.00005 0.00002
Br6 0.03882 0.02694 0.04179
```

The force constants are Φ(iα, jβ) = −ΔF(jβ)/Δu(iα), with the forces at rest taken off. In the first cell the force on N1 changes by -1.85122 eV/Å along its shift, so its spring that way is 1.85122/0.015 = 123.415 eV/Å² from this one sense. The two senses are averaged, and symmetry supplies the other atoms.

An exact Φ is symmetric, and each row sums to zero over the atoms, since moving the whole crystal costs nothing. The raw one is asymmetric by 0.0052 eV/Å² in root mean square and 0.11 at most, and its sums miss zero by up to 0.0012. Both faults were taken out. That repair, weighted by the masses and applied to a mode's eigenvector, measures the mode's noise, which is taken as no less than the root-mean-square asymmetry divided by the mode's mean mass, weighted by the squared displacements. For the lowest mode its size is 0.00144 eV/Å²/amu, which is worth 521.47 × √0.00144 = 19.8 cm⁻¹. A mode whose frequency is under its own noise can't be told from zero.

Each site's own block of Φ gives the springs that hold it when all other atoms stand still, and the frequencies at which it would rattle alone:

| Site | Atoms | Principal springs (eV/Å²) | Lone frequencies (cm⁻¹) |
| --- | --- | --- | --- |
| N1 | 1 | 0.33 0.68 147.83 | 80 115 1694 |
| N2 | 1 | 0.34 0.83 149.22 | 81 127 1702 |
| N3 | 1 | 0.26 0.50 148.72 | 70 98 1699 |
| N4 | 1 | 0.21 0.51 147.95 | 63 99 1695 |
| N5 | 1 | 0.18 0.30 148.65 | 60 76 1699 |
| N6 | 1 | 0.38 0.48 149.78 | 86 96 1705 |
| N7 | 1 | 0.22 0.39 149.40 | 65 87 1703 |
| N8 | 1 | 0.11 0.51 148.78 | 45 99 1700 |
| O1 | 1 | 1.95 4.49 37.80 | 182 276 802 |
| O2 | 1 | 2.78 3.06 40.85 | 217 228 833 |
| O3 | 1 | 2.56 3.61 39.43 | 209 248 819 |
| O4 | 1 | 2.86 4.61 37.27 | 221 280 796 |
| O5 | 1 | 3.14 4.07 39.87 | 231 263 823 |
| O6 | 1 | 3.17 4.18 35.09 | 232 266 772 |
| K1 | 1 | 1.08 1.99 3.48 | 87 118 155 |
| K2 | 1 | 1.91 2.78 4.47 | 115 139 176 |
| Se1 | 1 | 2.81 7.76 12.14 | 98 163 204 |
| Se2 | 1 | 7.96 36.41 49.48 | 166 354 413 |
| Se3 | 1 | 2.54 11.17 12.29 | 94 196 206 |
| Se4 | 1 | 1.47 9.94 11.45 | 71 185 199 |
| Se5 | 1 | 9.62 11.16 43.27 | 182 196 386 |
| Se6 | 1 | 2.26 7.78 11.12 | 88 164 196 |
| Se7 | 1 | 9.36 37.41 49.14 | 180 359 411 |
| Se8 | 1 | 2.59 10.65 10.77 | 94 192 193 |
| Se9 | 1 | 2.00 10.18 10.77 | 83 187 193 |
| Se10 | 1 | 9.05 11.47 38.65 | 177 199 365 |
| Br1 | 1 | 0.94 1.15 5.75 | 57 63 140 |
| Br2 | 1 | 0.64 1.40 10.01 | 46 69 185 |
| Br3 | 1 | 0.83 2.22 4.16 | 53 87 119 |
| Br4 | 1 | 1.28 1.36 7.19 | 66 68 156 |
| Br5 | 1 | 0.33 1.26 10.38 | 33 66 188 |
| Br6 | 1 | 1.72 1.94 6.81 | 77 81 152 |

### The modes

Dividing Φ by the square roots of the two masses gives the dynamical matrix, whose eigenvalues are the squared frequencies. Three are the crystal's rigid translations, which leaves 93 optical modes. The matrix was first split by the point group's representations, so that each mode has a label however close two frequencies lie. By symmetry the optical modes are 93A, allowed in both Raman and infrared spectra.

For the highest mode the eigenvalue is 21.3368 eV/Å²/amu, and 521.47 × √21.3368 = 2408.8 cm⁻¹. These are transverse frequencies, without the field of a long polar wave. The number of atoms that take part is the inverse of the sum of the squares of their shares of the kinetic energy.

| Mode | cm⁻¹ | THz | Symmetry | Allowed in | Atoms taking part | Kinetic energy and motion |
| --- | --- | --- | --- | --- | --- | --- |
| 1 | 14.0 | 0.42 | A | Raman and infrared | 3.3 | Br 68%, Se 19% |
| 2 | 19.8 | 0.59 | A | Raman and infrared | 9.6 | Br 46%, Se 36% |
| 3 | 22.6 | 0.68 | A | Raman and infrared | 14.6 | Se 48%, Br 32% |
| 4 | 25.7 | 0.77 | A | Raman and infrared | 17.5 | Se 47%, Br 26%, N 20% |
| 5 | 28.6 | 0.86 | A | Raman and infrared | 11.9 | Br 46%, N 23%, Se 23% |
| 6 | 29.1 | 0.87 | A | Raman and infrared | 13.1 | Se 40%, Br 34%, N 21% |
| 7 | 31.1 | 0.93 | A | Raman and infrared | 9.6 | N 43%, Br 34%, Se 18% |
| 8 | 31.6 | 0.95 | A | Raman and infrared | 15.8 | N 38%, Se 28%, Br 27% |
| 9 | 34.7 | 1.04 | A | Raman and infrared | 17.2 | Se 32%, Br 32%, N 31% |
| 10 | 36.3 | 1.09 | A | Raman and infrared | 5.9 | Br 65%, Se 21% |
| 11 | 37.3 | 1.12 | A | Raman and infrared | 6.9 | Br 49%, N 38% |
| 12 | 38.9 | 1.17 | A | Raman and infrared | 12.7 | Br 45%, Se 30% |
| 13 | 39.8 | 1.19 | A | Raman and infrared | 14.3 | N 38%, Se 31%, Br 28% |
| 14 | 40.2 | 1.20 | A | Raman and infrared | 14.1 | N 41%, Br 36%, Se 19% |
| 15 | 42.1 | 1.26 | A | Raman and infrared | 8.1 | Br 54%, Se 31% |
| 16 | 44.8 | 1.34 | A | Raman and infrared | 10.3 | N 54%, Br 29% |
| 17 | 46.2 | 1.39 | A | Raman and infrared | 8.6 | Br 51%, Se 29%, N 16% |
| 18 | 48.0 | 1.44 | A | Raman and infrared | 17.8 | Se 38%, Br 36%, N 19% |
| 19 | 51.2 | 1.53 | A | Raman and infrared | 14.1 | N 35%, Br 31%, Se 23% |
| 20 | 52.0 | 1.56 | A | Raman and infrared | 19.5 | Se 42%, Br 30% |
| 21 | 53.4 | 1.60 | A | Raman and infrared | 10.5 | Br 49%, Se 27%, N 17% |
| 22 | 56.2 | 1.69 | A | Raman and infrared | 14.0 | N 38%, Se 26%, Br 23% |
| 23 | 58.7 | 1.76 | A | Raman and infrared | 10.4 | N 52%, Br 23%, Se 18% |
| 24 | 60.5 | 1.81 | A | Raman and infrared | 15.2 | Br 35%, N 29%, Se 26% |
| 25 | 60.7 | 1.82 | A | Raman and infrared | 18.0 | Se 47%, N 22%, Br 22% |
| 26 | 63.0 | 1.89 | A | Raman and infrared | 12.4 | N 51%, Br 26%, Se 20% |
| 27 | 64.5 | 1.94 | A | Raman and infrared | 9.4 | Se 56%, Br 19% |
| 28 | 67.0 | 2.01 | A | Raman and infrared | 17.9 | Br 33%, N 32%, Se 25% |
| 29 | 69.7 | 2.09 | A | Raman and infrared | 14.0 | N 38%, Br 26%, Se 25% |
| 30 | 69.9 | 2.10 | A | Raman and infrared | 16.9 | N 35%, Se 34%, Br 21% |
| 31 | 71.2 | 2.13 | A | Raman and infrared | 12.4 | Se 30%, N 28%, Br 24% |
| 32 | 74.9 | 2.25 | A | Raman and infrared | 15.9 | Br 34%, N 30%, Se 23% |
| 33 | 76.6 | 2.30 | A | Raman and infrared | 8.8 | N 55%, Br 18%, Se 17% |
| 34 | 77.8 | 2.33 | A | Raman and infrared | 2.9 | N 76%; shifts N₂ groups |
| 35 | 80.0 | 2.40 | A | Raman and infrared | 8.8 | N 74% |
| 36 | 81.7 | 2.45 | A | Raman and infrared | 4.8 | N 70% |
| 37 | 84.8 | 2.54 | A | Raman and infrared | 12.3 | N 40%, K 21%, Se 20% |
| 38 | 86.6 | 2.60 | A | Raman and infrared | 4.1 | N 87%; shifts N₂ groups |
| 39 | 90.0 | 2.70 | A | Raman and infrared | 12.5 | Se 36%, N 32% |
| 40 | 97.1 | 2.91 | A | Raman and infrared | 19.3 | Se 36%, N 33%, Br 20% |
| 41 | 97.6 | 2.93 | A | Raman and infrared | 19.9 | Se 40%, Br 24%, N 15% |
| 42 | 99.1 | 2.97 | A | Raman and infrared | 17.3 | N 31%, Se 30%, Br 19% |
| 43 | 100.2 | 3.00 | A | Raman and infrared | 12.1 | Se 46%, Br 24%, N 18% |
| 44 | 101.7 | 3.05 | A | Raman and infrared | 14.0 | N 38%, Se 27%, Br 17% |
| 45 | 102.7 | 3.08 | A | Raman and infrared | 7.6 | N 74% |
| 46 | 104.8 | 3.14 | A | Raman and infrared | 5.9 | N 74% |
| 47 | 106.2 | 3.18 | A | Raman and infrared | 16.5 | N 52%, Se 23% |
| 48 | 112.4 | 3.37 | A | Raman and infrared | 9.0 | N 62%, Se 15% |
| 49 | 113.6 | 3.41 | A | Raman and infrared | 4.1 | N 79% |
| 50 | 119.1 | 3.57 | A | Raman and infrared | 12.0 | Se 35%, K 26% |
| 51 | 120.7 | 3.62 | A | Raman and infrared | 7.2 | Se 62%, N 18% |
| 52 | 123.0 | 3.69 | A | Raman and infrared | 6.0 | N 35%, K 30%, Se 17% |
| 53 | 125.6 | 3.77 | A | Raman and infrared | 10.8 | Se 62% |
| 54 | 129.4 | 3.88 | A | Raman and infrared | 16.0 | Se 49%, O 24% |
| 55 | 130.4 | 3.91 | A | Raman and infrared | 9.7 | Se 37%, K 34% |
| 56 | 131.8 | 3.95 | A | Raman and infrared | 10.0 | Se 46%, K 26% |
| 57 | 136.7 | 4.10 | A | Raman and infrared | 8.1 | K 39%, Se 25%, O 19% |
| 58 | 140.2 | 4.20 | A | Raman and infrared | 2.2 | N 90%; turns N₂ groups |
| 59 | 146.3 | 4.39 | A | Raman and infrared | 6.3 | Se 63%, O 21% |
| 60 | 160.1 | 4.80 | A | Raman and infrared | 5.6 | K 54%, O 21%, Se 16% |
| 61 | 164.6 | 4.93 | A | Raman and infrared | 6.2 | Br 40%, Se 27%, K 17% |
| 62 | 175.8 | 5.27 | A | Raman and infrared | 6.7 | K 39%, Se 28%, Br 22% |
| 63 | 192.0 | 5.76 | A | Raman and infrared | 9.7 | O 41%, Se 26%, Br 23% |
| 64 | 192.5 | 5.77 | A | Raman and infrared | 11.6 | Se 31%, O 28%, Br 25% |
| 65 | 195.5 | 5.86 | A | Raman and infrared | 11.4 | O 40%, Se 28%, Br 25% |
| 66 | 201.3 | 6.04 | A | Raman and infrared | 10.5 | Se 47%, K 21%, Br 17% |
| 67 | 214.7 | 6.44 | A | Raman and infrared | 5.5 | Se 78% |
| 68 | 221.9 | 6.65 | A | Raman and infrared | 5.0 | Se 66%, Br 15%, O 15% |
| 69 | 237.8 | 7.13 | A | Raman and infrared | 3.5 | O 78%, Se 16% |
| 70 | 246.1 | 7.38 | A | Raman and infrared | 4.7 | Se 76%, O 16% |
| 71 | 250.3 | 7.50 | A | Raman and infrared | 3.3 | Se 68%, Br 27% |
| 72 | 256.4 | 7.69 | A | Raman and infrared | 3.9 | O 66%, Se 26% |
| 73 | 259.7 | 7.79 | A | Raman and infrared | 5.8 | O 59%, Se 32% |
| 74 | 260.3 | 7.80 | A | Raman and infrared | 9.4 | Se 54%, O 28%, Br 17% |
| 75 | 263.7 | 7.90 | A | Raman and infrared | 9.1 | Se 61%, O 22%, Br 16% |
| 76 | 266.9 | 8.00 | A | Raman and infrared | 5.0 | Se 79% |
| 77 | 269.0 | 8.06 | A | Raman and infrared | 6.6 | O 43%, Se 43% |
| 78 | 272.9 | 8.18 | A | Raman and infrared | 6.9 | Se 70%, O 25% |
| 79 | 283.6 | 8.50 | A | Raman and infrared | 3.1 | Se 97% |
| 80 | 292.1 | 8.76 | A | Raman and infrared | 3.0 | O 74%, Se 21% |
| 81 | 297.7 | 8.92 | A | Raman and infrared | 2.6 | O 65%, Se 34% |
| 82 | 381.9 | 11.45 | A | Raman and infrared | 5.4 | O 82%, Se 17% |
| 83 | 384.0 | 11.51 | A | Raman and infrared | 5.2 | O 84%, Se 16% |
| 84 | 842.7 | 25.26 | A | Raman and infrared | 1.4 | O 83%, Se 17%; stretches Se–O |
| 85 | 865.2 | 25.94 | A | Raman and infrared | 1.7 | O 81%, Se 19%; stretches Se–O |
| 86 | 875.6 | 26.25 | A | Raman and infrared | 1.5 | O 82%, Se 18%; stretches Se–O |
| 87 | 894.4 | 26.81 | A | Raman and infrared | 1.5 | O 85%, Se 15%; stretches Se–O |
| 88 | 900.2 | 26.99 | A | Raman and infrared | 1.9 | O 86%; stretches Se–O |
| 89 | 909.6 | 27.27 | A | Raman and infrared | 1.7 | O 84%, Se 16%; stretches Se–O |
| 90 | 2395.5 | 71.81 | A | Raman and infrared | 2.0 | N 100%; stretches N–N |
| 91 | 2402.1 | 72.01 | A | Raman and infrared | 2.0 | N 100%; stretches N–N |
| 92 | 2403.7 | 72.06 | A | Raman and infrared | 2.0 | N 100%; stretches N–N |
| 93 | 2408.8 | 72.21 | A | Raman and infrared | 2.0 | N 100%; stretches N–N |

The mode at 14 cm⁻¹ (A) can't be told from zero, as the noise in the force constants is worth up to 20 cm⁻¹ there.

The eigenvectors of the lowest and highest modes follow, weighted by mass and of unit length, with one partner of any degenerate set:

| Atom | 14 cm⁻¹ (A) | 20 cm⁻¹ (A) | 23 cm⁻¹ (A) | 2404 cm⁻¹ (A) | 2409 cm⁻¹ (A) |
| --- | --- | --- | --- | --- | --- |
| N1 | 0.093 -0.121 -0.008 | -0.033 -0.106 0.019 | -0.077 -0.030 0.003 | 0.008 0.004 0.000 | 0.004 0.002 0.000 |
| N2 | -0.043 -0.003 0.045 | 0.039 -0.014 0.006 | -0.026 -0.058 -0.038 | -0.056 -0.219 0.671 | -0.001 -0.002 0.007 |
| N3 | 0.056 0.140 0.100 | 0.047 -0.045 -0.003 | -0.059 -0.124 -0.062 | 0.056 0.219 -0.669 | 0.001 0.002 -0.007 |
| N4 | 0.008 0.051 0.028 | -0.115 0.055 -0.017 | -0.033 -0.119 -0.017 | -0.008 -0.004 0.001 | -0.004 -0.002 0.000 |
| N5 | -0.024 0.004 0.082 | 0.062 0.017 -0.101 | 0.054 -0.018 -0.072 | 0.001 -0.005 -0.004 | 0.003 -0.009 -0.007 |
| N6 | 0.023 -0.073 -0.013 | 0.057 0.063 -0.036 | -0.027 0.028 0.090 | 0.000 0.000 -0.007 | 0.034 -0.013 0.706 |
| N7 | 0.082 -0.101 -0.016 | 0.025 0.082 -0.034 | 0.028 -0.038 0.086 | 0.000 0.000 0.007 | -0.034 0.013 -0.706 |
| N8 | 0.084 0.096 -0.009 | -0.063 -0.173 0.126 | -0.044 -0.101 0.011 | -0.001 0.005 0.004 | -0.003 0.009 0.007 |
| O1 | -0.031 -0.019 0.037 | 0.048 0.060 -0.031 | -0.001 0.058 -0.060 | 0.000 0.000 0.000 | 0.000 0.000 0.000 |
| O2 | -0.014 0.004 -0.014 | 0.033 0.034 -0.029 | -0.014 0.111 0.058 | 0.000 0.000 0.000 | 0.000 0.000 0.000 |
| O3 | -0.024 -0.022 0.032 | 0.045 0.069 -0.018 | -0.029 0.082 -0.025 | 0.000 0.000 0.000 | 0.000 0.000 0.000 |
| O4 | -0.033 -0.026 -0.015 | 0.065 0.064 0.039 | -0.076 0.003 -0.007 | 0.000 0.000 0.000 | 0.000 0.000 0.000 |
| O5 | -0.031 -0.010 0.022 | 0.062 0.058 0.015 | -0.056 0.030 0.115 | 0.000 0.000 0.000 | 0.000 0.000 0.000 |
| O6 | -0.015 0.021 0.017 | 0.035 0.033 0.003 | -0.060 -0.035 -0.014 | 0.000 0.000 0.000 | 0.000 0.000 0.000 |
| K1 | -0.066 -0.013 0.044 | 0.047 0.104 0.029 | -0.018 0.104 -0.050 | 0.000 0.000 -0.001 | 0.000 0.000 0.000 |
| K2 | -0.037 -0.012 0.015 | 0.092 0.078 -0.032 | -0.098 0.043 0.160 | 0.000 0.000 0.000 | 0.000 0.000 -0.001 |
| Se1 | -0.044 0.043 0.111 | 0.038 0.043 -0.018 | -0.057 -0.051 -0.091 | 0.000 0.000 0.000 | 0.000 0.000 0.000 |
| Se2 | -0.053 -0.050 0.087 | 0.091 0.153 -0.067 | -0.076 0.182 -0.149 | 0.000 0.000 0.000 | 0.000 0.000 0.000 |
| Se3 | 0.002 0.121 0.089 | 0.001 -0.017 0.001 | -0.064 -0.138 -0.051 | 0.000 0.000 0.000 | 0.000 0.000 0.000 |
| Se4 | -0.006 0.108 0.140 | -0.019 -0.091 0.091 | -0.047 -0.041 -0.070 | 0.000 0.000 0.000 | 0.000 0.000 0.000 |
| Se5 | 0.006 0.082 -0.083 | 0.016 0.049 0.068 | 0.015 0.163 -0.053 | 0.000 0.000 0.000 | 0.000 0.000 0.000 |
| Se6 | 0.102 0.023 -0.082 | -0.250 -0.002 0.023 | 0.270 -0.094 -0.054 | 0.000 0.000 0.000 | 0.000 0.000 0.000 |
| Se7 | -0.038 -0.047 -0.003 | 0.125 0.131 0.067 | -0.068 0.089 0.089 | 0.000 0.000 0.000 | 0.000 0.000 0.000 |
| Se8 | 0.131 -0.005 0.041 | -0.296 -0.043 0.040 | 0.245 -0.177 0.161 | 0.000 0.000 0.000 | 0.000 0.000 0.000 |
| Se9 | 0.116 0.021 -0.189 | -0.287 -0.095 0.017 | 0.266 -0.189 0.061 | 0.000 0.000 0.000 | 0.000 0.000 0.000 |
| Se10 | -0.043 0.011 0.056 | 0.065 0.066 -0.007 | -0.085 0.007 -0.008 | 0.000 0.000 0.000 | 0.000 0.000 0.000 |
| Br1 | -0.070 -0.072 -0.073 | 0.138 0.132 0.082 | -0.003 0.130 0.102 | 0.000 0.000 0.000 | 0.000 0.000 0.000 |
| Br2 | 0.037 0.140 0.210 | 0.040 -0.288 -0.065 | -0.085 -0.008 -0.063 | 0.000 0.000 0.000 | 0.000 0.000 0.000 |
| Br3 | -0.058 -0.027 0.108 | 0.100 0.128 -0.096 | -0.037 0.151 -0.308 | 0.000 0.000 0.000 | 0.000 0.000 0.000 |
| Br4 | -0.131 0.141 -0.049 | 0.044 0.044 0.147 | 0.115 0.091 0.075 | 0.000 0.000 0.000 | 0.000 0.000 0.000 |
| Br5 | 0.113 -0.477 -0.549 | -0.155 -0.431 -0.210 | 0.094 -0.190 0.054 | 0.000 0.000 0.000 | 0.000 0.000 0.000 |
| Br6 | -0.043 0.033 0.023 | 0.111 0.003 -0.044 | -0.217 0.051 0.198 | 0.000 0.000 0.000 | 0.000 0.000 0.000 |

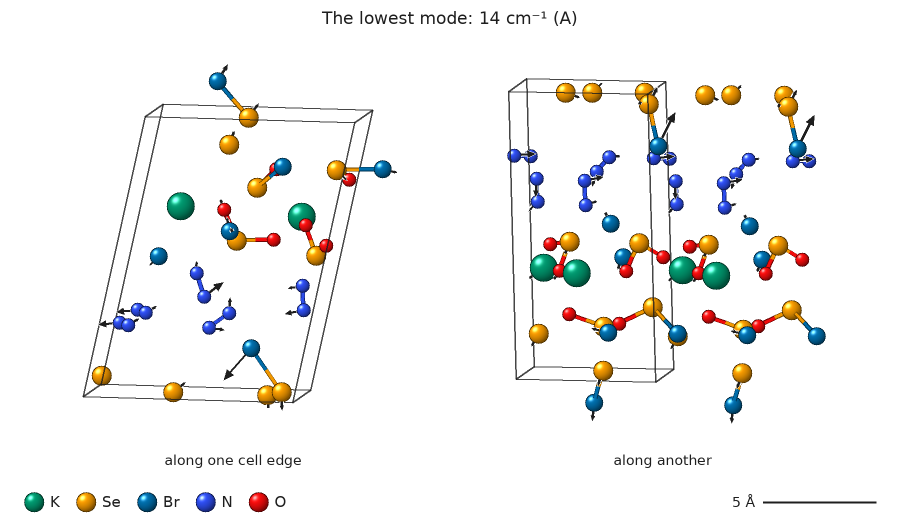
The lowest mode of polymorph S44 of KSe5Br3N4O3, at 14 cm⁻¹ (A). Its kinetic energy and motion: Br 68%, Se 19%. The arrows give the atoms' displacements, much enlarged and seen along two edges of the cell. Those under 15% of the largest are left out.

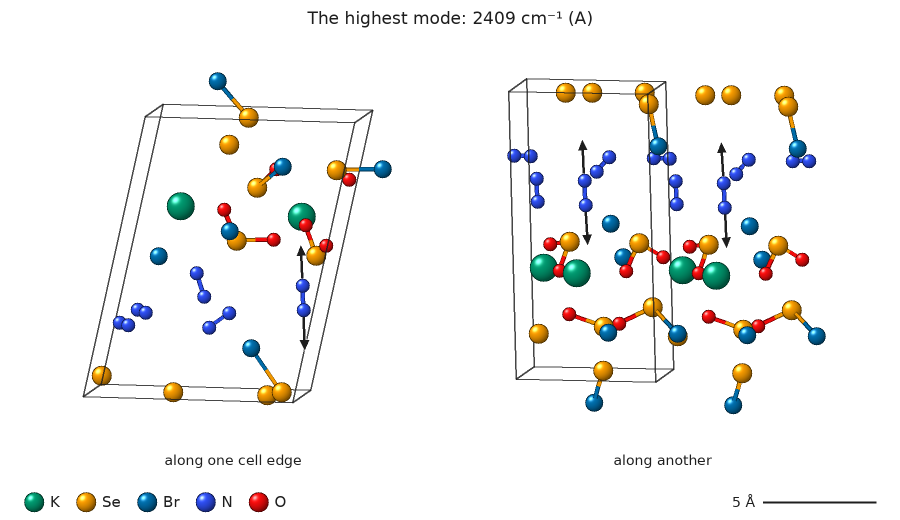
The highest mode of polymorph S44 of KSe5Br3N4O3, at 2409 cm⁻¹ (A). Its kinetic energy and motion: N 100%; stretches N–N. The arrows give the atoms' displacements, much enlarged and seen along two edges of the cell. Those under 15% of the largest are left out.

### Convergence and error bars

To test the settings, a mode was frozen in, by 0.03 Å for the atom that moves most, in both senses. The table has its normal coordinate Q in Å √amu, and the returned forces projected on it, in eV/(Å √amu). The frequency is 521.47 times the root of (F₋ − F₊)/2Q.

| Mode | k-mesh | Cutoff (eV) | Q | F₊ | F₋ | cm⁻¹ |
| --- | --- | --- | --- | --- | --- | --- |
| 23 cm⁻¹ (A) | 5×3×3 | 500 | 0.74537 | -0.001602 | 0.001588 | 24.12 |
| 23 cm⁻¹ (A) | 7×5×4 | 500 | 0.74537 | -0.001604 | 0.001587 | 24.12 |
| 23 cm⁻¹ (A) | 5×3×3 | 650 | 0.74537 | -0.001686 | 0.001679 | 24.77 |
| 2409 cm⁻¹ (A) | 5×3×3 | 500 | 0.15872 | -4.210031 | 2.740929 | 2440.18 |
| 2409 cm⁻¹ (A) | 7×5×4 | 500 | 0.15872 | -4.210029 | 2.740930 | 2440.18 |
| 2409 cm⁻¹ (A) | 5×3×3 | 650 | 0.15872 | -4.183149 | 2.747454 | 2436.61 |

So the mode at 23 cm⁻¹ (A) moves by 0.00 for the finer mesh, 0.65 for the higher cutoff, 1.51 for freezing the mode in place of single atoms and 4.16 for the noise in the force constants, which add in quadrature to ±4.5 cm⁻¹.

So the mode at 2409 cm⁻¹ (A) moves by 0.00 for the finer mesh, 3.58 for the higher cutoff, 31.42 for freezing the mode in place of single atoms and 0.18 for the noise in the force constants, which add in quadrature to ±31.7 cm⁻¹.

A frozen mode moves its atoms further than the force constants' step does, so in a stiff bond the change from freezing it is largely that longer step's anharmonicity, and overstates the error.

The error bars are numerical, and rounded up. They leave out the functional's own error, which is usually the larger, and all effects of temperature.

### Against the learned potential

The search for structures calculated the same modes in its learned interatomic potential, which is neither PET-MAD nor PET-OMat, and returned the frequencies in the last column.

| Place | DFT (cm⁻¹) | Potential (cm⁻¹) |
| --- | --- | --- |
| 1 | 14 | 8i |
| 2 | 20 | 9 |
| 3 | 23 | 19 |
| 4 | 26 | 22 |
| 5 | 29 | 25 |
| 6 | 29 | 27 |
| 7 | 31 | 28 |
| 8 | 32 | 29 |
| 9 | 35 | 33 |
| 10 | 36 | 35 |
| 11 | 37 | 35 |
| 12 | 39 | 36 |
| 13 | 40 | 37 |
| 14 | 40 | 38 |
| 15 | 42 | 39 |
| 16 | 45 | 41 |
| 17 | 46 | 44 |
| 18 | 48 | 47 |
| 19 | 51 | 48 |
| 20 | 52 | 49 |
| 21 | 53 | 52 |
| 22 | 56 | 52 |
| 23 | 59 | 54 |
| 24 | 60 | 56 |
| 25 | 61 | 59 |
| 26 | 63 | 59 |
| 27 | 65 | 61 |
| 28 | 67 | 64 |
| 29 | 70 | 64 |
| 30 | 70 | 66 |
| 31 | 71 | 68 |
| 32 | 75 | 69 |
| 33 | 77 | 70 |
| 34 | 78 | 70 |
| 35 | 80 | 74 |
| 36 | 82 | 76 |
| 37 | 85 | 78 |
| 38 | 87 | 80 |
| 39 | 90 | 84 |
| 40 | 97 | 88 |
| 41 | 98 | 92 |
| 42 | 99 | 93 |
| 43 | 100 | 95 |
| 44 | 102 | 97 |
| 45 | 103 | 99 |
| 46 | 105 | 100 |
| 47 | 106 | 102 |
| 48 | 112 | 105 |
| 49 | 114 | 105 |
| 50 | 119 | 115 |
| 51 | 121 | 118 |
| 52 | 123 | 119 |
| 53 | 126 | 126 |
| 54 | 129 | 128 |
| 55 | 130 | 130 |
| 56 | 132 | 131 |
| 57 | 137 | 133 |
| 58 | 140 | 136 |
| 59 | 146 | 146 |
| 60 | 160 | 164 |
| 61 | 165 | 170 |
| 62 | 176 | 181 |
| 63 | 192 | 199 |
| 64 | 192 | 201 |
| 65 | 195 | 212 |
| 66 | 201 | 218 |
| 67 | 215 | 229 |
| 68 | 222 | 233 |
| 69 | 238 | 243 |
| 70 | 246 | 263 |
| 71 | 250 | 268 |
| 72 | 256 | 271 |
| 73 | 260 | 272 |
| 74 | 260 | 275 |
| 75 | 264 | 276 |
| 76 | 267 | 282 |
| 77 | 269 | 285 |
| 78 | 273 | 286 |
| 79 | 284 | 290 |
| 80 | 292 | 301 |
| 81 | 298 | 305 |
| 82 | 382 | 390 |
| 83 | 384 | 393 |
| 84 | 843 | 849 |
| 85 | 865 | 888 |
| 86 | 876 | 892 |
| 87 | 894 | 903 |
| 88 | 900 | 908 |
| 89 | 910 | 909 |
| 90 | 2395 | 2355 |
| 91 | 2402 | 2360 |
| 92 | 2404 | 2363 |
| 93 | 2409 | 2364 |

Paired in order of frequency, the learned potential's 93 optical modes differ from DFT's by 12 cm⁻¹ in root mean square, and by 45 at most. Above 100 cm⁻¹ the potential is 1.9% higher at the median. Its lowest is 8i cm⁻¹ and its highest 2364. Each method is on its own relaxed cell.

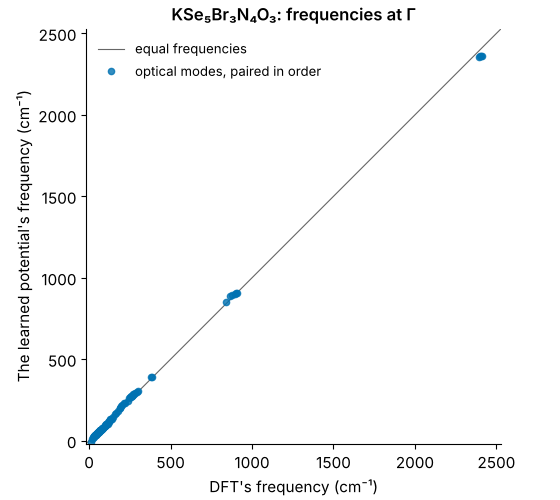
The optical frequencies at Γ of polymorph S44 of KSe5Br3N4O3, in the learned potential against DFT, paired in order of frequency and not by symmetry. An imaginary frequency is drawn as negative.


```
Our DFT code, r²SCAN+rVV10, a relaxation of the cell and the atoms: 32 atoms (P1 at rest), 5×3×3 k-points, 500 eV, 109 s on one NVIDIA GB200 GPU
Our DFT code, r²SCAN+rVV10, the forces and stress at rest: 32 atoms (P1 at rest), 5×3×3 k-points, 500 eV, 6 s on one NVIDIA GB200 GPU
Our DFT code, r²SCAN+rVV10, the forces of a displaced cell: 32 atoms (P1 at rest), 5×3×3 k-points, 500 eV, 6 s (median of 192 runs) on one NVIDIA GB200 GPU
Our DFT code, r²SCAN+rVV10, the forces of a frozen mode: 32 atoms (P1 at rest), 5×3×3 k-points, 500 eV, 6 s (median of 4 runs) on one NVIDIA GB200 GPU
Our DFT code, r²SCAN+rVV10, the forces of a frozen mode: 32 atoms (P1 at rest), 7×5×4 k-points, 500 eV, 11 s (median of 4 runs) on one NVIDIA GB200 GPU
Our DFT code, r²SCAN+rVV10, the forces of a frozen mode: 32 atoms (P1 at rest), 5×3×3 k-points, 650 eV, 7 s (median of 4 runs) on one NVIDIA GB200 GPU
```

### Limits

Only Γ was calculated, so these modes say nothing of distortions that enlarge the cell. They are harmonic, at 0 K.

Further known sources of error: the size of the finite steps or strains.

## Optical properties of KSe5Br3N4O3 in polymorph S44

It is one ordered structure, in space group P1.

#### Set-up

The cell has 32 atoms, and these vectors in Å, which fix the axes x, y and z and all fractional coordinates: a₁ = (6.6420, -0.0060, -0.0338); a₂ = (3.1699, 9.6948, -0.0597); a₃ = (1.7856, 3.2053, 12.7149). The ground state is that of r²SCAN+rVV10 in VASP, at 600 eV on a 3×2×2 mesh, with 196 valence electrons.

```
       N       E                     dE             d eps       ncg     rms          rms(c)
DAV:   1    -0.357187417383E+03   -0.35719E+03   -0.41440E+00  2608   0.128E+01    0.166E+00
DAV:   2    -0.357148766593E+03    0.38651E-01   -0.53778E-01  3056   0.442E+00    0.961E-01
DAV:   3    -0.357145293506E+03    0.34731E-02   -0.90506E-02  3016   0.127E+00    0.703E-01
DAV:   4    -0.357141749394E+03    0.35441E-02   -0.23672E-02  3520   0.121E+00    0.311E-01
DAV:   5    -0.357139215647E+03    0.25337E-02   -0.10713E-02  3256   0.606E-01    0.161E-01
DAV:   6    -0.357139071303E+03    0.14434E-03   -0.41367E-03  3264   0.305E-01    0.915E-02
DAV:   7    -0.357138680196E+03    0.39111E-03   -0.57650E-04  3096   0.155E-01    0.401E-02
DAV:   8    -0.357138490336E+03    0.18986E-03   -0.34840E-04  2840   0.947E-02    0.284E-02
DAV:   9    -0.357138456895E+03    0.33441E-04   -0.23602E-04  3160   0.700E-02    0.168E-02
DAV:  10    -0.357138464458E+03   -0.75628E-05   -0.81512E-05  2816   0.384E-02
   1 F= -.35713846E+03 E0= -.35713846E+03  d E =-.126066E-31
```

Its density was then held while many empty bands were found on other meshes. ε₂ is the sum of the squared dipoles of all the vertical transitions at each energy, integrated by tetrahedra, and ε₁ follows from it by the Kramers–Kronig relation. This treats electrons and holes as independent, so it has no excitons, no local fields and no transitions that need a phonon. These are the optical run's main settings.

```
ENCUT = 600
NBANDS = 331
ISMEAR = -5
SIGMA = 0.03
METAGGA = R2SCAN
LUSE_VDW = True
BPARAM = 11.95
CPARAM = 0.0093
ICHARG = 11
LOPTICS = True
OMEGAMAX = 120
NEDOS = 12001
CSHIFT = 1e-06
```

#### Convergence

On the 4×2×2 mesh VASP's real part begins with the static tensor:

```
  frequency dependent      REAL DIELECTRIC FUNCTION (independent particle, no local field effects) density-density
     E(ev)        X           Y           Z          XY          YZ          ZX
    0.000000    4.828603    4.294376    4.073596    0.192956   -0.302103   -0.124596
```

On the 5×3×3 mesh VASP's real part begins with the static tensor:

```
  frequency dependent      REAL DIELECTRIC FUNCTION (independent particle, no local field effects) density-density
     E(ev)        X           Y           Z          XY          YZ          ZX
    0.000000    4.849941    4.317731    4.102102    0.191502   -0.304449   -0.115009
```

| Mesh | Distinct points | Bands | Complete to (eV) | Least direct gap (eV) | ε₁(0) along x | Along y | Along z | Mean |
| --- | --- | --- | --- | --- | --- | --- | --- | --- |
| 4×2×2 | 12 | 336 | 24.48 | 1.409 | 4.829 | 4.294 | 4.074 | 4.399 |
| 5×3×3 | 23 | 336 | 24.49 | 1.410 | 4.850 | 4.318 | 4.102 | 4.423 |

A run is complete up to its top band's lowest level, measured from the valence top. VASP rounds the number of bands up to suit its processors, so two meshes can have unlike numbers. The finer mesh is the one used from here on. As a check, the static limit was also summed directly from the dipoles at the mesh's points, as ε = 1 + (8π e²/V) Σ w r²/ΔE, where r² is the squared dipole as a mean over x, y and z, with e² = 14.400 eV Å, V = 820.50 Å³ and w each point's weight with its spins. That gives 4.395, against 4.423 from VASP. Up to 22 eV, where both runs are complete, this sum is 4.333 on the coarser mesh and 4.331 on the finer. The table shows how this sum and the oscillator strengths build up with the transitions' energy.

| Up to (eV) | ε₁(0) so far | Electrons' worth of strength |
| --- | --- | --- |
| 2 | 1.077 | 0.14 |
| 3 | 1.464 | 1.80 |
| 4 | 2.081 | 6.29 |
| 5 | 2.575 | 12.16 |
| 6 | 2.799 | 16.11 |
| 7 | 3.006 | 21.43 |
| 8 | 3.235 | 29.03 |
| 9 | 3.409 | 36.50 |
| 10 | 3.579 | 45.69 |
| 12 | 3.922 | 69.61 |
| 14 | 4.101 | 87.29 |
| 16 | 4.196 | 99.86 |
| 18 | 4.257 | 110.27 |
| 20 | 4.296 | 118.52 |
| 22 | 4.331 | 127.91 |
| 24 | 4.361 | 137.05 |
| 26 | 4.377 | 143.12 |
| 28 | 4.386 | 147.02 |
| 30 | 4.391 | 149.59 |
| all | 4.395 | 152.12 |

A complete set of bands would give about the cell's 196 electrons, so 44 are missing, all in transitions above 24.49 eV. One electron's strength at the energy ΔE adds (4π e² ħ²/mV)/ΔE² = 1.68 eV²/ΔE² to the static permittivity. So the permittivity here is too low, by at most 44 × 1.68/24.49² = 0.12, and by less as far as those transitions lie higher.

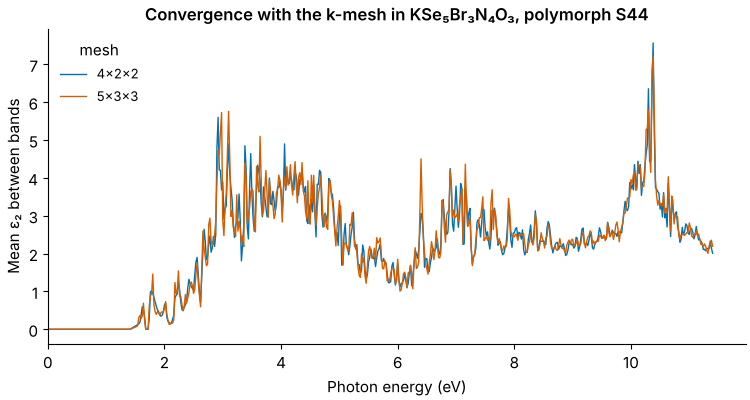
The mean ε₂ of transitions between bands on each k-mesh, as calculated, with no shift and no further smoothing.

#### The gap

The band edges were sought on the finer mesh and in a further run at the held density, at Γ and at the band edges' own points. These are VASP's levels in eV round the gap, where the edges and the least direct gap lie.

```
 k-point     2 :      -0.5000   -0.5000    0.0000
  band No.  band energies     occupation
     97      -0.1753      2.00000
     98       0.1552      2.00000
     99       1.8127      0.00000
    100       2.0891      0.00000
 k-point     3 :       0.0000    0.0000   -0.5000
  band No.  band energies     occupation
     97      -0.1781      2.00000
     98       0.1435      2.00000
     99       1.5522      0.00000
    100       2.1113      0.00000
```

So r²SCAN+rVV10 has the valence top at (-0.5, -0.5, 0) and the conduction bottom at (0, 0, -0.5), and its gap is 1.5522 − 0.1552 = 1.397 eV. The least direct gap is 1.409 eV, at (0, 0, -0.5).

A semilocal functional tends to make gaps too narrow, so the levels were calculated again in the hybrid HSE06. A gap needs fewer k-points than a spectrum does. It was run at 500 eV on a 3×2×2 mesh, with the band edges' own points added at no weight where the mesh lacks them. r²SCAN was run first with the same settings and no rVV10, to give the starting orbitals and a gap to compare with.

```
 k-point     9 :      -0.5000   -0.5000    0.0000
  band No.  band energies     occupation
     97      -0.1637      2.00000
     98       0.1639      2.00000
     99       1.8269      0.00000
    100       2.1029      0.00000
 k-point     5 :       0.0000    0.0000    0.5000
  band No.  band energies     occupation
     97      -0.1681      2.00000
     98       0.1519      2.00000
     99       1.5679      0.00000
    100       2.1253      0.00000
```

Its gap is 1.5679 − 0.1639 = 1.404 eV, and its least direct gap among these few points 1.416 eV. The hybrid then took these settings and cycles.

```
ENCUT = 500
NBANDS = 120
GGA = PE
LHFCALC = True
HFSCREEN = 0.20787
PRECFOCK = Fast
```

```
       N       E                     dE             d eps       ncg     rms          rms(c)
DAV:   1    -0.202326343052E+03   -0.20233E+03   -0.28200E+00  2376   0.727E+00    0.134E+00
DAV:   2    -0.202385140983E+03   -0.58798E-01   -0.40313E-01  3552   0.288E+00    0.120E+00
DAV:   3    -0.202379525988E+03    0.56150E-02   -0.26770E-02  3432   0.669E-01    0.937E-01
DAV:   4    -0.202375817120E+03    0.37089E-02   -0.95511E-03  3328   0.339E-01    0.720E-01
DAV:   5    -0.202374215868E+03    0.16013E-02   -0.25199E-03  2600   0.198E-01    0.540E-01
DAV:   6    -0.202373313375E+03    0.90249E-03   -0.84730E-04  1592   0.185E-01    0.400E-01
DAV:   7    -0.202372874672E+03    0.43870E-03   -0.78659E-04  1664   0.152E-01    0.296E-01
DAV:   8    -0.202372681360E+03    0.19331E-03   -0.53591E-04  1512   0.166E-01
   1 F= -.20237268E+03 E0= -.20237268E+03  d E =-.591520E-12
```

These are its levels at every point that was run.

```
 k-point     1 :       0.0000    0.0000    0.0000
  band No.  band energies     occupation
     97      -0.5832      2.00000
     98      -0.2367      2.00000
     99       1.8853      0.00000
    100       2.4794      0.00000
 k-point     2 :       0.3333    0.0000    0.0000
  band No.  band energies     occupation
     97      -0.5233      2.00000
     98      -0.3280      2.00000
     99       2.0344      0.00000
    100       2.4681      0.00000
 k-point     3 :       0.0000    0.5000    0.0000
  band No.  band energies     occupation
     97      -0.5863      2.00000
     98      -0.4219      2.00000
     99       1.9428      0.00000
    100       2.4587      0.00000
 k-point     4 :       0.3333    0.5000    0.0000
  band No.  band energies     occupation
     97      -0.5928      2.00000
     98      -0.2774      2.00000
     99       2.0862      0.00000
    100       2.4500      0.00000
 k-point     5 :       0.0000    0.0000    0.5000
  band No.  band energies     occupation
     97      -0.5779      2.00000
     98      -0.2352      2.00000
     99       1.8818      0.00000
    100       2.4825      0.00000
 k-point     6 :       0.3333    0.0000    0.5000
  band No.  band energies     occupation
     97      -0.5241      2.00000
     98      -0.3275      2.00000
     99       2.0335      0.00000
    100       2.4756      0.00000
 k-point     7 :       0.0000    0.5000    0.5000
  band No.  band energies     occupation
     97      -0.5841      2.00000
     98      -0.4237      2.00000
     99       1.9435      0.00000
    100       2.4620      0.00000
 k-point     8 :       0.3333    0.5000    0.5000
  band No.  band energies     occupation
     97      -0.5933      2.00000
     98      -0.2800      2.00000
     99       2.0874      0.00000
    100       2.4482      0.00000
 k-point     9 :      -0.5000   -0.5000    0.0000
  band No.  band energies     occupation
     97      -0.5784      2.00000
     98      -0.2389      2.00000
     99       2.1543      0.00000
    100       2.4596      0.00000
```

The valence top lies at (0, 0, 0.5) and the conduction bottom at (0, 0, 0.5), so the gap is 1.8818 − (-0.2352) = 2.117 eV. Among these points the least direct gap is 2.117 eV, at (0, 0, 0.5). At the same settings the hybrid thus changes the gap by +0.713 eV. Those settings, with no rVV10, a lower cutoff and fewer points, take the gap from r²SCAN+rVV10's 1.397 to 1.404 eV, which no error bar here covers. Against the gap of the spectrum's own bands, HSE06's lies 2.1170 − 1.3970 = 0.7200 eV higher. Moving all their empty levels up by that puts their least direct gap at 1.409 + 0.720 = 2.13 eV.

For an error bar both were run again on a 2×2×1 mesh. First r²SCAN, then HSE06:

```
 k-point     4 :       0.5000    0.5000    0.0000
  band No.  band energies     occupation
     97      -0.1680      2.00000
     98       0.1620      2.00000
     99       1.8280      0.00000
    100       2.1045      0.00000
 k-point     5 :       0.0000    0.0000   -0.5000
  band No.  band energies     occupation
     97      -0.1766      2.00000
     98       0.1535      2.00000
     99       1.5690      0.00000
    100       2.1275      0.00000
```

```
 k-point     5 :       0.0000    0.0000   -0.5000
  band No.  band energies     occupation
     97      -0.5845      2.00000
     98      -0.2360      2.00000
     99       1.8846      0.00000
    100       2.4850      0.00000
```

Here the gaps are 1.5690 − 0.1620 = 1.407 eV and 1.8846 − (-0.2360) = 2.121 eV, so the hybrid's change is +0.714 eV. HSE06's gaps on the two meshes differ by |2.1170 − 2.1206| = 0.0036 eV.

Heavy atoms' orbitals make up part of the band edges, so r²SCAN was also run with spinors and spin–orbit coupling, self-consistently on a 2×2×1 mesh with the band edges' own points added. Without the coupling it gave edges that are already printed above. These are the edges with it, where each level holds one electron.

```
 k-point     4 :       0.5000    0.5000    0.0000
  band No.  band energies     occupation
    193      -0.1594      1.00000
    194      -0.1593      1.00000
    195       0.1745      1.00000
    196       0.1745      1.00000
    197       1.8319      0.00000
    198       1.8319      0.00000
    199       2.1001      0.00000
    200       2.1001      0.00000
 k-point     5 :       0.0000    0.0000   -0.5000
  band No.  band energies     occupation
    193      -0.1589      1.00000
    194      -0.1588      1.00000
    195       0.1659      1.00000
    196       0.1659      1.00000
    197       1.5733      0.00000
    198       1.5733      0.00000
    199       2.1268      0.00000
    200       2.1268      0.00000
```

The gap goes from 1.5690 − 0.1620 = 1.407 eV to 1.5733 − 0.1745 = 1.399 eV, a change of -0.008 eV. Added to HSE06's gap, that gives 2.11 eV. The spectrum below leaves the coupling out.

#### Which transitions are allowed

A transition's oscillator strength along an axis is f = ΔE |r|² / (ħ²/2m), with r the dipole between its two states, read from VASP's file WAVEDER. It is added up over degenerate levels, for one spin. ħ²/2m is 3.810 eV Å². Here and below, physical constants are CODATA's. V1 is the highest filled band and C1 the lowest empty one. Here a transition counts as allowed if f reaches 0.05 along some axis, as forbidden if it stays under 0.001, and as weak in between. These are the lowest at the points of the further run, among those from at most the 11 highest filled bands to at most the 7 lowest empty ones, with r²SCAN+rVV10's own energies.

At (0, 0, 0.333):

| ΔE (eV) | From | To | r² along x, y, z (Å²) | f along x | f along y | f along z | Kind |
| --- | --- | --- | --- | --- | --- | --- | --- |
| 1.410 | V1 (Se p 74% and Br p 21%) | C1 (Se p 51%, Br p 25% and O p 14%) | 0.0000, 0.0610, 0.0212 | 0.0000 | 0.0226 | 0.0079 | weak |
| 1.732 | V2 (Se p 64% and Br p 29%) | C1 (Se p 51%, Br p 25% and O p 14%) | 0.3613, 0.3303, 0.0256 | 0.1643 | 0.1502 | 0.0117 | allowed |
| 1.967 | V1 (Se p 74% and Br p 21%) | C2 (Se p 50%, Br p 24% and O p 17%) | 0.0006, 0.0297, 0.0167 | 0.0003 | 0.0153 | 0.0086 | weak |
| 1.968 | V3 (Se p 76% and Br p 13%) | C1 (Se p 51%, Br p 25% and O p 14%) | 0.0985, 0.0010, 0.0015 | 0.0509 | 0.0005 | 0.0008 | allowed |
| 2.160 | V1 (Se p 74% and Br p 21%) | C3 (Se p 50%, Br p 22% and O p 17%) | 0.0014, 0.0001, 0.0137 | 0.0008 | 0.0001 | 0.0078 | weak |
| 2.171 | V4 (Se p 72% and Br p 20%) | C1 (Se p 51%, Br p 25% and O p 14%) | 0.0238, 0.0954, 0.1212 | 0.0136 | 0.0544 | 0.0691 | allowed |
| 2.202 | V5 (Se p 52%, O p 22% and Br p 20%) | C1 (Se p 51%, Br p 25% and O p 14%) | 0.3469, 0.1214, 0.0022 | 0.2006 | 0.0702 | 0.0013 | allowed |
| 2.236 | V1 (Se p 74% and Br p 21%) | C4 (Se p 52% and Br p 31%) | 0.0195, 0.0013, 0.0013 | 0.0115 | 0.0008 | 0.0007 | weak |
| 2.290 | V2 (Se p 64% and Br p 29%) | C2 (Se p 50%, Br p 24% and O p 17%) | 0.0099, 0.0003, 0.0229 | 0.0060 | 0.0002 | 0.0138 | weak |
| 2.385 | V1 (Se p 74% and Br p 21%) | C5 (Se p 61% and Br p 21%) | 0.1712, 0.1038, 0.0045 | 0.1072 | 0.0650 | 0.0028 | allowed |
| 2.483 | V2 (Se p 64% and Br p 29%) | C3 (Se p 50%, Br p 22% and O p 17%) | 0.0375, 0.0642, 0.0039 | 0.0244 | 0.0418 | 0.0026 | weak |
| 2.516 | V6 (Se p 45%, Br p 26% and O p 20%) | C1 (Se p 51%, Br p 25% and O p 14%) | 0.0978, 0.0885, 0.0413 | 0.0646 | 0.0584 | 0.0273 | allowed |

At (-0.5, -0.5, 0):

| ΔE (eV) | From | To | r² along x, y, z (Å²) | f along x | f along y | f along z | Kind |
| --- | --- | --- | --- | --- | --- | --- | --- |
| 1.657 | V1 (Se p 69% and Br p 26%) | C1 (Se p 48%, Br p 22% and O p 21%) | 0.1247, 0.0003, 0.0109 | 0.0542 | 0.0001 | 0.0048 | allowed |
| 1.934 | V1 (Se p 69% and Br p 26%) | C2 (Se p 50%, Br p 25% and O p 16%) | 0.0334, 0.0554, 0.0185 | 0.0169 | 0.0281 | 0.0094 | weak |
| 1.988 | V2 (Se p 72% and Br p 23%) | C1 (Se p 48%, Br p 22% and O p 21%) | 0.0138, 0.0942, 0.0419 | 0.0072 | 0.0491 | 0.0219 | weak |
| 2.113 | V1 (Se p 69% and Br p 26%) | C3 (Se p 56%, Br p 21% and O p 10%) | 0.0013, 0.0226, 0.0068 | 0.0007 | 0.0125 | 0.0038 | weak |
| 2.201 | V1 (Se p 69% and Br p 26%) | C4 (Se p 48%, Br p 29% and O p 12%) | 0.0062, 0.0241, 0.0305 | 0.0036 | 0.0139 | 0.0176 | weak |
| 2.264 | V2 (Se p 72% and Br p 23%) | C2 (Se p 50%, Br p 25% and O p 16%) | 0.0133, 0.0024, 0.0024 | 0.0079 | 0.0014 | 0.0014 | weak |
| 2.282 | V3 (Se p 68% and Br p 25%) | C1 (Se p 48%, Br p 22% and O p 21%) | 0.0519, 0.0099, 0.1201 | 0.0311 | 0.0059 | 0.0719 | allowed |
| 2.316 | V1 (Se p 69% and Br p 26%) | C5 (Se p 52% and Br p 29%) | 0.0939, 0.0902, 0.0164 | 0.0570 | 0.0549 | 0.0100 | allowed |
| 2.444 | V2 (Se p 72% and Br p 23%) | C3 (Se p 56%, Br p 21% and O p 10%) | 0.0278, 0.0576, 0.0171 | 0.0178 | 0.0370 | 0.0110 | weak |
| 2.449 | V1 (Se p 69% and Br p 26%) | C6 (Se p 51%, O p 24% and Br p 17%) | 0.0075, 0.0092, 0.0059 | 0.0048 | 0.0059 | 0.0038 | weak |
| 2.518 | V4 (Se p 51%, O p 24% and Br p 19%) | C1 (Se p 48%, Br p 22% and O p 21%) | 0.0043, 0.0505, 0.0236 | 0.0028 | 0.0334 | 0.0156 | weak |
| 2.531 | V2 (Se p 72% and Br p 23%) | C4 (Se p 48%, Br p 29% and O p 12%) | 0.0020, 0.0056, 0.0105 | 0.0014 | 0.0037 | 0.0070 | weak |

At (0, 0, -0.5):

| ΔE (eV) | From | To | r² along x, y, z (Å²) | f along x | f along y | f along z | Kind |
| --- | --- | --- | --- | --- | --- | --- | --- |
| 1.409 | V1 (Se p 74% and Br p 22%) | C1 (Se p 51%, Br p 25% and O p 14%) | 0.0001, 0.0609, 0.0200 | 0.0000 | 0.0225 | 0.0074 | weak |
| 1.730 | V2 (Se p 64% and Br p 29%) | C1 (Se p 51%, Br p 25% and O p 14%) | 0.3667, 0.3249, 0.0267 | 0.1666 | 0.1475 | 0.0121 | allowed |
| 1.967 | V3 (Se p 76% and Br p 13%) | C1 (Se p 51%, Br p 25% and O p 14%) | 0.0938, 0.0009, 0.0017 | 0.0484 | 0.0005 | 0.0009 | weak |
| 1.968 | V1 (Se p 74% and Br p 22%) | C2 (Se p 50%, Br p 24% and O p 17%) | 0.0006, 0.0293, 0.0183 | 0.0003 | 0.0151 | 0.0095 | weak |
| 2.163 | V1 (Se p 74% and Br p 22%) | C3 (Se p 50%, Br p 22% and O p 17%) | 0.0017, 0.0001, 0.0126 | 0.0010 | 0.0001 | 0.0071 | weak |
| 2.172 | V4 (Se p 73% and Br p 19%) | C1 (Se p 51%, Br p 25% and O p 14%) | 0.0339, 0.1092, 0.1203 | 0.0193 | 0.0623 | 0.0686 | allowed |
| 2.203 | V5 (Se p 51%, O p 22% and Br p 20%) | C1 (Se p 51%, Br p 25% and O p 14%) | 0.3449, 0.1093, 0.0002 | 0.1994 | 0.0632 | 0.0001 | allowed |
| 2.236 | V1 (Se p 74% and Br p 22%) | C4 (Se p 53% and Br p 31%) | 0.0145, 0.0009, 0.0010 | 0.0085 | 0.0005 | 0.0006 | weak |
| 2.289 | V2 (Se p 64% and Br p 29%) | C2 (Se p 50%, Br p 24% and O p 17%) | 0.0087, 0.0000, 0.0223 | 0.0053 | 0.0000 | 0.0134 | weak |
| 2.384 | V1 (Se p 74% and Br p 22%) | C5 (Se p 60% and Br p 21%) | 0.1838, 0.1065, 0.0043 | 0.1150 | 0.0666 | 0.0027 | allowed |
| 2.485 | V2 (Se p 64% and Br p 29%) | C3 (Se p 50%, Br p 22% and O p 17%) | 0.0336, 0.0713, 0.0019 | 0.0219 | 0.0465 | 0.0013 | weak |
| 2.516 | V6 (Se p 45%, Br p 26% and O p 20%) | C1 (Se p 51%, Br p 25% and O p 14%) | 0.0954, 0.0891, 0.0405 | 0.0630 | 0.0589 | 0.0267 | allowed |

At Γ:

| ΔE (eV) | From | To | r² along x, y, z (Å²) | f along x | f along y | f along z | Kind |
| --- | --- | --- | --- | --- | --- | --- | --- |
| 1.414 | V1 (Se p 74% and Br p 21%) | C1 (Se p 51%, Br p 26% and O p 14%) | 0.0000, 0.0612, 0.0248 | 0.0000 | 0.0227 | 0.0092 | weak |
| 1.739 | V2 (Se p 65% and Br p 29%) | C1 (Se p 51%, Br p 26% and O p 14%) | 0.3441, 0.3467, 0.0227 | 0.1571 | 0.1582 | 0.0103 | allowed |
| 1.966 | V1 (Se p 74% and Br p 21%) | C2 (Se p 50%, Br p 24% and O p 17%) | 0.0006, 0.0307, 0.0121 | 0.0003 | 0.0158 | 0.0063 | weak |
| 1.971 | V3 (Se p 76% and Br p 13%) | C1 (Se p 51%, Br p 26% and O p 14%) | 0.1128, 0.0015, 0.0011 | 0.0583 | 0.0008 | 0.0006 | allowed |
| 2.152 | V1 (Se p 74% and Br p 21%) | C3 (Se p 51%, Br p 22% and O p 16%) | 0.0009, 0.0001, 0.0169 | 0.0005 | 0.0000 | 0.0095 | weak |
| 2.168 | V4 (Se p 68% and Br p 20%) | C1 (Se p 51%, Br p 26% and O p 14%) | 0.0031, 0.0564, 0.1229 | 0.0018 | 0.0321 | 0.0699 | allowed |
| 2.201 | V5 (Se p 55%, O p 20% and Br p 19%) | C1 (Se p 51%, Br p 26% and O p 14%) | 0.3443, 0.1549, 0.0097 | 0.1989 | 0.0895 | 0.0056 | allowed |
| 2.236 | V1 (Se p 74% and Br p 21%) | C4 (Se p 51% and Br p 31%) | 0.0322, 0.0024, 0.0021 | 0.0189 | 0.0014 | 0.0013 | weak |
| 2.292 | V2 (Se p 65% and Br p 29%) | C2 (Se p 50%, Br p 24% and O p 17%) | 0.0137, 0.0010, 0.0245 | 0.0082 | 0.0006 | 0.0147 | weak |
| 2.391 | V1 (Se p 74% and Br p 21%) | C5 (Se p 61% and Br p 20%) | 0.1362, 0.0977, 0.0043 | 0.0855 | 0.0613 | 0.0027 | allowed |
| 2.477 | V2 (Se p 65% and Br p 29%) | C3 (Se p 51%, Br p 22% and O p 16%) | 0.0458, 0.0460, 0.0086 | 0.0298 | 0.0299 | 0.0056 | weak |
| 2.515 | V6 (Se p 44%, Br p 27% and O p 20%) | C1 (Se p 51%, Br p 26% and O p 14%) | 0.1051, 0.0863, 0.0440 | 0.0694 | 0.0570 | 0.0291 | allowed |

The lowest transition, at (0, 0, -0.5), goes from Se p 74% and Br p 22% to Se p 51%, Br p 25% and O p 14%. It is weak, with f = 0.023 along y. The lowest allowed one at the points listed lies 0.248 eV higher, at (-0.5, -0.5, 0).

#### The spectrum

These are rows of VASP's imaginary part, every 0.1 eV and then every 0.5, on the 5×3×3 mesh, from just under the gap, before any shift.

```
  frequency dependent IMAGINARY DIELECTRIC FUNCTION (independent particle, no local field effects) density-density
     E(ev)      X         Y         Z        XY        YZ        ZX
    1.200000    0.000000    0.000000    0.000000    0.000000    0.000000    0.000000
    1.300000    0.000000    0.000000    0.000000    0.000000    0.000000    0.000000
    1.400000    0.000000    0.000000    0.000000    0.000000    0.000000    0.000000
    1.500000    0.048968    0.067310    0.053747    0.006636   -0.036692    0.030880
    1.600000    0.369877    0.195782    0.270648    0.050359   -0.057545    0.143344
    1.700000    0.000000    0.000000    0.000000    0.000000    0.000000    0.000000
    1.800000    3.112837    2.377819    0.681921    2.579663    1.084071    1.307718
    1.900000    0.476102    0.620486    0.195967    0.293453    0.279998    0.095209
    2.000000    0.646868    0.748635    0.205325    0.339886    0.154218    0.068771
    2.100000    0.115493    0.201730    0.085998   -0.003290   -0.097183    0.020090
    2.200000    0.479572    1.510726    0.891337   -0.244974   -0.607172    0.191004
    2.300000    0.660115    0.515823    0.450679    0.356408   -0.052526    0.053349
    2.400000    0.814985    1.067183    0.746492    0.508411    0.263511    0.253928
    2.500000    1.069846    0.768093    1.014693    0.467920   -0.145865   -0.247763
    2.600000    0.706539    1.177406    0.546014    0.637334    0.098155    0.152750
    2.700000    1.950434    1.699792    2.125167    0.684961    0.294415   -0.162434
    2.800000    3.159017    1.475827    2.003096    1.074593    0.499909    0.780696
    2.900000    6.159838    1.425382    4.136436    1.356881   -1.129213   -1.933726
    3.000000    3.740155    1.025579    2.649453    0.480353   -0.652008   -0.768830
    3.100000   10.716592    3.059692    2.660727    0.996480   -0.335009   -0.900769
    3.200000    3.408429    2.366315    2.087828    0.123658    0.247321   -0.581739
    3.300000    4.161174    2.351834    1.574468    0.074666   -0.528505   -0.302088
    3.400000    4.987514    4.406886    2.388354   -1.302115   -0.528319    0.254959
    3.500000    5.342621    3.250028    2.599196    0.560100   -1.043371   -0.647990
    3.600000    3.978616    4.893996    2.962012   -0.601353   -0.664186    0.190043
    3.700000    4.268640    2.906649    1.820945   -0.716299   -0.318518   -0.278956
    3.800000    4.102250    4.206594    3.988020    0.550599   -1.567681   -0.164830
    3.900000    4.413651    1.904697    2.333303    0.190287   -0.410222    0.446479
    4.000000    4.504838    2.826826    3.348219   -0.082329   -1.238547   -0.340442
    4.100000    5.948210    4.110399    3.463797    0.054724    0.033192    0.312845
    4.200000    6.140580    3.537499    1.921571    0.470411   -1.018971    0.688505
    4.300000    4.962352    4.176921    2.209027   -0.505432   -1.184688   -0.289181
    4.400000    4.082357    4.253157    2.329909    0.777153   -0.614109    0.672918
    4.500000    3.433774    2.307018    2.080798    0.137846   -0.133397   -0.074345
    4.600000    3.015547    3.227862    1.893247   -0.067550   -0.822193   -0.260698
    4.700000    4.953028    3.854691    1.842788    0.702918   -0.564559   -0.482392
    4.800000    2.493258    3.621024    1.630950    0.065033   -0.537607   -0.302782
    4.900000    3.133233    3.167165    2.936891   -0.287374   -1.104434   -0.021545
    5.000000    3.767636    3.300271    2.281814    0.868864   -0.332305   -1.114880
    5.100000    3.233419    2.167951    1.375202    0.375828   -0.580077   -0.682653
    5.200000    3.198077    2.723948    2.309789   -0.596865   -0.295006   -0.241939
    5.300000    2.863709    1.534987    1.880005   -0.255346   -0.446342    0.165897
    5.400000    2.441886    1.468972    1.436826   -0.043217   -0.132625    0.400024
    5.500000    1.959017    2.423519    1.904930    0.332002   -0.179459   -0.153356
    5.600000    2.153952    2.255239    2.825062    0.098025    0.228517   -0.007158
    5.700000    1.852933    1.823656    3.379393   -0.399166    0.075695   -0.449812
    5.800000    1.831089    1.545920    2.377132    0.439663   -0.373326   -0.002405
    5.900000    1.168963    1.301129    2.116625    0.224863    0.028667   -0.268586
    6.000000    1.299010    2.335618    2.359071    0.135346   -0.170105   -0.340018
    6.100000    1.301439    1.496745    1.823880   -0.369667    0.354224   -0.362295
    6.200000    0.999047    1.475996    2.060728   -0.280359   -0.505426    0.054301
    6.300000    1.086093    2.529197    2.409486   -0.044609   -0.774415   -0.228930
    6.400000    2.208736    5.244500    4.332124    0.640840   -1.835373   -1.109054
    6.500000    1.162386    1.794042    1.582143    0.374937    0.562947    0.205259
    6.600000    1.457993    2.849433    1.845433    0.239305   -0.368030   -0.349332
    6.700000    1.542210    2.236768    1.733545    0.487632    0.182170   -0.257720
    6.800000    1.960919    3.605044    2.133030    0.537783   -0.131281   -0.532486
    6.900000    3.198998    5.512082    4.242321    0.795316   -0.306930   -0.603425
    7.000000    2.759488    3.285833    2.945503    0.699032   -0.790340   -0.237991
    7.100000    2.342432    5.073438    4.092200   -0.424175   -1.031837   -0.437131
    7.200000    2.313409    1.904038    3.505800   -0.150076   -0.190527   -0.264258
    7.300000    2.100381    2.238346    1.484304   -0.224351    0.010119   -0.062251
    7.400000    3.389142    3.395492    2.168539   -0.545215   -0.290461    0.146963
    7.500000    2.295296    3.262238    1.630249   -0.518537   -0.585925   -0.162520
    7.600000    2.722726    2.913512    2.363183   -0.023913    0.256767   -0.443355
    7.700000    2.157138    2.666140    2.466869    0.471494    0.064161   -0.004800
    7.800000    1.824452    2.368557    2.045736    0.371106   -0.270375   -0.218110
    7.900000    4.856678    2.362314    4.631327    0.718204   -0.452607    1.026092
    8.000000    2.972743    2.244527    2.199048    0.162316   -0.270512   -0.125483
    8.100000    2.764458    2.152085    2.409814    0.278354   -0.229058    0.243141
    8.200000    2.025225    1.806150    2.339642   -0.030727   -0.161959    0.112703
    8.300000    2.927026    2.039180    2.151148    0.115983   -0.315754    0.311883
    8.400000    2.186033    1.733506    2.102152    0.100120   -0.038960   -0.447000
    8.500000    2.365086    2.534191    2.036229   -0.299231    0.163429   -0.387882
    8.600000    2.952839    2.405331    2.499289   -0.068963   -0.223746   -0.207995
    8.700000    2.338667    2.126858    2.366690    0.181424   -0.120274   -0.038123
    8.800000    2.358998    1.974030    2.308520   -0.055288    0.198524   -0.438936
    8.900000    2.227114    2.256124    2.284158    0.092377   -0.098151   -0.322270
    9.000000    2.238920    2.368994    2.626023    0.213677   -0.160769   -0.301368
    9.100000    2.164849    2.045108    2.361188   -0.021102    0.107331   -0.369471
    9.200000    2.225818    2.493636    2.246431   -0.033546    0.304837   -0.338154
    9.300000    2.855543    2.727781    2.426448    0.056541   -0.168381    0.065271
    9.400000    1.877333    2.392941    2.658315    0.200885    0.031686   -0.141398
    9.500000    2.232423    2.527441    2.496421   -0.034149    0.015484   -0.283612
    9.600000    2.859438    2.965224    2.767761   -0.388154    0.302130   -0.404171
    9.700000    2.237845    2.343832    2.414303    0.190252    0.063310    0.089469
    9.800000    2.342687    2.128505    2.176386    0.090960   -0.023809    0.016914
    9.900000    3.309636    2.912541    3.063629   -0.123552    0.086063   -0.032649
   10.000000    3.669916    3.367233    3.839049   -0.024156    0.189788    0.141283
   10.100000    2.761258    2.740617    5.652782   -0.085187   -0.169062   -0.481523
   10.200000    3.390353    3.180536    5.769041   -0.460191   -0.858964    0.641589
   10.300000    6.427660    3.577665    5.776855    0.499065   -0.153958    0.105906
   10.400000    5.780283    3.807176    6.914740    1.551919    0.891052   -0.138017
   10.500000    3.152070    2.730118    3.921719    0.366560   -0.034174    0.013202
   10.600000    2.748353    2.935896    4.063020    0.131774    0.363780    0.034118
   10.700000    3.109173    3.911795    3.558165    0.084458   -1.372641   -0.016086
   10.800000    3.361275    2.811494    2.896061   -0.516411   -0.055380    0.110793
   10.900000    2.473962    2.510178    2.651149   -0.121889   -0.174171   -0.065897
   11.000000    2.770467    2.500677    3.383457   -0.137693   -0.084820    0.491558
   11.100000    2.583568    2.321462    2.516024   -0.024776    0.034733    0.122095
   11.200000    2.050324    2.333406    2.265698   -0.142360    0.055208    0.100474
   11.300000    1.880302    2.242580    2.149561   -0.066434    0.021946    0.033858
   11.400000    1.848272    2.165814    2.478379   -0.065143    0.087950    0.097267
   11.500000    2.056376    2.376147    2.535941    0.065384    0.065715   -0.093787
   12.000000    1.611175    1.799654    2.162880    0.032285    0.102070    0.139249
   12.500000    2.958110    2.266132    1.858412   -0.043058    0.248298   -0.100531
   13.000000    1.520045    1.576668    1.556755   -0.137110    0.108265    0.068058
   13.500000    1.542996    1.546487    1.458847   -0.012196    0.139815    0.194115
   14.000000    1.217856    1.290144    1.308517    0.002001    0.088306    0.061838
   14.500000    1.174609    1.270019    1.266506   -0.010774    0.122582    0.014153
   15.000000    1.003611    1.094702    1.090190   -0.050312    0.007148    0.033288
   15.500000    0.988145    1.090788    1.071079   -0.057951    0.137501   -0.005001
   16.000000    0.858993    0.983864    0.978886   -0.004924    0.028800    0.014462
   16.500000    0.862637    0.902106    0.854037   -0.021070    0.064029   -0.017610
   17.000000    0.891509    0.889168    0.906955   -0.011312    0.053881    0.005713
   17.500000    0.641311    0.777116    0.719435    0.002308    0.036913    0.028135
   18.000000    0.584626    0.678004    0.672336    0.011517    0.051619    0.005593
   18.500000    0.637753    0.594089    0.614224   -0.020855    0.022344   -0.009314
   19.000000    0.526594    0.543834    0.541262    0.013256    0.014827   -0.005413
   19.500000    0.536459    0.573600    0.557121    0.025318   -0.024587   -0.036724
   20.000000    0.547378    0.569125    0.593683    0.000579    0.026540   -0.067321
   20.500000    0.615362    0.578444    0.600142   -0.003876    0.014443   -0.007162
   21.000000    0.610625    0.544177    0.663887    0.010351    0.004145   -0.015720
   21.500000    0.527327    0.563184    0.659980   -0.015010   -0.000193   -0.056027
   22.000000    0.532581    0.562108    0.680752   -0.018107    0.002382   -0.016873
   22.500000    0.534318    0.542244    0.553836    0.006698    0.021350    0.035009
   23.000000    0.454340    0.466924    0.506020   -0.011407    0.011039    0.025214
   23.500000    0.444361    0.451433    0.410464    0.023087    0.015786    0.035255
   24.000000    0.395212    0.378195    0.405683   -0.001156    0.029118    0.034492
```

Every transition under 30 eV was moved up by the 0.720 eV that brings the gap to HSE06's, with its dipole kept, and ε₁ was found again. That takes the mean static permittivity from 4.42 to 4.01, with principal values from 3.56 to 4.44.

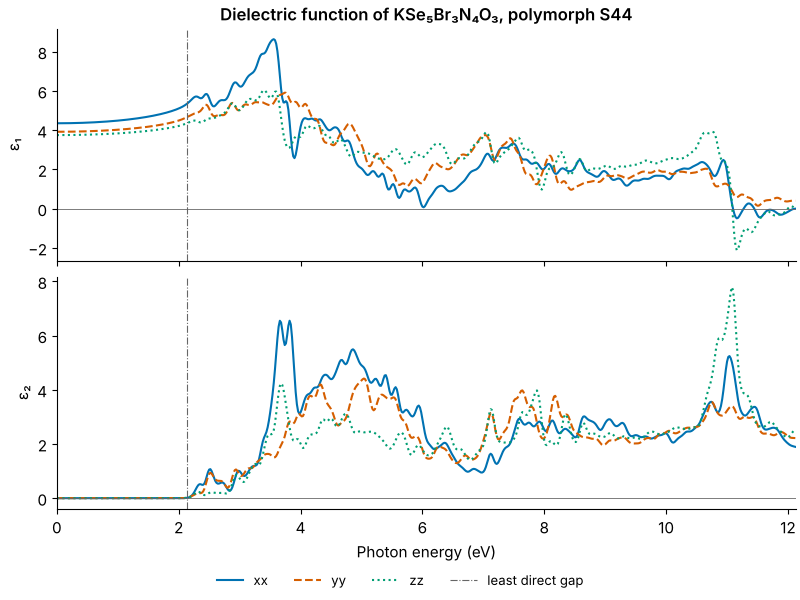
The real (top) and imaginary (bottom) diagonal parts of the dielectric tensor from independent transitions in r²SCAN+rVV10, moved up by 0.72 eV to HSE06's gap, smoothed by 0.05 eV.

The table gives the tensor that results, in the axes above, each value as a mean over 0.02 eV. The complex index is n + ik = √ε, the absorption coefficient is α = 4πk/λ, and the reflectance face on is |(√ε − 1)/(√ε + 1)|². In the table n, k and α are those of the mean of the tensor's diagonal, and R is the mean over its three principal polarisations.

| Energy (eV) | ε₁ xx | ε₁ yy | ε₁ zz | ε₁ xy | ε₁ xz | ε₁ yz | ε₂ xx | ε₂ yy | ε₂ zz | ε₂ xy | ε₂ xz | ε₂ yz | n | k | α (1/µm) | R (%) |
| --- | --- | --- | --- | --- | --- | --- | --- | --- | --- | --- | --- | --- | --- | --- | --- | --- |
| 0.0 | 4.35 | 3.92 | 3.75 | 0.15 | -0.10 | -0.26 | 0.00 | 0.00 | 0.00 | 0.00 | 0.00 | 0.00 | 2.001 | 0.000 | 0.00 | 11.1 |
| 0.5 | 4.38 | 3.94 | 3.77 | 0.15 | -0.10 | -0.26 | 0.00 | 0.00 | 0.00 | 0.00 | 0.00 | 0.00 | 2.008 | 0.000 | 0.00 | 11.2 |
| 1.0 | 4.49 | 4.02 | 3.84 | 0.16 | -0.10 | -0.27 | 0.00 | 0.00 | 0.00 | 0.00 | 0.00 | 0.00 | 2.028 | 0.000 | 0.00 | 11.5 |
| 1.2 | 4.55 | 4.07 | 3.88 | 0.17 | -0.10 | -0.28 | 0.00 | 0.00 | 0.00 | 0.00 | 0.00 | 0.00 | 2.041 | 0.000 | 0.00 | 11.7 |
| 1.3 | 4.59 | 4.10 | 3.90 | 0.18 | -0.10 | -0.28 | 0.00 | 0.00 | 0.00 | 0.00 | 0.00 | 0.00 | 2.049 | 0.000 | 0.00 | 11.8 |
| 1.4 | 4.64 | 4.14 | 3.93 | 0.19 | -0.10 | -0.28 | 0.00 | 0.00 | 0.00 | 0.00 | 0.00 | 0.00 | 2.058 | 0.000 | 0.00 | 11.9 |
| 1.5 | 4.69 | 4.18 | 3.96 | 0.20 | -0.10 | -0.29 | 0.00 | 0.00 | 0.00 | 0.00 | 0.00 | 0.00 | 2.068 | 0.000 | 0.00 | 12.1 |
| 1.6 | 4.75 | 4.22 | 4.00 | 0.21 | -0.10 | -0.29 | 0.00 | 0.00 | 0.00 | 0.00 | 0.00 | 0.00 | 2.079 | 0.000 | 0.00 | 12.2 |
| 1.7 | 4.81 | 4.27 | 4.04 | 0.22 | -0.10 | -0.29 | 0.00 | 0.00 | 0.00 | 0.00 | 0.00 | 0.00 | 2.092 | 0.000 | 0.00 | 12.4 |
| 1.8 | 4.89 | 4.33 | 4.09 | 0.23 | -0.10 | -0.30 | 0.00 | 0.00 | 0.00 | 0.00 | 0.00 | 0.00 | 2.106 | 0.000 | 0.00 | 12.6 |
| 1.9 | 4.98 | 4.40 | 4.14 | 0.25 | -0.10 | -0.30 | 0.00 | 0.00 | 0.00 | 0.00 | 0.00 | 0.00 | 2.124 | 0.000 | 0.00 | 12.9 |
| 2.0 | 5.10 | 4.49 | 4.21 | 0.28 | -0.09 | -0.31 | 0.00 | 0.00 | 0.00 | 0.00 | 0.00 | 0.00 | 2.145 | 0.000 | 0.00 | 13.2 |
| 2.1 | 5.25 | 4.60 | 4.30 | 0.32 | -0.07 | -0.32 | 0.00 | 0.00 | 0.00 | 0.00 | 0.00 | 0.00 | 2.172 | 0.000 | 0.00 | 13.6 |
| 2.2 | 5.50 | 4.76 | 4.43 | 0.38 | -0.02 | -0.32 | 0.04 | 0.05 | 0.04 | 0.00 | 0.02 | -0.03 | 2.213 | 0.010 | 0.22 | 14.2 |
| 2.3 | 5.72 | 4.87 | 4.47 | 0.49 | -0.09 | -0.23 | 0.51 | 0.22 | 0.35 | 0.04 | 0.27 | -0.09 | 2.242 | 0.080 | 1.87 | 14.7 |
| 2.4 | 5.31 | 5.02 | 4.34 | 0.66 | -0.09 | -0.18 | 0.00 | 0.00 | 0.00 | 0.00 | 0.00 | 0.00 | 2.212 | 0.000 | 0.00 | 14.1 |
| 2.5 | 5.96 | 5.29 | 4.70 | 0.68 | 0.03 | -0.11 | 1.41 | 1.19 | 0.22 | 1.24 | 0.48 | 0.44 | 2.315 | 0.203 | 5.15 | 16.3 |
| 2.6 | 5.26 | 4.74 | 4.65 | -0.16 | -0.42 | -0.53 | 0.50 | 0.69 | 0.21 | 0.40 | 0.16 | 0.34 | 2.213 | 0.106 | 2.79 | 14.4 |
| 2.7 | 5.66 | 4.85 | 4.79 | 0.09 | -0.34 | -0.72 | 0.54 | 0.64 | 0.17 | 0.30 | 0.09 | 0.15 | 2.260 | 0.099 | 2.72 | 15.0 |
| 2.8 | 5.49 | 4.92 | 4.97 | -0.06 | -0.29 | -0.77 | 0.16 | 0.16 | 0.07 | 0.02 | 0.00 | -0.08 | 2.265 | 0.029 | 0.82 | 14.9 |
| 2.9 | 6.54 | 5.83 | 5.66 | 0.18 | -0.22 | -0.79 | 0.55 | 1.77 | 1.39 | 0.14 | -0.13 | -1.13 | 2.465 | 0.251 | 7.37 | 18.4 |
| 3.0 | 5.87 | 4.87 | 4.90 | 0.64 | -0.47 | -0.30 | 1.27 | 0.65 | 0.71 | 0.18 | -0.02 | -0.02 | 2.291 | 0.191 | 5.80 | 15.5 |
| 3.1 | 6.52 | 5.23 | 5.42 | 0.36 | -0.42 | -0.31 | 0.65 | 0.94 | 0.48 | 0.47 | 0.09 | 0.11 | 2.397 | 0.144 | 4.52 | 17.0 |
| 3.2 | 6.72 | 5.14 | 5.40 | 0.31 | -0.44 | -0.67 | 1.28 | 0.96 | 1.19 | 0.62 | -0.37 | -0.17 | 2.410 | 0.238 | 7.72 | 17.4 |
| 3.3 | 7.10 | 5.05 | 4.83 | 0.15 | -0.52 | -0.66 | 1.00 | 1.53 | 1.24 | 0.75 | 0.07 | 0.07 | 2.393 | 0.263 | 8.79 | 17.3 |
| 3.4 | 6.99 | 5.16 | 6.08 | 0.14 | -0.54 | -0.93 | 2.60 | 1.82 | 1.97 | 0.66 | -0.18 | 0.40 | 2.502 | 0.426 | 14.69 | 19.6 |
| 3.5 | 8.49 | 5.14 | 4.95 | 0.43 | -0.06 | -0.80 | 3.95 | 1.91 | 2.94 | 1.18 | -0.25 | -0.01 | 2.554 | 0.575 | 20.38 | 20.8 |
| 3.6 | 9.22 | 5.68 | 7.05 | 0.31 | -2.33 | -1.92 | 4.43 | 1.30 | 2.78 | 0.94 | -1.09 | -0.59 | 2.753 | 0.515 | 18.81 | 22.0 |
| 3.7 | 3.47 | 5.31 | 3.21 | -1.35 | 1.17 | -0.48 | 8.23 | 2.60 | 6.35 | 1.80 | -3.40 | -1.72 | 2.343 | 1.222 | 45.83 | 26.3 |
| 3.8 | 8.32 | 5.98 | 2.79 | -1.26 | 0.43 | 0.04 | 7.70 | 3.73 | 2.65 | 0.15 | -0.69 | -0.82 | 2.558 | 0.918 | 35.35 | 23.0 |
| 3.9 | 1.80 | 5.47 | 3.86 | -0.88 | 0.91 | -0.40 | 4.02 | 2.21 | 1.82 | -0.10 | -0.58 | 0.20 | 2.036 | 0.659 | 26.05 | 18.3 |
| 4.0 | 4.93 | 4.46 | 3.27 | -0.35 | 0.63 | -0.93 | 3.06 | 3.06 | 2.45 | -0.37 | -0.12 | -1.08 | 2.159 | 0.662 | 26.82 | 16.7 |
| 4.1 | 5.30 | 6.19 | 4.79 | -0.71 | 0.84 | -0.92 | 5.10 | 5.18 | 2.88 | -0.93 | 0.05 | -1.08 | 2.490 | 0.881 | 36.63 | 22.7 |
| 4.2 | 5.35 | 4.32 | 4.27 | 0.44 | -0.11 | -0.90 | 4.19 | 4.36 | 2.35 | 0.42 | -0.47 | -1.68 | 2.295 | 0.791 | 33.66 | 19.5 |
| 4.3 | 4.87 | 5.33 | 4.62 | -0.55 | 0.30 | -0.44 | 4.13 | 6.21 | 2.58 | -0.06 | 0.26 | -2.26 | 2.397 | 0.898 | 39.13 | 22.1 |
| 4.4 | 4.29 | 3.17 | 2.68 | -0.63 | -0.13 | 0.05 | 3.74 | 3.08 | 2.21 | -0.27 | -0.02 | -0.26 | 1.988 | 0.757 | 33.74 | 16.1 |
| 4.5 | 4.02 | 3.63 | 3.53 | 0.46 | 0.54 | -0.06 | 3.06 | 2.69 | 3.12 | -0.30 | -0.44 | -1.35 | 2.060 | 0.718 | 32.74 | 16.9 |
| 4.6 | 4.08 | 3.29 | 3.39 | 0.19 | 0.71 | -0.11 | 4.36 | 1.94 | 2.47 | 0.27 | -0.01 | -0.50 | 2.026 | 0.721 | 33.63 | 16.1 |
| 4.7 | 2.68 | 3.66 | 3.56 | -0.44 | 0.31 | -0.75 | 5.54 | 2.95 | 3.33 | 0.15 | -0.52 | -0.92 | 2.054 | 0.959 | 45.68 | 19.9 |
| 4.8 | 3.70 | 4.40 | 2.72 | 0.36 | 0.09 | 0.41 | 5.05 | 3.33 | 2.76 | -0.27 | 0.69 | -0.81 | 2.096 | 0.886 | 43.10 | 19.2 |
| 4.9 | 2.22 | 3.12 | 2.94 | -0.62 | 0.11 | -0.39 | 5.27 | 3.59 | 2.57 | -0.03 | 1.48 | -1.29 | 1.932 | 0.986 | 48.97 | 18.9 |
| 5.0 | 2.48 | 3.26 | 2.69 | -0.17 | -0.45 | 0.39 | 4.21 | 3.44 | 2.38 | -0.60 | 0.12 | -1.00 | 1.894 | 0.882 | 44.70 | 17.4 |
| 5.1 | 1.16 | 1.81 | 2.72 | 0.62 | -0.23 | 0.88 | 4.71 | 3.88 | 2.36 | 0.43 | 0.75 | -0.73 | 1.733 | 1.053 | 54.42 | 20.4 |
| 5.2 | 1.68 | 2.16 | 2.35 | -0.41 | -0.67 | 0.34 | 3.93 | 2.45 | 2.25 | 0.46 | 0.33 | -0.11 | 1.674 | 0.859 | 45.27 | 15.9 |
| 5.3 | 0.81 | 2.22 | 2.16 | -0.12 | -1.10 | 0.49 | 3.42 | 3.77 | 2.28 | -0.63 | 0.13 | -1.07 | 1.633 | 0.967 | 51.92 | 18.0 |
| 5.4 | 1.11 | 2.29 | 2.31 | 0.45 | -0.57 | 0.45 | 6.52 | 3.68 | 2.00 | -0.10 | -0.30 | -0.52 | 1.788 | 1.137 | 62.23 | 20.7 |
| 5.5 | 1.28 | 1.92 | 2.80 | -0.30 | -0.25 | 0.37 | 3.05 | 3.25 | 1.82 | 0.78 | -0.72 | -0.71 | 1.638 | 0.825 | 46.02 | 14.9 |
| 5.6 | -0.42 | 0.95 | 3.18 | 0.56 | -0.19 | 0.22 | 4.21 | 3.55 | 2.38 | -0.16 | -0.27 | -0.72 | 1.555 | 1.087 | 61.72 | 22.0 |
| 5.7 | 1.69 | 1.92 | 2.38 | 0.69 | -0.94 | 0.72 | 3.30 | 3.17 | 2.47 | 0.14 | -0.63 | -0.46 | 1.671 | 0.891 | 51.50 | 17.2 |
| 5.8 | 1.21 | 1.62 | 2.54 | 0.17 | -0.20 | 0.21 | 3.51 | 1.92 | 1.38 | -0.27 | -0.44 | -0.37 | 1.530 | 0.741 | 43.56 | 12.8 |
| 5.9 | 1.67 | 1.70 | 3.18 | -0.46 | 0.12 | 0.80 | 3.76 | 2.25 | 2.31 | -0.40 | -0.22 | -0.65 | 1.690 | 0.821 | 49.07 | 15.9 |
| 6.0 | -0.09 | 1.10 | 2.68 | 0.33 | 0.16 | 0.50 | 2.83 | 1.89 | 1.98 | 0.04 | 0.14 | -0.72 | 1.374 | 0.812 | 49.41 | 15.8 |
| 6.1 | 1.02 | 1.93 | 3.01 | 0.11 | 0.27 | 0.83 | 2.13 | 1.81 | 2.03 | 0.00 | -0.10 | -0.13 | 1.550 | 0.643 | 39.74 | 11.9 |
| 6.2 | 1.31 | 2.88 | 3.49 | 0.15 | -0.24 | 0.55 | 1.70 | 1.61 | 1.67 | 0.31 | 0.01 | 0.07 | 1.675 | 0.496 | 31.19 | 10.2 |
| 6.3 | 1.19 | 2.13 | 3.46 | 0.06 | -0.16 | 0.41 | 1.82 | 1.70 | 2.24 | -0.02 | -0.09 | 0.26 | 1.616 | 0.594 | 37.94 | 10.8 |
| 6.4 | 0.77 | 1.95 | 3.14 | -0.06 | -0.10 | 0.44 | 2.07 | 1.73 | 3.14 | -0.18 | -0.32 | -0.04 | 1.579 | 0.734 | 47.59 | 13.0 |
| 6.5 | 1.04 | 2.31 | 2.25 | 0.25 | 0.18 | 0.08 | 1.69 | 1.75 | 2.01 | 0.34 | 0.02 | -0.01 | 1.496 | 0.607 | 39.96 | 9.8 |
| 6.6 | 1.28 | 2.71 | 2.94 | 0.00 | -0.33 | 0.23 | 1.15 | 1.33 | 1.94 | 0.20 | -0.14 | -0.07 | 1.590 | 0.464 | 31.04 | 8.4 |
| 6.7 | 1.51 | 3.10 | 2.90 | -0.10 | -0.13 | 0.26 | 0.88 | 1.59 | 1.41 | 0.05 | -0.01 | -0.17 | 1.631 | 0.396 | 26.92 | 7.9 |
| 6.8 | 2.09 | 3.11 | 3.22 | -0.21 | -0.17 | 0.11 | 1.12 | 1.21 | 1.29 | -0.10 | -0.15 | 0.19 | 1.712 | 0.353 | 24.35 | 8.5 |
| 6.9 | 2.05 | 3.47 | 3.70 | 0.12 | 0.13 | -0.50 | 1.14 | 1.48 | 1.85 | -0.37 | 0.11 | -0.47 | 1.801 | 0.414 | 28.92 | 10.0 |
| 7.0 | 2.58 | 4.27 | 4.08 | 0.32 | -0.06 | -0.51 | 0.94 | 2.44 | 1.88 | -0.18 | -0.11 | -0.54 | 1.960 | 0.447 | 31.73 | 12.2 |
| 7.1 | 3.64 | 4.66 | 4.98 | 0.80 | -0.13 | 0.08 | 2.27 | 2.95 | 3.96 | 0.41 | 0.85 | -0.26 | 2.215 | 0.690 | 49.68 | 17.9 |
| 7.2 | 2.69 | 2.13 | 1.80 | 0.31 | -0.19 | 1.32 | 0.95 | 2.16 | 2.02 | 0.28 | 0.14 | 0.13 | 1.581 | 0.542 | 39.52 | 11.5 |
| 7.3 | 3.13 | 3.46 | 2.61 | 0.07 | -0.61 | -0.27 | 1.96 | 2.54 | 2.46 | 0.67 | -0.93 | -0.32 | 1.858 | 0.624 | 46.14 | 12.9 |
| 7.4 | 2.72 | 3.19 | 2.57 | 0.42 | 0.16 | -0.16 | 1.68 | 2.66 | 2.48 | 0.09 | -0.52 | 0.75 | 1.796 | 0.633 | 47.49 | 12.9 |
| 7.5 | 2.97 | 2.81 | 3.12 | 0.12 | -0.24 | 0.03 | 2.54 | 4.75 | 2.61 | 0.61 | -0.63 | -0.51 | 1.924 | 0.857 | 65.16 | 16.9 |
| 7.6 | 2.34 | 3.67 | 4.37 | 0.24 | 0.06 | -0.47 | 2.74 | 3.60 | 3.16 | 0.55 | -0.91 | -0.25 | 2.019 | 0.785 | 60.45 | 16.9 |
| 7.7 | 2.73 | 1.44 | 2.82 | -0.47 | -0.04 | 0.19 | 2.58 | 3.47 | 2.78 | 0.81 | -0.10 | -0.78 | 1.745 | 0.843 | 65.83 | 16.1 |
| 7.8 | 1.90 | 2.38 | 2.86 | -0.51 | 0.48 | -0.54 | 2.53 | 3.74 | 4.16 | -0.49 | -0.90 | -0.43 | 1.815 | 0.957 | 75.64 | 17.6 |
| 7.9 | 1.93 | 1.02 | 0.48 | -0.20 | 1.24 | 0.35 | 2.94 | 2.15 | 4.63 | -0.16 | -0.72 | -0.34 | 1.512 | 1.070 | 85.68 | 19.5 |
| 8.0 | 1.76 | 2.09 | 1.14 | -0.33 | 0.31 | 0.42 | 1.80 | 1.94 | 1.31 | -0.15 | 0.05 | -0.14 | 1.419 | 0.593 | 48.05 | 9.2 |
| 8.1 | 2.58 | 3.00 | 1.93 | -0.15 | 0.41 | 0.05 | 2.58 | 3.00 | 2.53 | -0.64 | 0.10 | -0.38 | 1.759 | 0.768 | 63.04 | 14.3 |
| 8.2 | 1.46 | 0.48 | 2.22 | 0.41 | -0.05 | 0.90 | 2.08 | 3.41 | 1.54 | -0.64 | -0.08 | -0.79 | 1.433 | 0.817 | 67.90 | 15.1 |
| 8.3 | 2.30 | 1.59 | 3.83 | 1.04 | 0.63 | 1.06 | 2.42 | 2.44 | 2.07 | -0.23 | -0.45 | 0.17 | 1.736 | 0.665 | 55.94 | 14.9 |
| 8.4 | 1.83 | 0.60 | 1.49 | 0.76 | 0.12 | -0.02 | 2.55 | 3.45 | 3.05 | 0.25 | -0.13 | 0.17 | 1.515 | 0.995 | 84.71 | 17.9 |
| 8.5 | 1.78 | 1.17 | 2.09 | 0.48 | 0.01 | -0.11 | 2.08 | 2.38 | 1.88 | 0.21 | -0.19 | -0.27 | 1.480 | 0.713 | 61.43 | 11.6 |
| 8.6 | 3.20 | 1.26 | 3.45 | 0.13 | 0.63 | 0.13 | 2.66 | 2.18 | 2.27 | 0.57 | -0.36 | -0.28 | 1.758 | 0.674 | 58.72 | 13.6 |
| 8.7 | 1.94 | 1.39 | 1.79 | -0.12 | 0.15 | 0.20 | 2.74 | 2.25 | 2.37 | 0.37 | -0.12 | -0.36 | 1.531 | 0.801 | 70.62 | 13.2 |
| 8.8 | 1.76 | 1.49 | 2.15 | -0.19 | 0.14 | 0.25 | 2.80 | 2.09 | 2.58 | 0.28 | 0.32 | -0.14 | 1.561 | 0.798 | 71.16 | 13.3 |
| 8.9 | 1.30 | 1.05 | 2.06 | 0.02 | -0.06 | 0.44 | 2.42 | 2.07 | 2.25 | -0.17 | 0.21 | -0.23 | 1.441 | 0.779 | 70.30 | 12.8 |
| 9.0 | 1.85 | 1.74 | 2.13 | -0.05 | -0.27 | 0.32 | 3.44 | 1.79 | 2.32 | 0.31 | 0.77 | -0.08 | 1.590 | 0.790 | 72.10 | 13.4 |
| 9.1 | 0.91 | 1.34 | 1.77 | -0.31 | -0.59 | 0.32 | 3.56 | 2.36 | 2.70 | 0.61 | -0.13 | 0.27 | 1.502 | 0.957 | 88.27 | 16.6 |
| 9.2 | 1.36 | 1.78 | 1.91 | -0.31 | -0.04 | 0.36 | 2.71 | 2.30 | 2.22 | -0.05 | -0.40 | 0.10 | 1.520 | 0.793 | 73.93 | 13.1 |
| 9.3 | 1.34 | 1.76 | 2.26 | -0.10 | -0.04 | 0.13 | 3.20 | 2.46 | 2.60 | -0.19 | -0.18 | -0.28 | 1.592 | 0.864 | 81.45 | 14.8 |
| 9.4 | 1.30 | 1.61 | 2.22 | 0.07 | 0.00 | 0.16 | 2.29 | 1.92 | 2.21 | 0.05 | -0.07 | 0.12 | 1.493 | 0.717 | 68.32 | 11.5 |
| 9.5 | 1.49 | 1.71 | 2.25 | -0.02 | -0.07 | 0.34 | 2.64 | 2.10 | 2.45 | -0.07 | -0.43 | 0.16 | 1.553 | 0.772 | 74.31 | 12.7 |
| 9.6 | 1.54 | 2.01 | 2.40 | -0.05 | 0.04 | 0.12 | 2.02 | 1.94 | 2.07 | 0.12 | -0.31 | -0.15 | 1.551 | 0.649 | 63.19 | 10.6 |
| 9.7 | 1.42 | 1.90 | 2.55 | -0.04 | 0.15 | 0.40 | 2.32 | 2.20 | 2.56 | 0.16 | -0.41 | -0.12 | 1.585 | 0.744 | 73.16 | 12.7 |
| 9.8 | 1.68 | 1.83 | 2.28 | -0.17 | 0.04 | 0.43 | 2.39 | 2.14 | 2.59 | 0.16 | -0.13 | 0.17 | 1.579 | 0.751 | 74.62 | 12.6 |
| 9.9 | 1.55 | 1.83 | 2.31 | 0.10 | 0.23 | 0.17 | 2.56 | 2.76 | 2.35 | -0.32 | -0.42 | 0.41 | 1.594 | 0.801 | 80.39 | 13.6 |
| 10.0 | 1.74 | 2.06 | 2.43 | -0.09 | 0.29 | -0.15 | 2.67 | 2.42 | 2.31 | 0.21 | -0.22 | -0.02 | 1.628 | 0.757 | 76.76 | 13.2 |
| 10.1 | 1.62 | 1.67 | 2.65 | -0.16 | 0.27 | 0.33 | 1.79 | 2.37 | 2.55 | 0.18 | -0.16 | -0.07 | 1.576 | 0.710 | 72.66 | 12.0 |
| 10.2 | 1.85 | 1.94 | 2.43 | -0.20 | 0.14 | 0.27 | 2.35 | 2.37 | 2.67 | 0.03 | -0.10 | -0.05 | 1.627 | 0.757 | 78.22 | 13.1 |
| 10.3 | 2.29 | 2.05 | 2.72 | -0.28 | 0.35 | 0.33 | 2.32 | 2.43 | 2.52 | 0.13 | -0.33 | 0.11 | 1.692 | 0.716 | 74.75 | 13.1 |
| 10.4 | 1.99 | 1.67 | 2.81 | 0.14 | 0.49 | 0.07 | 2.43 | 2.66 | 2.62 | 0.12 | 0.02 | 0.11 | 1.660 | 0.774 | 81.58 | 13.8 |
| 10.5 | 1.98 | 1.61 | 2.81 | -0.15 | 0.17 | 0.06 | 2.62 | 2.77 | 2.49 | -0.01 | 0.01 | 0.08 | 1.660 | 0.790 | 84.10 | 14.1 |
| 10.6 | 2.53 | 1.99 | 3.85 | -0.21 | 0.25 | 0.31 | 3.17 | 2.99 | 3.09 | -0.02 | 0.12 | 0.12 | 1.865 | 0.827 | 88.88 | 16.5 |
| 10.7 | 2.28 | 2.39 | 3.64 | -0.12 | -0.04 | 0.18 | 3.42 | 3.22 | 3.89 | -0.06 | 0.36 | 0.50 | 1.903 | 0.922 | 99.94 | 17.9 |
| 10.8 | 1.03 | 0.75 | 4.25 | 0.29 | -0.44 | -0.24 | 3.16 | 3.15 | 4.71 | -0.40 | -0.33 | 0.08 | 1.760 | 1.043 | 114.22 | 20.6 |
| 10.9 | 2.25 | 1.13 | 1.59 | 0.11 | 0.30 | -0.14 | 3.09 | 3.06 | 5.04 | -0.11 | 0.23 | 0.14 | 1.694 | 1.101 | 121.58 | 19.9 |
| 11.0 | 2.91 | 1.41 | 1.41 | 0.45 | 0.37 | 0.65 | 6.11 | 3.33 | 6.46 | -0.10 | 0.69 | -0.25 | 1.942 | 1.364 | 152.12 | 25.8 |
| 11.1 | 0.29 | 0.85 | -2.06 | 0.22 | 0.91 | 0.43 | 5.07 | 3.78 | 12.82 | 1.04 | -1.08 | 0.24 | 1.861 | 1.941 | 218.38 | 33.8 |
| 11.2 | -0.17 | 0.69 | -1.61 | -0.25 | 0.42 | -0.07 | 3.37 | 2.68 | 4.16 | 0.03 | 0.03 | -0.13 | 1.237 | 1.376 | 156.19 | 28.0 |
| 11.3 | -0.10 | 0.40 | -0.79 | -0.80 | 0.73 | 0.53 | 2.68 | 2.77 | 3.81 | 0.30 | -0.35 | 0.11 | 1.209 | 1.275 | 146.07 | 25.8 |
| 11.4 | 0.07 | 1.14 | -1.41 | -0.50 | 0.02 | -0.96 | 2.94 | 2.08 | 2.73 | -0.29 | 0.17 | -0.06 | 1.121 | 1.151 | 133.00 | 25.9 |
| 11.5 | -0.61 | 0.15 | -0.46 | -0.13 | 0.09 | 0.21 | 3.44 | 2.70 | 2.82 | -0.54 | 0.32 | -0.12 | 1.161 | 1.285 | 149.79 | 26.6 |
| 11.6 | -0.26 | 0.48 | -0.28 | -0.14 | 0.24 | 0.13 | 2.54 | 2.30 | 2.66 | -0.08 | -0.05 | -0.20 | 1.114 | 1.122 | 131.97 | 22.4 |
| 11.7 | -0.01 | 0.47 | 0.13 | -0.18 | 0.41 | 0.35 | 2.53 | 2.34 | 2.88 | -0.20 | 0.26 | -0.12 | 1.180 | 1.094 | 129.79 | 21.4 |
| 11.8 | -0.15 | 0.68 | -0.31 | -0.09 | 0.21 | 0.28 | 2.61 | 2.33 | 2.47 | -0.08 | -0.04 | 0.04 | 1.128 | 1.095 | 130.93 | 21.8 |
| 11.9 | -0.37 | 0.36 | -0.43 | -0.09 | 0.16 | 0.22 | 2.21 | 2.47 | 2.49 | -0.20 | 0.05 | -0.06 | 1.061 | 1.127 | 135.96 | 23.6 |
| 12.0 | -0.23 | 0.30 | -0.04 | -0.05 | 0.20 | 0.16 | 2.06 | 2.27 | 2.23 | -0.05 | 0.02 | -0.04 | 1.049 | 1.044 | 127.00 | 21.0 |
| 12.1 | 0.03 | 0.43 | 0.05 | -0.03 | 0.11 | 0.33 | 1.98 | 2.32 | 2.76 | -0.04 | 0.13 | 0.00 | 1.124 | 1.046 | 128.33 | 20.1 |
| 12.5 | 0.13 | 0.38 | 0.00 | 0.00 | 0.26 | 0.23 | 1.94 | 2.06 | 2.41 | -0.04 | 0.02 | -0.01 | 1.075 | 0.993 | 125.77 | 18.9 |
| 13.0 | 0.61 | 0.81 | 0.06 | -0.09 | -0.13 | 0.20 | 1.92 | 1.75 | 1.91 | 0.07 | 0.27 | 0.04 | 1.099 | 0.846 | 111.44 | 14.5 |
| 13.5 | -0.07 | -1.32 | -0.36 | 0.19 | 0.15 | 0.01 | 2.78 | 2.76 | 2.54 | -0.42 | 0.35 | -0.26 | 1.043 | 1.292 | 176.79 | 28.7 |
| 14.0 | -0.25 | -0.05 | -0.05 | 0.13 | 0.00 | 0.13 | 1.54 | 1.47 | 1.48 | 0.01 | 0.18 | 0.12 | 0.831 | 0.900 | 127.71 | 20.4 |
| 14.5 | 0.01 | 0.00 | -0.08 | -0.07 | -0.02 | 0.00 | 1.35 | 1.26 | 1.26 | -0.01 | 0.08 | 0.05 | 0.796 | 0.811 | 119.19 | 18.1 |
| 15.0 | -0.04 | 0.04 | -0.05 | -0.04 | -0.10 | 0.04 | 1.15 | 1.33 | 1.29 | -0.03 | 0.05 | 0.13 | 0.788 | 0.798 | 121.25 | 17.9 |
| 15.5 | 0.07 | 0.10 | 0.18 | 0.02 | -0.01 | 0.02 | 1.10 | 1.17 | 1.22 | 0.03 | 0.04 | 0.07 | 0.801 | 0.727 | 114.17 | 15.1 |
| 16.0 | 0.09 | 0.01 | -0.01 | 0.03 | -0.03 | 0.04 | 0.97 | 1.13 | 1.12 | -0.02 | -0.01 | 0.09 | 0.743 | 0.724 | 117.44 | 16.6 |
| 16.5 | 0.10 | 0.17 | 0.10 | 0.00 | -0.02 | -0.04 | 0.93 | 1.00 | 0.99 | -0.02 | 0.01 | 0.10 | 0.742 | 0.655 | 109.50 | 14.3 |
| 17.0 | 0.24 | 0.23 | 0.23 | -0.01 | -0.05 | -0.02 | 0.85 | 0.92 | 0.87 | -0.02 | 0.02 | 0.09 | 0.755 | 0.581 | 100.14 | 11.6 |
| 17.5 | 0.17 | 0.13 | 0.14 | -0.01 | 0.06 | -0.01 | 0.84 | 0.86 | 0.84 | -0.01 | 0.02 | 0.09 | 0.709 | 0.596 | 105.69 | 13.5 |
| 18.0 | 0.07 | 0.17 | 0.15 | 0.01 | 0.00 | -0.02 | 0.65 | 0.74 | 0.71 | -0.02 | 0.02 | 0.06 | 0.648 | 0.538 | 98.17 | 13.9 |
| 18.5 | 0.24 | 0.12 | 0.23 | -0.03 | -0.01 | -0.03 | 0.66 | 0.70 | 0.71 | 0.02 | 0.03 | 0.01 | 0.677 | 0.508 | 95.26 | 11.9 |
| 19.0 | 0.27 | 0.21 | 0.22 | -0.03 | -0.05 | 0.03 | 0.58 | 0.65 | 0.71 | -0.01 | -0.03 | 0.00 | 0.678 | 0.476 | 91.67 | 10.9 |
| 19.5 | 0.33 | 0.33 | 0.32 | 0.00 | -0.01 | -0.01 | 0.56 | 0.56 | 0.58 | 0.00 | 0.00 | 0.02 | 0.700 | 0.403 | 79.62 | 8.3 |
| 20.0 | 0.41 | 0.40 | 0.40 | 0.00 | -0.02 | -0.02 | 0.53 | 0.55 | 0.54 | 0.02 | 0.00 | 0.00 | 0.735 | 0.369 | 74.78 | 6.6 |
| 20.5 | 0.44 | 0.40 | 0.45 | -0.04 | -0.04 | 0.03 | 0.52 | 0.55 | 0.56 | -0.03 | -0.02 | 0.03 | 0.749 | 0.362 | 75.12 | 6.2 |
| 21.0 | 0.46 | 0.49 | 0.51 | 0.00 | 0.02 | 0.01 | 0.64 | 0.63 | 0.58 | -0.01 | -0.04 | 0.01 | 0.797 | 0.388 | 82.63 | 5.7 |
| 21.5 | 0.46 | 0.45 | 0.52 | -0.01 | 0.02 | -0.03 | 0.59 | 0.60 | 0.60 | 0.01 | -0.04 | 0.00 | 0.788 | 0.377 | 82.22 | 5.6 |
| 22.0 | 0.39 | 0.47 | 0.47 | -0.03 | 0.02 | -0.01 | 0.64 | 0.66 | 0.69 | -0.04 | -0.01 | 0.04 | 0.789 | 0.421 | 93.77 | 6.6 |
| 22.5 | 0.36 | 0.42 | 0.40 | 0.01 | 0.04 | -0.01 | 0.57 | 0.56 | 0.60 | 0.00 | -0.01 | -0.02 | 0.738 | 0.391 | 89.14 | 7.0 |
| 23.0 | 0.48 | 0.44 | 0.37 | 0.02 | 0.08 | 0.01 | 0.55 | 0.52 | 0.60 | -0.02 | 0.00 | 0.01 | 0.754 | 0.369 | 85.90 | 6.2 |
| 23.5 | 0.39 | 0.40 | 0.37 | 0.03 | 0.05 | -0.01 | 0.56 | 0.61 | 0.60 | 0.04 | 0.07 | 0.04 | 0.739 | 0.400 | 95.30 | 7.3 |
| 24.0 | 0.33 | 0.37 | 0.28 | 0.03 | 0.00 | -0.03 | 0.49 | 0.57 | 0.51 | 0.02 | 0.04 | -0.01 | 0.686 | 0.381 | 92.79 | 8.3 |
| 24.5 | 0.31 | 0.32 | 0.27 | -0.01 | 0.00 | -0.02 | 0.49 | 0.48 | 0.45 | 0.05 | 0.01 | 0.03 | 0.656 | 0.361 | 89.59 | 8.7 |
| 25.0 | 0.31 | 0.33 | 0.30 | 0.02 | -0.01 | -0.01 | 0.39 | 0.40 | 0.37 | 0.00 | 0.01 | 0.01 | 0.635 | 0.304 | 77.14 | 8.2 |

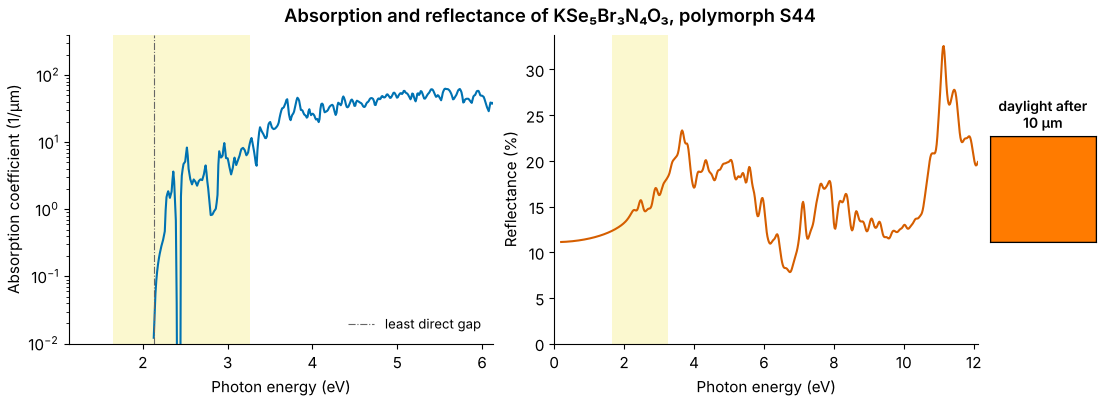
The absorption coefficient of the mean permittivity (left), and the reflectance face on as a mean over polarisations, smoothed by 0.05 eV (middle), moved up by 0.72 eV to HSE06's gap. Yellow marks the visible range. The square is the colour of daylight after 10 µm of the crystal, with no loss to reflection.

Daylight that has passed 10 µm of the crystal has the CIELAB coordinates L* 69, a* 52, b* 99, which is orange. With no shift it has L* 0, a* 1, b* 0, which is black. Daylight and the eye are the CIE's standards, D65 and the observer of 1931.

These are the most prominent peaks of the mean ε₂ between bands below 12 eV, after smoothing by 0.1 eV. The shares are those of the transitions within 0.25 eV of each, by the shells on which they start and end.

| Energy (eV) | ε₂ | Largest shares |
| --- | --- | --- |
| 2.54 | 0.56 | Se p → Se p 34%, Se p → Br p 17% and Br p → Se p 13% |
| 3.74 | 3.86 | Se p → Se p 30%, Br p → Se p 16% and Se p → Br p 10% |
| 4.92 | 3.90 | Br p → Se p 22%, O p → Se p 16% and Se p → Se p 14% |
| 7.70 | 3.17 | Se p → Se p 21%, Br p → Se p 10% and O p → Se p 9% |
| 11.04 | 4.81 | N p → N p 24% |

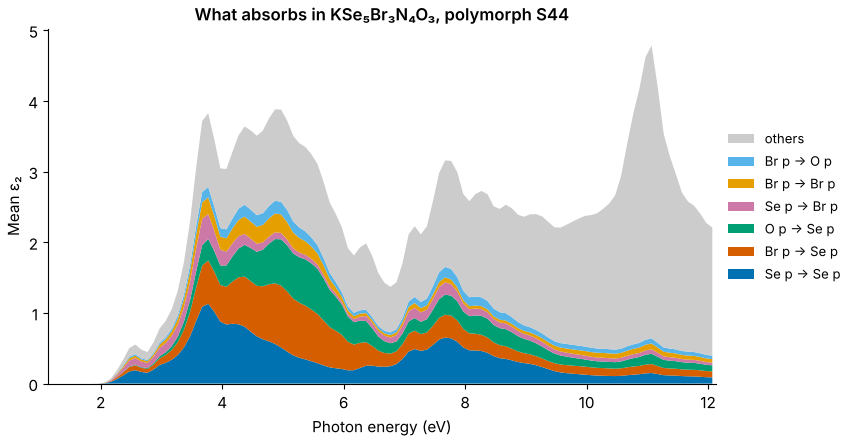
The mean ε₂, moved up by 0.72 eV to HSE06's gap, smoothed by 0.1 eV and split by the shells on which its transitions start and end. The shares are those at the coarser mesh's points, by the states' weights in the atoms' spheres.

#### Energy loss and films

A fast electron loses energy in proportion to −Im(1/ε), which peaks at a plasmon, where ε₁ passes through zero. A peak at which ε₁ stays far from zero comes from transitions between bands, and the main plasmon can lie above the range shown. Local fields, which are left out, move such peaks, and transitions above 30 eV count here only by their static part. The curve is highest near the end of its range, and isn't reliable there, since local fields can damp such a rise strongly and the calculated bands are running out.

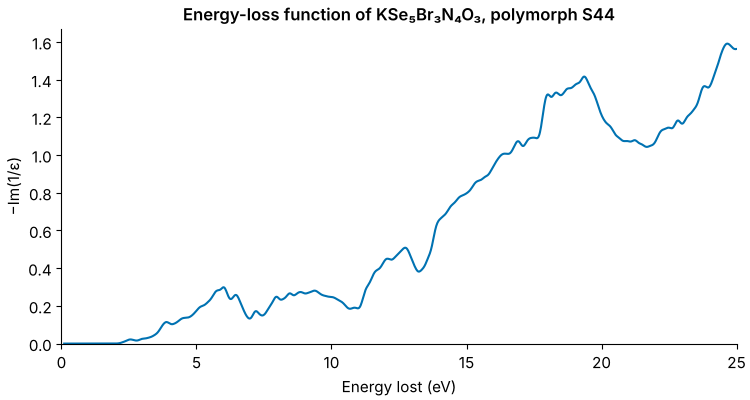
The loss function of the mean permittivity, as fast electrons would see it at small angles, moved up by 0.72 eV to HSE06's gap, smoothed by 0.1 eV.

| Peak (eV) | −Im(1/ε) | ε₁ there | ε₂ there |
| --- | --- | --- | --- |
| 6.00 | 0.30 | 1.23 | 2.23 |
| 19.36 | 1.42 | 0.26 | 0.55 |

A free-standing film of thickness d passes the share |(1 − r²) e^(iδ) / (1 − r² e^(2iδ))|² of the light, with r = (√ε − 1)/(√ε + 1) and δ = 2π √ε d/λ. The table gives it in %, for the mean permittivity.

| Wavelength (nm) | 50 nm | 200 nm | 1000 nm |
| --- | --- | --- | --- |
| 193 | 7.9 | 0.0 | 0.0 |
| 248 | 9.1 | 0.0 | 0.0 |
| 355 | 25.0 | 1.3 | 0.0 |
| 405 | 45.4 | 26.7 | 1.1 |
| 486 | 51.9 | 39.9 | 2.8 |
| 589 | 61.8 | 57.8 | 61.0 |
| 656 | 67.0 | 69.8 | 59.7 |
| 1064 | 83.9 | 78.8 | 86.8 |
| 1550 | 91.6 | 63.4 | 65.8 |
| 2500 | 96.6 | 71.0 | 66.3 |

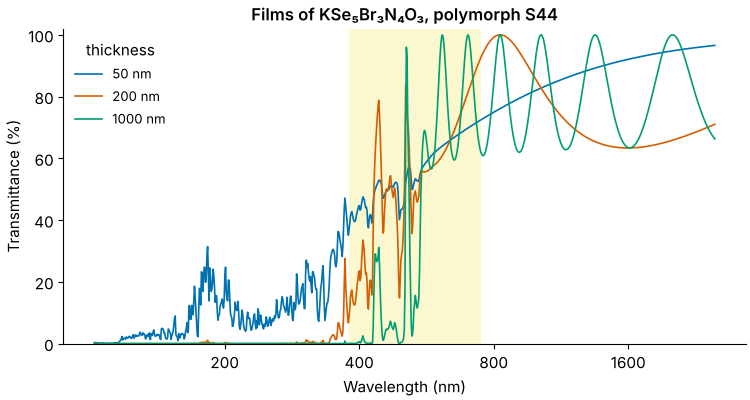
The transmittance of free-standing films of fine grains, with their interference fringes, moved up by 0.72 eV to HSE06's gap. Yellow marks the visible range.

#### Refractive index

Under the gap the principal indices are the roots of the tensor's eigenvalues, and the birefringence is the greatest less the least. The lattice's part, which lowers the index in the infrared, is left out.

| Wavelength (nm) | Least | Middle | Greatest | Mean | Birefringence |
| --- | --- | --- | --- | --- | --- |
| 656 | 1.984 | 2.112 | 2.261 | 2.119 | 0.277 |
| 1064 | 1.917 | 2.038 | 2.155 | 2.036 | 0.238 |
| 1550 | 1.900 | 2.019 | 2.129 | 2.016 | 0.228 |
| 2500 | 1.892 | 2.009 | 2.116 | 2.006 | 0.224 |
| 5000 | 1.888 | 2.004 | 2.110 | 2.001 | 0.222 |

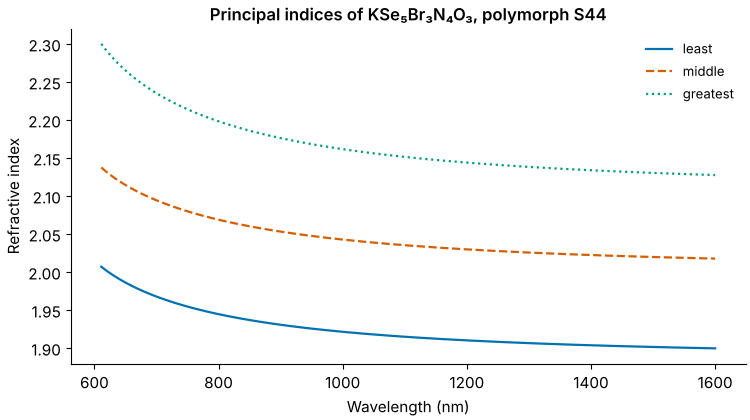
The three principal refractive indices where the crystal doesn't absorb by direct transitions, moved up by 0.72 eV to HSE06's gap. The lattice's part is left out.

Up to 1.60 eV the mean permittivity fits Sellmeier's form n² = 2.6504 + 1.3553 λ²/(λ² − 0.11350), with λ in µm, and misses by 1.4e-04 as a root mean square. From it come the group index, n − λ dn/dλ, and the dispersion of the group velocity, λ³/(2πc²) d²n/dλ². The lattice's part, which turns the dispersion negative in the infrared, is left out.

| Wavelength (nm) | Index | Group index | Dispersion (fs²/mm) |
| --- | --- | --- | --- |
| 1064 | 2.039 | 2.121 | 528 |
| 1550 | 2.018 | 2.053 | 305 |
| 2500 | 2.008 | 2.020 | 173 |

#### Excitons

The gap is indirect, so this is the exciton between the two band edges, and not the one that light makes directly. The band structure's run gave the edges' curvatures along x, y and z, as inverse masses in units of the free electron's: 0.535, 0.262, 0.031 for holes and 0.640, 0.399, 0.031 for electrons. Their means are 0.276 and 0.357, so the reduced mass is μ = 1/(0.276 + 0.357) = 1.581. With the electronic permittivity ε = 4.01, the hydrogen model binds an exciton by 13.606 eV × μ/ε² = 1340 meV, at a radius of 0.529 Å × ε/μ = 1.3 Å. That radius is under 8 Å, the least at which the model is trusted here, so the number only says that the exciton is tightly bound.

#### As a solar absorber

A film of thickness d with a mirror behind it absorbs the share 1 − exp(−2αd) of each energy in the standard spectrum AM1.5G (ASTM G173, 1000 W/m²), which gives its short-circuit current J. Its dark current is taken as the emission of a perfect absorber with its gap of 2.1170 eV, without spin–orbit coupling, at 300 K: J₀ = 2πq (kT)³ (x² + 2x + 2) exp(−x)/(h³c²) = 5.13e-30 mA/cm², with q the electron's charge and x the gap over kT. So a weak edge lowers the current, and isn't allowed to raise the open-circuit voltage, V = kT ln(J/J₀ + 1)/q. The efficiency is the greatest power on the diode's curve, J × V × the fill factor, over the sunlight's. All the sunlight above the gap would give 12.2 mA/cm² and 20.3%, which is Shockley and Queisser's limit. Defects, reflection and transport are left out.

| Thickness (nm) | J (mA/cm²) | Share of the light above the gap (%) | V (V) | Fill factor | Efficiency (%) |
| --- | --- | --- | --- | --- | --- |
| 50 | 2.93 | 24 | 1.771 | 0.925 | 4.8 |
| 100 | 4.54 | 37 | 1.783 | 0.925 | 7.5 |
| 200 | 6.38 | 53 | 1.791 | 0.925 | 10.6 |
| 500 | 8.45 | 70 | 1.799 | 0.926 | 14.1 |
| 1000 | 9.45 | 78 | 1.802 | 0.926 | 15.7 |
| 2000 | 10.12 | 83 | 1.803 | 0.926 | 16.9 |
| 5000 | 10.76 | 89 | 1.805 | 0.926 | 18.0 |

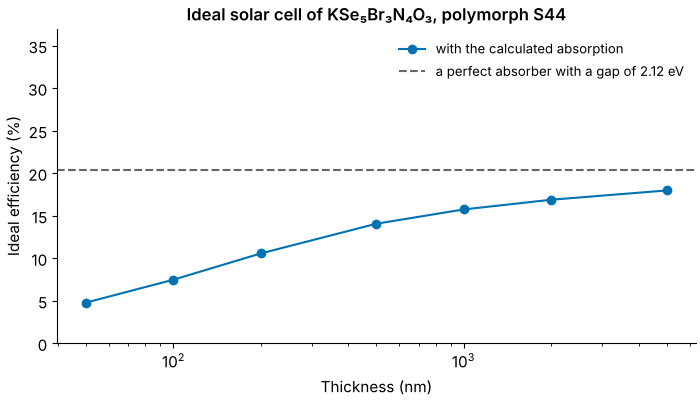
An ideal solar cell's efficiency against the film's thickness, with two passes of the light and a perfect absorber's dark current.

#### Error bars

Each value was found again from the coarser mesh's spectrum, and with the gap raised by its own error bar. Its error bar is the root of the sum of the two changes' squares. That covers the sampling of the Brillouin zone alone. The last column has each value with r²SCAN+rVV10's own gap, and so shows how much it hangs on the functional. Neither covers excitons, local fields or the lattice's motion.

|  | Finer mesh | Coarser mesh | Gap raised by its error bar | ± | With no shift |
| --- | --- | --- | --- | --- | --- |
| Mean electronic permittivity after the shift | 4.005 | 3.984 | 4.004 | 0.021 | 4.423 |
| Least principal permittivity | 3.561 | 3.539 | 3.560 | 0.022 | 3.887 |
| Greatest principal permittivity | 4.443 | 4.429 | 4.441 | 0.015 | 4.965 |
| Mean index at 1064 nm | 2.0365 | 2.0309 | 2.0359 | 0.0056 | 2.1730 |
| Birefringence at 1064 nm without local fields | 0.2377 | 0.2399 | 0.2375 | 0.0022 | 0.2923 |
| Energy at which absorption first reaches 1 per µm (eV) | 2.270 | 2.301 | 2.272 | 0.031 | 1.559 |
| Absorption 0.5 eV above the least direct gap (1/µm) | 2.44 | 2.61 | 2.43 | 0.18 | 1.73 |
| Absorption 1 eV above the least direct gap (1/µm) | 5.72 | 7.65 | 5.74 | 1.93 | 4.34 |
| Ideal solar efficiency of a 500 nm film (%) | 14.07 | 14.20 | 14.15 | 0.15 | 23.33 |
| Ideal solar efficiency of a 2 µm film (%) | 16.89 | 17.28 | 17.04 | 0.42 | 28.13 |
| Solar limit of a perfect absorber with the same gap (%) | 20.34 | 20.34 | 20.26 | 0.08 | 33.44 |
| Reflectance at 589 nm (%) | 13.62 | 13.54 | 13.60 | 0.08 | 16.21 |

The error bar of HSE06's gaps is the 0.0036 eV between its two meshes, and covers the mesh alone.

#### Limits

The shift rests on HSE06. Another hybrid can give another gap, which the error bars don't cover.

The exciton's radius is too small for the hydrogen model, so its binding is only a rough size.

Local fields differ between the axes, so they can change the birefringence by far more than its error bar here. A self-consistent response to a field includes them, and this spectrum doesn't.



Further known sources of error: the limited number of empty bands.

## The gap against temperature of KSe5Br3N4O3 in polymorph S44

Structure: S44 (P1), 32 atoms

Atoms move even at 0 K, and that moves the band edges. The shift is found here by freezing the motion. In a supercell every phonon is given its root mean square amplitude at a temperature, with a random sign, and DFT gives the levels of that one arrangement. Each pattern of signs is calculated forward and reversed, which cancels every term that is odd in the displacements, and several patterns show how much is left of the cross terms between modes. The same signs serve at every temperature. Freezing the atoms is sound between levels that lie far more than a phonon's energy apart, and is rough for closer ones.

The levels are from VASP with r²SCAN+rVV10 at a cutoff of 500 eV. The density is summed at the one wave vector (¼, ¼, ¼) of the supercell, which can split degenerate levels a little, and the wave vectors of the band edges are added with no weight. The weighted point alone sets the Fermi level, so the occupations that VASP prints at the others mean nothing, and the edges are found by counting bands. Only differences from the same supercell at rest are used. A single edge's shift is measured from the cell's mean electrostatic potential, and only the gap's is free of that reference.

### The supercells and their phonons

A displaced supercell samples only the phonons whose waves fit it, so it should be wide in every direction. Among the multiples of the cell of its size, the roundest was taken, and a smaller one to show how much the size matters.

| Supercell | Atoms | Rows, in the cell's vectors | Lengths (Å) | Volume (Å³) |
| --- | --- | --- | --- | --- |
| Main | 96 | −1 −1 0; −2 1 0; 0 1 −1 | 13.79, 14.02, 14.40 | 2462 |
| Small | 32 | 1 0 0; 0 1 0; 0 0 1 | 6.64, 10.20, 13.23 | 821 |

The phonons come from PET-MAD, a potential learned from r²SCAN, which is the one meant here unless another is named, by displacements of 0.02 Å at DFT's lattice. Its atoms were first relaxed, and moved by at most 0.328 Å. The modes are then laid on DFT's own positions. The main supercell has 285 modes besides the translations, all real. Their frequencies in THz are:

```
0.41 0.41 0.50 0.50 0.57 0.57 0.57 0.62 0.65 0.65 0.67 0.73 0.73 0.77 0.77 0.79
0.82 0.86 0.86 0.89 0.89 0.91 0.97 0.97 0.98 0.99 0.99 1.01 1.03 1.03 1.07 1.07
1.07 1.09 1.09 1.10 1.12 1.12 1.12 1.16 1.21 1.21 1.22 1.23 1.28 1.28 1.28 1.30
1.30 1.34 1.34 1.36 1.36 1.38 1.45 1.45 1.45 1.45 1.47 1.47 1.52 1.53 1.53 1.56
1.56 1.57 1.63 1.63 1.63 1.67 1.67 1.67 1.68 1.68 1.73 1.77 1.77 1.77 1.79 1.79
1.82 1.82 1.83 1.85 1.90 1.90 1.92 1.95 1.95 2.00 2.00 2.01 2.04 2.04 2.04 2.07
2.07 2.08 2.12 2.12 2.12 2.15 2.17 2.17 2.19 2.29 2.31 2.31 2.33 2.38 2.38 2.47
2.47 2.50 2.51 2.53 2.53 2.56 2.57 2.57 2.61 2.65 2.65 2.75 2.75 2.76 2.77 2.77
2.82 2.82 2.82 2.86 2.91 2.91 2.93 2.95 2.96 2.96 2.97 3.00 3.00 3.06 3.08 3.08
3.09 3.10 3.10 3.14 3.14 3.14 3.24 3.27 3.27 3.44 3.44 3.44 3.47 3.47 3.56 3.58
3.58 3.61 3.68 3.68 3.71 3.84 3.85 3.85 3.87 3.87 3.90 3.97 4.01 4.01 4.05 4.12
4.12 4.16 4.17 4.17 4.23 4.23 4.29 4.68 4.68 4.80 4.96 4.96 4.99 5.23 5.26 5.26
5.52 5.52 5.52 5.68 5.69 5.69 5.80 5.88 5.88 5.95 5.95 6.00 6.18 6.18 6.18 6.70
6.72 6.72 7.09 7.09 7.09 7.18 7.18 7.22 7.26 7.29 7.29 7.34 7.34 7.34 7.45 7.45
7.51 7.65 7.66 7.66 7.67 7.70 7.79 7.79 7.79 7.85 7.85 7.93 7.93 7.95 8.07 8.07
8.19 8.20 8.20 8.66 8.66 8.69 8.80 8.85 8.85 11.38 11.42 11.42 11.48 11.50 11.50 24.36
24.45 24.45 25.38 25.38 25.42 25.57 25.76 25.76 26.27 26.31 26.31 26.44 26.57 26.57 26.96 27.04
27.04 72.02 72.04 72.04 72.53 72.56 72.56 72.64 72.64 72.64 72.82 72.84 72.84
```

A mode of angular frequency ω has the mean square amplitude σ² = (ħ/2ω) coth(ħω/2kT), in coordinates weighted by the square root of the mass. Summed over the modes, that gives each element's root mean square displacement along one axis, in pm:

| T (K) | N | O | K | Se | Br |
| --- | --- | --- | --- | --- | --- |
| 0 | 12.7 | 7.8 | 6.9 | 5.4 | 6.6 |
| 75 | 19.5 | 10.6 | 10.3 | 9.2 | 12.2 |
| 150 | 26.7 | 13.9 | 14.0 | 12.8 | 17.0 |
| 300 | 37.5 | 19.2 | 19.5 | 17.9 | 24.0 |
| 600 | 52.8 | 26.9 | 27.5 | 25.3 | 33.9 |

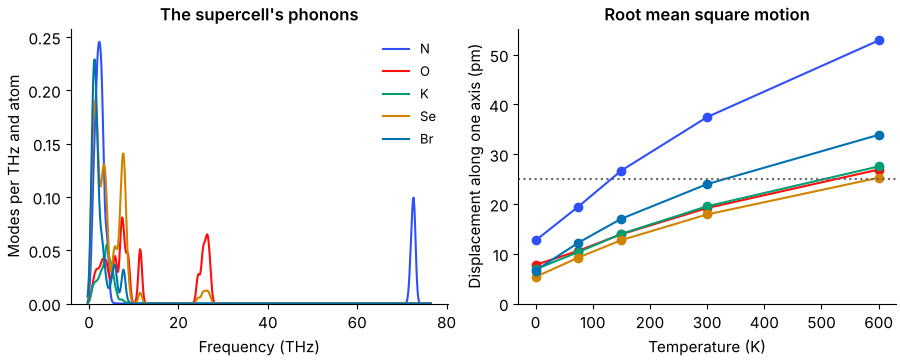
The phonons from which the supercell of 96 atoms is displaced, divided among the elements by their shares of each mode's kinetic energy (left), and each element's harmonic motion (right). Temperatures at which any element passes the dotted line aren't used.

Harmonic motion is taken as a guide only up to 25 pm, and the supercells are displaced as at 0 K.

### The main supercell, of 96 atoms

At rest its 588 electrons fill 294 bands. VASP's settings, its cycles and its levels round the gap were:

```
ENCUT = 500
EDIFF = 2.88e-05
NBANDS = 381
ISMEAR = 0
SIGMA = 0.02
METAGGA = R2SCAN
LUSE_VDW = True
BPARAM = 11.95
CPARAM = 0.0093
ISYM = -1
```

```
       N       E                     dE             d eps       ncg     rms          rms(c)
DAV:   1    -0.107135652112E+04   -0.10714E+04   -0.12353E+01  2790   0.117E+01    0.312E+00
DAV:   2    -0.107119857908E+04    0.15794E+00   -0.15310E+00  3750   0.426E+00    0.174E+00
DAV:   3    -0.107119555575E+04    0.30233E-02   -0.26777E-01  3195   0.108E+00    0.110E+00
DAV:   4    -0.107118753740E+04    0.80184E-02   -0.68850E-02  4110   0.119E+00    0.509E-01
DAV:   5    -0.107118119982E+04    0.63376E-02   -0.27720E-02  3300   0.518E-01    0.261E-01
DAV:   6    -0.107118071281E+04    0.48701E-03   -0.12283E-02  4035   0.274E-01    0.158E-01
DAV:   7    -0.107117970846E+04    0.10043E-02   -0.14137E-03  3405   0.142E-01    0.502E-02
DAV:   8    -0.107117923039E+04    0.47808E-03   -0.87048E-04  3120   0.827E-02    0.370E-02
DAV:   9    -0.107117915906E+04    0.71330E-04   -0.59871E-04  3405   0.555E-02    0.253E-02
DAV:  10    -0.107117915725E+04    0.18112E-05   -0.97163E-05  2130   0.326E-02    0.142E-02
DAV:  11    -0.107117914150E+04    0.15742E-04   -0.26907E-05  1575   0.271E-02    0.554E-03
DAV:  12    -0.107117914613E+04   -0.46292E-05   -0.25916E-05  1440   0.158E-02
   1 F= -.10711791E+04 E0= -.10711791E+04  d E =-.477957E-20
```

```
 k-point     2 :       0.0000   -0.5000   -0.5000
  band No.  band energies     occupation
    289      -0.1737      2.00000
    290      -0.1288      2.00000
    291      -0.1288      2.00000
    292       0.0834      2.00000
    293       0.0834      2.00000
    294       0.1563      2.00000
    295       1.5983      0.00000
    296       1.5983      0.00000
    297       1.8129      0.00000
    298       2.0865      0.00000
    299       2.0865      0.00000
    300       2.0897      0.00000
 k-point     3 :       0.0000    0.0000   -0.5000
  band No.  band energies     occupation
    289      -0.1752      2.00000
    290      -0.1629      2.00000
    291      -0.1629      2.00000
    292       0.1201      2.00000
    293       0.1201      2.00000
    294       0.1440      2.00000
    295       1.5525      0.00000
    296       1.7261      0.00000
    297       1.7261      0.00000
    298       2.0716      0.00000
    299       2.0716      0.00000
    300       2.1116      0.00000
```

In the supercell's zone the valence edge lies at (0, −0.5, −0.5), and the conduction edge at (0, 0, −0.5). The gap at rest is 1.5525 − 0.1563 = 1.3962 eV, the energy is −1071.1791 eV, and the root mean square force 0.025 eV/Å.

Vibrations mix levels that are closer than a phonon's energy, which here reaches 301 meV. So each edge is followed as the mean of a group of levels, cut off at the widest spacing that starts within 100 meV of the edge and ends beyond 35 meV. That is the mean of 3 levels within 0.073 eV for the valence edge, at 0.1077 eV, and one level for the conduction edge, at 1.5525 eV. Their separation at rest is 1.4448 eV, and its change is taken as the gap's shift.

#### Main supercell at 0 K

Pattern 1, forward: 12 cycles, energy −1067.2851 eV, root mean square force 2.037 eV/Å.

```
 k-point     2 :       0.0000   -0.5000   -0.5000
  band No.  band energies     occupation
    289      -0.1512      2.00000
    290      -0.1254      2.00000
    291      -0.1093      2.00000
    292       0.1203      2.00000
    293       0.1410      2.00000
    294       0.1972      2.00000
    295       1.5345      0.00000
    296       1.6553      0.00000
    297       1.8249      0.00000
    298       2.0299      0.00000
    299       2.0951      0.00000
    300       2.1423      0.00000
 k-point     3 :       0.0000    0.0000   -0.5000
  band No.  band energies     occupation
    289      -0.1791      2.00000
    290      -0.1347      2.00000
    291      -0.1185      2.00000
    292       0.1343      2.00000
    293       0.1619      2.00000
    294       0.2010      2.00000
    295       1.5321      0.00000
    296       1.6994      0.00000
    297       1.7892      0.00000
    298       2.0252      0.00000
    299       2.0883      0.00000
    300       2.1466      0.00000
```

Pattern 1, reversed: 12 cycles, energy −1067.5500 eV, root mean square force 2.339 eV/Å.

```
 k-point     2 :       0.0000   -0.5000   -0.5000
  band No.  band energies     occupation
    289      -0.2180      2.00000
    290      -0.1356      2.00000
    291      -0.0961      2.00000
    292       0.0505      2.00000
    293       0.0674      2.00000
    294       0.1560      2.00000
    295       1.4742      0.00000
    296       1.5757      0.00000
    297       1.7625      0.00000
    298       1.9565      0.00000
    299       2.0038      0.00000
    300       2.0390      0.00000
 k-point     3 :       0.0000    0.0000   -0.5000
  band No.  band energies     occupation
    289      -0.1974      2.00000
    290      -0.1795      2.00000
    291      -0.1493      2.00000
    292       0.0937      2.00000
    293       0.1268      2.00000
    294       0.1294      2.00000
    295       1.4680      0.00000
    296       1.6022      0.00000
    297       1.7357      0.00000
    298       1.9356      0.00000
    299       1.9857      0.00000
    300       2.0580      0.00000
```

Pattern 2, forward: 12 cycles, energy −1065.4194 eV, root mean square force 3.081 eV/Å.

```
 k-point     2 :       0.0000   -0.5000   -0.5000
  band No.  band energies     occupation
    289      -0.2611      2.00000
    290      -0.2050      2.00000
    291      -0.1310      2.00000
    292       0.0097      2.00000
    293       0.0586      2.00000
    294       0.1609      2.00000
    295       1.5738      0.00000
    296       1.6369      0.00000
    297       1.8216      0.00000
    298       2.0111      0.00000
    299       2.0570      0.00000
    300       2.0681      0.00000
 k-point     3 :       0.0000    0.0000   -0.5000
  band No.  band energies     occupation
    289      -0.2800      2.00000
    290      -0.2266      2.00000
    291      -0.1570      2.00000
    292       0.0374      2.00000
    293       0.0858      2.00000
    294       0.1605      2.00000
    295       1.5663      0.00000
    296       1.6966      0.00000
    297       1.7519      0.00000
    298       2.0185      0.00000
    299       2.0596      0.00000
    300       2.0678      0.00000
```

Pattern 2, reversed: 12 cycles, energy −1064.3419 eV, root mean square force 2.364 eV/Å.

```
 k-point     2 :       0.0000   -0.5000   -0.5000
  band No.  band energies     occupation
    289      -0.1545      2.00000
    290      -0.0888      2.00000
    291      -0.0204      2.00000
    292       0.0961      2.00000
    293       0.1423      2.00000
    294       0.2225      2.00000
    295       1.4715      0.00000
    296       1.5260      0.00000
    297       1.6733      0.00000
    298       1.7533      0.00000
    299       1.7971      0.00000
    300       2.0093      0.00000
 k-point     3 :       0.0000    0.0000   -0.5000
  band No.  band energies     occupation
    289      -0.1720      2.00000
    290      -0.1059      2.00000
    291      -0.0605      2.00000
    292       0.1250      2.00000
    293       0.1789      2.00000
    294       0.2244      2.00000
    295       1.4365      0.00000
    296       1.6196      0.00000
    297       1.6335      0.00000
    298       1.7508      0.00000
    299       1.7792      0.00000
    300       1.9934      0.00000
```

Pattern 3, forward: 12 cycles, energy −1063.6614 eV, root mean square force 3.826 eV/Å.

```
 k-point     2 :       0.0000   -0.5000   -0.5000
  band No.  band energies     occupation
    289      -0.2145      2.00000
    290      -0.1827      2.00000
    291      -0.0746      2.00000
    292       0.0616      2.00000
    293       0.0984      2.00000
    294       0.1751      2.00000
    295       1.4039      0.00000
    296       1.5414      0.00000
    297       1.7610      0.00000
    298       1.8640      0.00000
    299       1.9790      0.00000
    300       2.1714      0.00000
 k-point     3 :       0.0000    0.0000   -0.5000
  band No.  band energies     occupation
    289      -0.2422      2.00000
    290      -0.1939      2.00000
    291      -0.1025      2.00000
    292       0.0883      2.00000
    293       0.1273      2.00000
    294       0.1685      2.00000
    295       1.4008      0.00000
    296       1.5863      0.00000
    297       1.6991      0.00000
    298       1.8760      0.00000
    299       1.9768      0.00000
    300       2.1684      0.00000
```

Pattern 3, reversed: 12 cycles, energy −1063.9408 eV, root mean square force 2.603 eV/Å.

```
 k-point     2 :       0.0000   -0.5000   -0.5000
  band No.  band energies     occupation
    289      -0.2274      2.00000
    290      -0.1049      2.00000
    291      -0.0591      2.00000
    292       0.0740      2.00000
    293       0.0879      2.00000
    294       0.1653      2.00000
    295       1.5195      0.00000
    296       1.6699      0.00000
    297       1.7927      0.00000
    298       1.8177      0.00000
    299       1.9134      0.00000
    300       1.9215      0.00000
 k-point     3 :       0.0000    0.0000   -0.5000
  band No.  band energies     occupation
    289      -0.2465      2.00000
    290      -0.1266      2.00000
    291      -0.0945      2.00000
    292       0.0962      2.00000
    293       0.1427      2.00000
    294       0.1628      2.00000
    295       1.5145      0.00000
    296       1.7036      0.00000
    297       1.7764      0.00000
    298       1.8047      0.00000
    299       1.9142      0.00000
    300       1.9175      0.00000
```

| Pattern | Separation, forward (eV) | Reversed (eV) | Their mean (eV) | Less that at rest (meV) | Valence edge's shift (meV) | Conduction edge's shift (meV) |
| --- | --- | --- | --- | --- | --- | --- |
| 1 | 1.3793 | 1.3767 | 1.3780 | −66.8 | +14.4 | −52.5 |
| 2 | 1.4899 | 1.2829 | 1.3864 | −58.4 | +7.3 | −51.1 |
| 3 | 1.2891 | 1.4054 | 1.3473 | −97.5 | +2.7 | −94.8 |

The mean shift of the gap is −74.3 meV, with a standard error of 11.9 meV over the 3 patterns.

### The small supercell, of 32 atoms

At rest its 196 electrons fill 98 bands. VASP's settings, its cycles and its levels round the gap were:

```
ENCUT = 500
EDIFF = 9.6e-06
NBANDS = 127
ISMEAR = 0
SIGMA = 0.02
METAGGA = R2SCAN
LUSE_VDW = True
BPARAM = 11.95
CPARAM = 0.0093
ISYM = -1
```

```
       N       E                     dE             d eps       ncg     rms          rms(c)
DAV:   1    -0.357192673028E+03   -0.35719E+03   -0.41013E+00   928   0.119E+01    0.179E+00
DAV:   2    -0.357140341729E+03    0.52331E-01   -0.55392E-01  1144   0.453E+00    0.937E-01
DAV:   3    -0.357139165099E+03    0.11766E-02   -0.10345E-01  1064   0.126E+00    0.670E-01
DAV:   4    -0.357136176486E+03    0.29886E-02   -0.25777E-02  1328   0.123E+00    0.325E-01
DAV:   5    -0.357133369348E+03    0.28071E-02   -0.10283E-02  1112   0.571E-01    0.156E-01
DAV:   6    -0.357133282533E+03    0.86814E-04   -0.47885E-03  1240   0.294E-01    0.897E-02
DAV:   7    -0.357133004361E+03    0.27817E-03   -0.51532E-04  1112   0.150E-01    0.411E-02
DAV:   8    -0.357132801415E+03    0.20295E-03   -0.34439E-04  1032   0.963E-02    0.279E-02
DAV:   9    -0.357132767285E+03    0.34130E-04   -0.23255E-04  1184   0.676E-02    0.168E-02
DAV:  10    -0.357132778531E+03   -0.11246E-04   -0.85190E-05  1024   0.360E-02    0.711E-03
DAV:  11    -0.357132784371E+03   -0.58401E-05   -0.86662E-06   512   0.196E-02    0.419E-03
DAV:  12    -0.357132786933E+03   -0.25620E-05   -0.51608E-06   456   0.150E-02
   1 F= -.35713279E+03 E0= -.35713279E+03  d E =-.166777E-18
```

```
 k-point     2 :      -0.5000   -0.5000    0.0000
  band No.  band energies     occupation
     93      -1.0471      2.00000
     94      -0.9750      2.00000
     95      -0.7077      2.00000
     96      -0.4831      2.00000
     97      -0.1761      2.00000
     98       0.1500      1.87006
     99       1.8155      0.00000
    100       2.0834      0.00000
    101       2.2628      0.00000
    102       2.3615      0.00000
    103       2.4677      0.00000
    104       2.6079      0.00000
 k-point     3 :       0.0000    0.0000   -0.5000
  band No.  band energies     occupation
     93      -0.9742      2.00000
     94      -0.6558      2.00000
     95      -0.6358      2.00000
     96      -0.4245      2.00000
     97      -0.1702      2.00000
     98       0.1319      1.99482
     99       1.5548      0.00000
    100       2.1047      0.00000
    101       2.3097      0.00000
    102       2.3856      0.00000
    103       2.5203      0.00000
    104       2.7025      0.00000
```

In the supercell's zone the valence edge lies at (−0.5, −0.5, 0), and the conduction edge at (0, 0, −0.5). The gap at rest is 1.5548 − 0.1500 = 1.4048 eV, the energy is −357.1328 eV, and the root mean square force 0.042 eV/Å.

Vibrations mix levels that are closer than a phonon's energy, which here reaches 301 meV. So each edge is followed as the mean of a group of levels, cut off at the widest spacing that starts within 100 meV of the edge and ends beyond 35 meV. That is one level for the valence edge, at 0.1500 eV, and one level for the conduction edge, at 1.5548 eV. Their separation at rest is 1.4048 eV, and its change is taken as the gap's shift.

#### Small supercell at 0 K

Pattern 1, forward: 12 cycles, energy −356.2356 eV, root mean square force 1.765 eV/Å.

```
 k-point     2 :      -0.5000   -0.5000    0.0000
  band No.  band energies     occupation
     93      -1.0317      2.00000
     94      -0.9860      2.00000
     95      -0.7019      2.00000
     96      -0.5510      2.00000
     97      -0.2679      2.00000
     98       0.1077      1.99886
     99       1.6471      0.00000
    100       1.9467      0.00000
    101       2.0229      0.00000
    102       2.2989      0.00000
    103       2.5100      0.00000
    104       2.5973      0.00000
 k-point     3 :       0.0000    0.0000   -0.5000
  band No.  band energies     occupation
     93      -0.9600      2.00000
     94      -0.7200      2.00000
     95      -0.6582      2.00000
     96      -0.5264      2.00000
     97      -0.3014      2.00000
     98       0.0895      1.99999
     99       1.4518      0.00000
    100       1.9520      0.00000
    101       2.0809      0.00000
    102       2.3007      0.00000
    103       2.5298      0.00000
    104       2.6690      0.00000
```

Pattern 1, reversed: 12 cycles, energy −353.1567 eV, root mean square force 3.204 eV/Å.

```
 k-point     2 :      -0.5000   -0.5000    0.0000
  band No.  band energies     occupation
     93      -1.0179      2.00000
     94      -0.8872      2.00000
     95      -0.6955      2.00000
     96      -0.3956      2.00000
     97      -0.1011      2.00000
     98       0.2280      1.83544
     99       1.5663      0.00000
    100       1.6776      0.00000
    101       1.7633      0.00000
    102       2.1146      0.00000
    103       2.2404      0.00000
    104       2.5149      0.00000
 k-point     3 :       0.0000    0.0000   -0.5000
  band No.  band energies     occupation
     93      -0.9114      2.00000
     94      -0.6124      2.00000
     95      -0.5235      2.00000
     96      -0.3192      2.00000
     97      -0.0243      2.00000
     98       0.2112      1.99008
     99       1.4730      0.00000
    100       1.6183      0.00000
    101       1.7278      0.00000
    102       2.1948      0.00000
    103       2.2060      0.00000
    104       2.4594      0.00000
```

Pattern 2, forward: 12 cycles, energy −355.6617 eV, root mean square force 2.089 eV/Å.

```
 k-point     2 :      -0.5000   -0.5000    0.0000
  band No.  band energies     occupation
     93      -1.0331      2.00000
     94      -0.8884      2.00000
     95      -0.6180      2.00000
     96      -0.5023      2.00000
     97      -0.2283      2.00000
     98       0.1493      1.34657
     99       1.9093      0.00000
    100       2.0538      0.00000
    101       2.1290      0.00000
    102       2.3101      0.00000
    103       2.3826      0.00000
    104       2.5639      0.00000
 k-point     3 :       0.0000    0.0000   -0.5000
  band No.  band energies     occupation
     93      -0.9191      2.00000
     94      -0.7188      2.00000
     95      -0.5902      2.00000
     96      -0.4110      2.00000
     97      -0.0828      2.00000
     98       0.1482      1.40117
     99       1.7104      0.00000
    100       2.1481      0.00000
    101       2.2218      0.00000
    102       2.2693      0.00000
    103       2.3891      0.00000
    104       2.5170      0.00000
```

Pattern 2, reversed: 12 cycles, energy −356.2770 eV, root mean square force 1.500 eV/Å.

```
 k-point     2 :      -0.5000   -0.5000    0.0000
  band No.  band energies     occupation
     93      -1.0177      2.00000
     94      -0.9641      2.00000
     95      -0.7190      2.00000
     96      -0.4474      2.00000
     97      -0.1385      2.00000
     98       0.1879      1.99756
     99       1.6624      0.00000
    100       2.0334      0.00000
    101       2.2423      0.00000
    102       2.4080      0.00000
    103       2.4756      0.00000
    104       2.6954      0.00000
 k-point     3 :       0.0000    0.0000   -0.5000
  band No.  band energies     occupation
     93      -0.9417      2.00000
     94      -0.6817      2.00000
     95      -0.5669      2.00000
     96      -0.4470      2.00000
     97      -0.2417      2.00000
     98       0.1725      1.99996
     99       1.3614      0.00000
    100       1.9648      0.00000
    101       2.3215      0.00000
    102       2.4210      0.00000
    103       2.5895      0.00000
    104       2.7413      0.00000
```

| Pattern | Separation, forward (eV) | Reversed (eV) | Their mean (eV) | Less that at rest (meV) | Valence edge's shift (meV) | Conduction edge's shift (meV) |
| --- | --- | --- | --- | --- | --- | --- |
| 1 | 1.3441 | 1.2450 | 1.2946 | −110.2 | +17.9 | −92.4 |
| 2 | 1.5611 | 1.1735 | 1.3673 | −37.5 | +18.6 | −18.9 |

The mean shift of the gap is −73.9 meV, with a standard error of 36.4 meV over the 2 patterns.

### Wider groups of levels

Displacements also make the edge's levels repel those a little further out. That narrows the gap in the real crystal too, but a supercell holds only a few of those levels, and one that happens to lie close can push far too hard. In a flat band the outermost level is also just that of the site which the displacements favour most. The mean of a wider group, cut off at the widest spacing between 0.15 and 0.35 eV from the edge, has none of these effects among its own levels, real or not, though it keeps those with deeper ones, and may take in other bands that move differently. Its difference from the edge's own shift is counted as an error. In the main supercell the wide groups have 6 and 3 of the valence and conduction levels, whose means lie 1.6863 eV apart at rest. In the small supercell the wide groups have 1 and 1 of the valence and conduction levels, whose means lie 1.4048 eV apart at rest.

| Supercell | T (K) | Pattern | Separation, forward (eV) | Reversed (eV) | Their mean less that at rest (meV) |
| --- | --- | --- | --- | --- | --- |
| Main | 0 | 1 | 1.6615 | 1.6313 | −39.9 |
| Main | 0 | 2 | 1.7329 | 1.5303 | −54.6 |
| Main | 0 | 3 | 1.5848 | 1.6755 | −56.1 |
| Small | 0 | 1 | 1.3441 | 1.2450 | −110.2 |
| Small | 0 | 2 | 1.5611 | 1.1735 | −37.5 |

### The amplitudes against DFT's forces

The displaced supercells also test the amplitudes. DFT's forces F do the work W = −F·u against the displacements u, which for harmonic motion is twice the energy E above rest. So 2E − W/2 is the quadratic part of DFT's energy, which should equal the potential's harmonic energy, and W/2 − E is the quartic part.

| T (K) | Pattern | Potential's harmonic energy (eV) | E, mean of the pair (eV) | W, mean of the pair (eV) | Quadratic part (eV) | Quartic part (eV) |
| --- | --- | --- | --- | --- | --- | --- |
| 0 | 1 | 2.331 | 3.762 | 7.596 | 3.725 | 0.037 |
| 0 | 2 | 2.331 | 6.299 | 11.250 | 6.972 | −0.673 |
| 0 | 3 | 2.331 | 7.378 | 13.505 | 8.003 | −0.625 |

The mean work over twice the potential's mean harmonic energy is r = 2.313 at 0 K. A ratio above 1, from either part, means that DFT's own amplitudes would be smaller. Their squares, and with them the shift, go as 1/√r at 0 K and nearer to 1/r when warm.

### Along molecular dynamics at 300 K

Harmonic displacements can strain bonds that real motion would keep, both because they run in straight lines and because the potential's modes are laid on DFT's positions, which aren't quite its own. As a check, the main supercell was also run by classical Langevin dynamics in PET-MAD at the static lattice, in steps of 3 fs. Every atom was given a mass of 30 u, which leaves classical averages over positions unchanged. This has the potential's full anharmonicity, and no zero-point motion. The shifts are measured from the potential's own structure at rest, which cancels part of its error in the structure. In DFT that structure lies +0.144 eV from the one used above, with a root mean square force of 0.290 eV/Å, and its levels were:

```
 k-point     3 :       0.0000    0.0000   -0.5000
  band No.  band energies     occupation
    289      -0.1654      2.00000
    290      -0.1495      2.00000
    291      -0.1495      2.00000
    292       0.1269      2.00000
    293       0.1269      2.00000
    294       0.1736      2.00000
    295       1.5130      0.00000
    296       1.6736      0.00000
    297       1.6736      0.00000
    298       2.0070      0.00000
    299       2.0070      0.00000
    300       2.0490      0.00000
```

Its gap is 1.3394 eV, −56.8 meV from that of DFT's structure. As above, the valence edge is the mean of 3 and the conduction edge of 1 of its levels, and their separation is 1.5130 − 0.1425 = 1.3705 eV.

Snapshot 1, at 3 ps:

```
 k-point     3 :       0.0000    0.0000   -0.5000
  band No.  band energies     occupation
    289      -0.1865      2.00000
    290      -0.1104      2.00000
    291       0.0191      2.00000
    292       0.0854      2.00000
    293       0.1479      2.00000
    294       0.4362      2.00000
    295       1.3369      0.00000
    296       1.6747      0.00000
    297       1.6924      0.00000
    298       1.8549      0.00000
    299       2.0270      0.00000
    300       2.0923      0.00000
```

Snapshot 2, at 4.2 ps:

```
 k-point     3 :       0.0000    0.0000   -0.5000
  band No.  band energies     occupation
    289      -0.2533      2.00000
    290      -0.0258      2.00000
    291       0.0288      2.00000
    292       0.1259      2.00000
    293       0.1604      2.00000
    294       0.2685      2.00000
    295       1.3705      0.00000
    296       1.6822      0.00000
    297       1.7210      0.00000
    298       1.8289      0.00000
    299       1.9216      0.00000
    300       2.0410      0.00000
```

Snapshot 3, at 5.4 ps:

```
 k-point     3 :       0.0000    0.0000   -0.5000
  band No.  band energies     occupation
    289      -0.2898      2.00000
    290      -0.1779      2.00000
    291      -0.1090      2.00000
    292       0.0229      2.00000
    293       0.1755      2.00000
    294       0.2104      2.00000
    295       1.4747      0.00000
    296       1.6384      0.00000
    297       1.7565      0.00000
    298       1.8306      0.00000
    299       1.8787      0.00000
    300       1.9440      0.00000
```

Snapshot 4, at 6.6 ps:

```
 k-point     3 :       0.0000    0.0000   -0.5000
  band No.  band energies     occupation
    289      -0.2101      2.00000
    290      -0.1258      2.00000
    291      -0.0376      2.00000
    292       0.1339      2.00000
    293       0.1795      2.00000
    294       0.1843      2.00000
    295       1.4220      0.00000
    296       1.6458      0.00000
    297       1.8617      0.00000
    298       2.0570      0.00000
    299       2.0952      0.00000
    300       2.1251      0.00000
```

Snapshot 5, at 7.8 ps:

```
 k-point     3 :       0.0000    0.0000   -0.5000
  band No.  band energies     occupation
    289      -0.3179      2.00000
    290      -0.1818      2.00000
    291      -0.1253      2.00000
    292      -0.0706      2.00000
    293      -0.0031      2.00000
    294       0.0431      2.00000
    295       1.3436      0.00000
    296       1.5399      0.00000
    297       1.6071      0.00000
    298       1.7106      0.00000
    299       1.8179      0.00000
    300       1.9198      0.00000
```

Snapshot 6, at 9 ps:

```
 k-point     3 :       0.0000    0.0000   -0.5000
  band No.  band energies     occupation
    289      -0.0449      2.00000
    290       0.0352      2.00000
    291       0.0894      2.00000
    292       0.1586      2.00000
    293       0.2092      2.00000
    294       0.3232      2.00000
    295       1.3520      0.00000
    296       1.4988      0.00000
    297       1.5918      0.00000
    298       1.7817      0.00000
    299       1.8035      0.00000
    300       1.8750      0.00000
```

Snapshot 7, at 10.2 ps:

```
 k-point     3 :       0.0000    0.0000   -0.5000
  band No.  band energies     occupation
    289      -0.1380      2.00000
    290      -0.0721      2.00000
    291       0.0510      2.00000
    292       0.0636      2.00000
    293       0.1901      2.00000
    294       0.3325      2.00000
    295       1.4499      0.00000
    296       1.7472      0.00000
    297       1.8041      0.00000
    298       2.0019      0.00000
    299       2.0593      0.00000
    300       2.1285      0.00000
```

Snapshot 8, at 11.4 ps:

```
 k-point     3 :       0.0000    0.0000   -0.5000
  band No.  band energies     occupation
    289      -0.2825      2.00000
    290      -0.1624      2.00000
    291      -0.0042      2.00000
    292       0.0449      2.00000
    293       0.1467      2.00000
    294       0.3031      2.00000
    295       1.2936      0.00000
    296       1.4894      0.00000
    297       1.6622      0.00000
    298       1.9425      0.00000
    299       2.0020      0.00000
    300       2.0470      0.00000
```

| Snapshot | Potential's energy above rest (eV) | DFT's (eV) | Valence edge (eV) | Conduction edge (eV) | Shift of their separation (meV) | The same by the wide groups (meV) |
| --- | --- | --- | --- | --- | --- | --- |
| 1 | 4.084 | 4.179 | 0.2232 | 1.3369 | −256.8 | −123.5 |
| 2 | 3.577 | 3.752 | 0.1849 | 1.3705 | −185.0 | −85.8 |
| 3 | 3.592 | 3.709 | 0.1363 | 1.4747 | −32.1 | +25.0 |
| 4 | 3.744 | 3.857 | 0.1659 | 1.4220 | −114.4 | −3.8 |
| 5 | 3.331 | 3.681 | −0.0102 | 1.3436 | −16.7 | −20.1 |
| 6 | 4.120 | 4.353 | 0.2303 | 1.3520 | −248.9 | −273.8 |
| 7 | 3.796 | 4.022 | 0.1954 | 1.4499 | −116.0 | −30.3 |
| 8 | 3.709 | 4.025 | 0.1649 | 1.2936 | −241.8 | −152.1 |

The mean shift is −151.5 meV, with a standard error of 34.0 meV over the 8 snapshots. The wide groups, of 6 and 3 levels, give −83.1 meV, and that difference, the standard error and the difference between the two gaps at rest make an error bar of 95.2 meV in quadrature. DFT's mean energy above rest is 1.05 times the potential's. In the snapshots the root mean square displacements along one axis are 56.0 pm for N, 21.7 pm for O, 21.2 pm for K, 45.3 pm for Se and 33.0 pm for Br, and the farthest that any atom lies from its site is 2.88 Å.

### Polar waves longer than the supercell

A periodic supercell holds no wave longer than itself, and so misses the long-range field of those longitudinal optical phonons, which binds a free electron and a free hole. That part is added by Fröhlich's model, to lowest order, over a sphere of wave vectors with the volume of the supercell's zone. Its radius is q = (6π²/2462)^(1/3) = 0.2887 Å⁻¹. A phonon of energy ħω and strength s moves an edge of mass m into the gap by s (e²k/π) [(n + 1) arctan(q/k) + (n/2) ln|(q − k)/(q + k)|], where k = √(2mω/ħ), n is its Bose occupation and e² = 14.400 eV Å. The second term, for absorption, works against the first, so this part need not grow on warming. Its singularity at q = k is rounded off over a tenth of k.

The phonons and strengths are the poles of the inverse of the direction-averaged permittivity, from this structure's Born charges, modes at Γ and electronic permittivity, ε∞ = 3.490. Those three are taken from the calculation of the permittivity and Born charges, by perturbation theory and finite displacements. The strengths add up to 0.1035, which is 1/ε∞ less the inverse of the permittivity summed over the safely real modes alone. The bands' curvatures are second differences of VASP's r²SCAN levels in the relaxed structure, at each edge and 0.05 Å⁻¹ to either side of it:

| Inverse mass (1/mₑ) | Along x | Along y | Along z |
| --- | --- | --- | --- |
| Holes | 0.535 | 0.262 | 0.031 |
| Electrons | 0.640 | 0.399 | 0.031 |

The masses are the inverses of these, and are capped at 50 electron masses. An inverse mass under 0.1 means that the level moves by under 1 meV over that step, or the wrong way, so it shows little more than that the band is flat there. The formula is averaged over 400 directions d, along each of which the inverse mass is the sum of d²/m over x, y and z.

| Phonon (meV) | Strength s | Hole at 0 K (meV) | Electron at 0 K (meV) | Hole at 300 K (meV) | Electron at 300 K (meV) |
| --- | --- | --- | --- | --- | --- |
| 2.47 | 0.0026 | 0.9 | 0.8 | 8.3 | 7.6 |
| 2.83 | 0.0037 | 1.3 | 1.2 | 10.9 | 10.0 |
| 3.21 | 0.0022 | 0.8 | 0.8 | 5.9 | 5.5 |
| 3.55 | 0.0007 | 0.3 | 0.3 | 1.9 | 1.8 |
| 3.62 | 0.0014 | 0.6 | 0.5 | 3.5 | 3.2 |
| 3.85 | 0.0001 | 0.1 | 0.0 | 0.3 | 0.3 |
| 3.94 | 0.0019 | 0.8 | 0.7 | 4.6 | 4.3 |
| 4.32 | 0.0016 | 0.7 | 0.6 | 3.6 | 3.4 |
| 4.51 | 0.0010 | 0.4 | 0.4 | 2.2 | 2.0 |
| 4.62 | 0.0002 | 0.1 | 0.1 | 0.4 | 0.4 |
| 4.83 | 0.0004 | 0.2 | 0.2 | 0.9 | 0.8 |
| 4.94 | 0.0003 | 0.1 | 0.1 | 0.6 | 0.5 |
| 5.00 | 0.0015 | 0.7 | 0.6 | 3.1 | 2.9 |
| 5.24 | 0.0018 | 0.9 | 0.8 | 3.7 | 3.4 |
| 5.56 | 0.0003 | 0.1 | 0.1 | 0.5 | 0.5 |
| 5.76 | 0.0020 | 1.0 | 0.9 | 3.7 | 3.5 |
| 5.95 | 0.0005 | 0.2 | 0.2 | 0.8 | 0.8 |
| 6.35 | 0.0002 | 0.1 | 0.1 | 0.4 | 0.4 |
| 6.49 | 0.0022 | 1.1 | 1.0 | 3.8 | 3.6 |
| 6.67 | 0.0035 | 1.8 | 1.6 | 6.0 | 5.6 |
| 7.01 | 0.0030 | 1.6 | 1.4 | 5.0 | 4.7 |
| 7.28 | 0.0002 | 0.1 | 0.1 | 0.4 | 0.3 |
| 7.51 | 0.0007 | 0.4 | 0.3 | 1.1 | 1.0 |
| 7.53 | 0.0004 | 0.2 | 0.2 | 0.6 | 0.6 |
| 8.02 | 0.0007 | 0.4 | 0.4 | 1.1 | 1.0 |
| 8.31 | 0.0003 | 0.2 | 0.2 | 0.5 | 0.5 |
| 8.66 | 0.0002 | 0.1 | 0.1 | 0.3 | 0.2 |
| 8.69 | 0.0016 | 0.9 | 0.8 | 2.4 | 2.3 |
| 8.84 | 0.0009 | 0.5 | 0.5 | 1.3 | 1.2 |
| 9.31 | 0.0010 | 0.6 | 0.5 | 1.3 | 1.3 |
| 9.53 | 0.0013 | 0.8 | 0.7 | 1.8 | 1.7 |
| 9.66 | 0.0003 | 0.2 | 0.2 | 0.4 | 0.4 |
| 9.94 | 0.0008 | 0.5 | 0.4 | 1.1 | 1.0 |
| 10.15 | 0.0008 | 0.5 | 0.4 | 1.0 | 1.0 |
| 10.56 | 0.0022 | 1.3 | 1.2 | 2.8 | 2.7 |
| 10.74 | 0.0002 | 0.1 | 0.1 | 0.2 | 0.2 |
| 11.17 | 0.0007 | 0.4 | 0.4 | 0.9 | 0.8 |
| 12.12 | 0.0005 | 0.3 | 0.3 | 0.6 | 0.6 |
| 12.30 | 0.0005 | 0.3 | 0.3 | 0.6 | 0.6 |
| 12.43 | 0.0002 | 0.2 | 0.1 | 0.3 | 0.3 |
| 12.63 | 0.0004 | 0.3 | 0.2 | 0.5 | 0.4 |
| 12.74 | 0.0002 | 0.1 | 0.1 | 0.2 | 0.2 |
| 13.01 | 0.0006 | 0.4 | 0.4 | 0.7 | 0.7 |
| 13.21 | 0.0018 | 1.2 | 1.1 | 2.0 | 1.9 |
| 13.95 | 0.0004 | 0.3 | 0.3 | 0.5 | 0.5 |
| 14.10 | 0.0006 | 0.4 | 0.3 | 0.6 | 0.6 |
| 14.79 | 0.0008 | 0.6 | 0.5 | 0.9 | 0.9 |
| 14.97 | 0.0002 | 0.1 | 0.1 | 0.2 | 0.2 |
| 15.32 | 0.0018 | 1.2 | 1.1 | 1.9 | 1.9 |
| 15.59 | 0.0003 | 0.2 | 0.2 | 0.3 | 0.3 |
| 16.12 | 0.0017 | 1.2 | 1.1 | 1.8 | 1.7 |
| 16.43 | 0.0033 | 2.3 | 2.1 | 3.4 | 3.3 |
| 16.98 | 0.0012 | 0.8 | 0.8 | 1.2 | 1.2 |
| 17.40 | 0.0006 | 0.4 | 0.4 | 0.6 | 0.6 |
| 18.15 | 0.0003 | 0.2 | 0.2 | 0.3 | 0.3 |
| 19.87 | 0.0003 | 0.2 | 0.2 | 0.3 | 0.3 |
| 20.62 | 0.0052 | 3.9 | 3.6 | 4.9 | 4.9 |
| 21.82 | 0.0007 | 0.6 | 0.5 | 0.7 | 0.7 |
| 24.00 | 0.0027 | 2.1 | 2.0 | 2.4 | 2.4 |
| 24.26 | 0.0007 | 0.6 | 0.5 | 0.7 | 0.6 |
| 25.02 | 0.0013 | 1.0 | 1.0 | 1.2 | 1.2 |
| 26.64 | 0.0004 | 0.3 | 0.3 | 0.4 | 0.4 |
| 27.52 | 0.0002 | 0.1 | 0.1 | 0.1 | 0.1 |
| 29.54 | 0.0009 | 0.7 | 0.7 | 0.8 | 0.8 |
| 31.13 | 0.0009 | 0.8 | 0.7 | 0.8 | 0.8 |
| 31.90 | 0.0010 | 0.9 | 0.8 | 0.9 | 0.9 |
| 32.34 | 0.0016 | 1.3 | 1.2 | 1.4 | 1.4 |
| 32.85 | 0.0020 | 1.7 | 1.6 | 1.8 | 1.7 |
| 33.21 | 0.0020 | 1.7 | 1.6 | 1.8 | 1.8 |
| 33.42 | 0.0019 | 1.6 | 1.5 | 1.7 | 1.6 |
| 33.93 | 0.0023 | 2.0 | 1.9 | 2.0 | 2.0 |
| 36.63 | 0.0044 | 3.9 | 3.6 | 3.9 | 3.8 |
| 37.12 | 0.0074 | 6.5 | 6.1 | 6.5 | 6.4 |
| 47.40 | 0.0003 | 0.3 | 0.3 | 0.3 | 0.3 |
| 47.77 | 0.0022 | 2.1 | 2.0 | 2.0 | 2.0 |
| 104.64 | 0.0007 | 0.7 | 0.7 | 0.7 | 0.7 |
| 107.51 | 0.0009 | 1.0 | 1.0 | 1.0 | 1.0 |
| 108.85 | 0.0016 | 1.7 | 1.6 | 1.7 | 1.6 |
| 111.07 | 0.0008 | 0.9 | 0.8 | 0.8 | 0.8 |
| 111.82 | 0.0015 | 1.6 | 1.6 | 1.6 | 1.6 |
| 112.86 | 0.0007 | 0.8 | 0.7 | 0.8 | 0.7 |
| Sum | 0.1035 | 70.6 | 65.2 | 145.0 | 137.9 |

Both edges move into the gap, so its shift is minus their sum. A band isn't parabolic over the whole sphere, so the sum is repeated with every mass halved and doubled, and the larger change is its error bar.

| T (K) | Shift of the gap (meV) | With the masses halved | Doubled | Error bar |
| --- | --- | --- | --- | --- |
| 0 | −135.8 | −108.3 | −164.7 | 28.9 |
| 300 | −282.9 | −241.0 | −300.4 | 41.9 |

Fröhlich's coupling constant, the sum of s e²k/2ħω averaged over directions, is 7.69 for holes and 6.79 for electrons with these masses. Thermally averaged masses and one effective phonon would give other constants.

### Thermal expansion

The gap's change with volume hasn't been calculated, so the shifts are at a fixed lattice.

### Error bars and the sum

The sampling error is the standard error over the patterns. The error from the choice of levels is the difference from the wide groups' mean shifts, of −50.2 meV at 0 K. The error from the size is the difference between the two supercells' wide groups at 0 K, |−50.2 − (−73.9)| = 23.7 meV, or that difference's standard error of 36.7 meV if it is more. It includes the smaller supercell's sampling noise and its coarser sum over the electrons' wave vectors, and tests no direction in which the two are equally long. At another temperature it is multiplied by the ratio of the wide groups' shifts, capped at 2. The error from the amplitudes is the shift times |1/√r − 1| at 0 K, and times |1/r − 1| above.

| T (K) | Sampling (meV) | Choice of levels (meV) | Supercell's size, by the wider groups (meV) | Amplitudes (meV) | In quadrature (meV) | DFT's restoring work over the harmonic one |
| --- | --- | --- | --- | --- | --- | --- |
| 0 | 11.9 | 24.1 | 36.7 | 25.4 | 52.1 | 2.31 |

The parts add up as follows, and their bars in quadrature.

| T (K) | In the supercell (meV) | By longer polar waves (meV) | In all (meV) |
| --- | --- | --- | --- |
| 0, with strained bonds | −74 ± 52 | −136 ± 29 | −210 ± 60 |
| 300, by classical dynamics | −151 ± 95 | −283 ± 42 | −434 ± 104 |

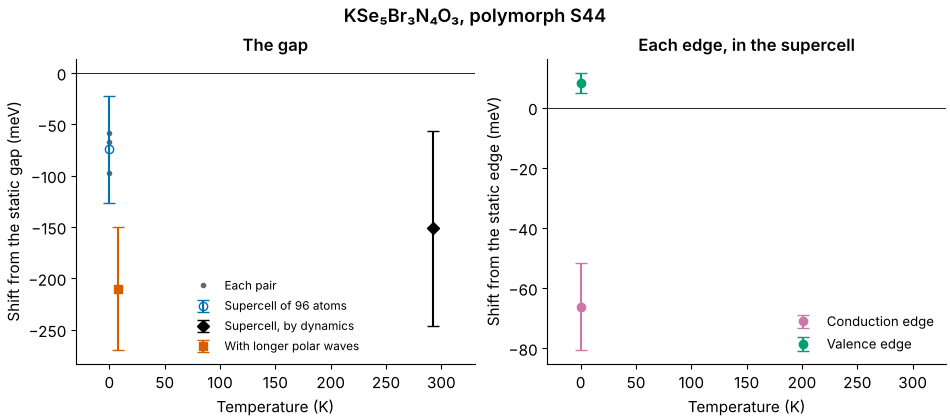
The gap's shift from its value with the atoms at rest, with its error bars (left), and each edge's shift in the main supercell, with its standard error (right). Points of one temperature are set a little apart. The diamond is measured from the potential's own structure at rest. The harmonic points at 0 K have strained bonds.

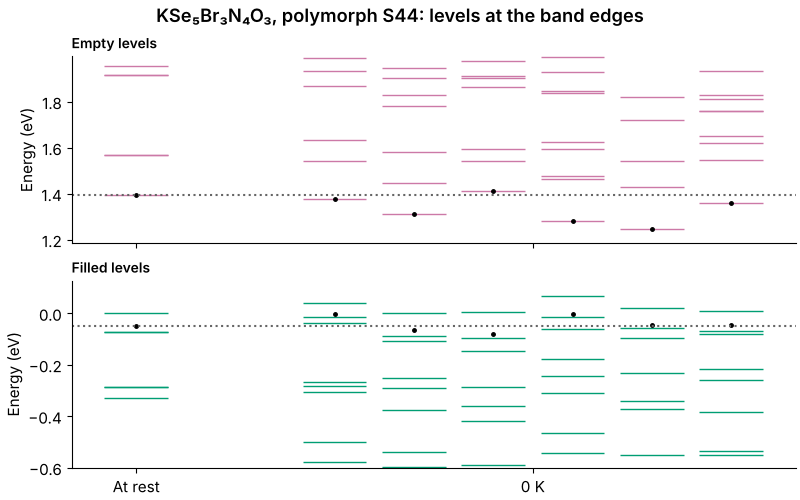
The levels at each band edge's wave vector in the main supercell, at rest and in each displaced arrangement that is used, measured from the highest filled level at rest. Black dots are the means that stand for the edges, and the dotted lines are those at rest.

### Limits

The displacements stretch the N₂ bonds by 0.07 Å (root mean square), about twice what so stiff a bond would move. That is probably because the molecules are turned in the potential's own structure, so that on DFT's positions their rocking becomes stretching. So the supercell's harmonic shift is unreliable.

No bar covers the functional's error in the coupling. Self-trapping and spin–orbit coupling are left out. Each edge is followed at one wave vector, and another may pass it.

The phonons are those of the potential's own structure, whose atoms lie up to 0.33 Å from DFT's.

At 0 K DFT's restoring work is over 1.25 times the harmonic one. The amplitudes' error is then one-sided, towards a smaller shift. Rows where it is over 1.5 times are marked as strained. At 0 K the most shortened contact, N–N, closes from 3.76 to 3.33 Å.

The row by dynamics has 8 snapshots of the potential's anharmonic motion, in which DFT's energy above rest is 1.05 times the potential's and atoms lie up to 2.88 Å from their sites. It is measured from the potential's own structure, whose gap is 1.339 eV and on which DFT's root mean square force is 0.29 eV/Å, so its edges need not be the same states. Its bar covers that gap's difference from DFT's structure's, sampling and the choice of levels. It lacks the supercell's zero-point motion, so it can't be set against the row at 0 K.

Fröhlich's coupling constant is 7.7 for holes and 6.8 for electrons, from the masses at the very edges and summed over all polar phonons (thermally averaged masses and one effective phonon, as used for mobility, give other values). The longer polar waves are taken only to lowest order, which no bar covers.

The longer polar waves' part is for a free electron and a free hole, and would be smaller for a bound pair. Its bar is from halving and doubling the masses.

DFT's modes at Γ that aren't safely real are left out of the longer polar waves' part, which no bar covers.

Thermal expansion is left out.

Harmonic motion would pass 25 pm at 75 K, so no harmonic displacements were made above 0 K.

### Wall time and hardware

Phonons by finite displacements in PET-MAD, supercells of 96 and 32 atoms: 58 s of wall time on 16 virtual x86-64 CPUs (AMD EPYC), loading included
Molecular dynamics in PET-MAD, 96 atoms, 3800 steps: 1120 s of wall time on 16 virtual x86-64 CPUs (AMD EPYC), loading included

## NMR shieldings of KSe5Br3N4O3, polymorph S44

A magnetic field drives currents in the electrons, whose own field at a nucleus is −σB. The shielding tensor σ has principal values σ₁₁ ≤ σ₂₂ ≤ σ₃₃. Their mean is the isotropic shielding, which places a line under fast spinning. The span σ₃₃ − σ₁₁ and the skew, 3(mean − σ₂₂)/span, give the shape of a powder's line at rest. A spectrum shows shifts and not shieldings, δ = σ(reference) − σ, so each reference here is calculated too.

VASP finds the currents by linear response with gauge-including projectors (GIPAW), at a cutoff of 600 eV and with scalar relativity. It has that response neither for hybrids nor with the kinetic-energy density, so the functional is r²SCAN-L, the form of r²SCAN that takes the density's Laplacian in its place, on the structures as r²SCAN+rVV10 relaxed them. Its gaps are too narrow, which tends to stretch the differences between sites. The k-meshes are moved off Γ, which makes them converge faster, and each crystal is run on two. Their difference is the error bar, which leaves out the functional's error, vibrations and spin–orbit coupling. That last omission matters at and beside Se, Br.

VASP lists each atom's tensor without and with the field of the sample's own magnetisation. The first is used here, and that field is added for a sphere from the valence electrons' susceptibility, since spherical cores add nothing to another nucleus's isotropic shielding. VASP has two approximations to that susceptibility, and this is the one called vGv, whereas its own second column takes pGv. The tensors are then averaged over the crystal's symmetry, of which VASP may use only a part.

Polymorph S44 has the space group P1 and 32 atoms in its cell.

For reference, SeO2, K2SeBr6, N2 and Se are relaxed in the same way and put through the same calculation. They made up the lowest mixture of competing phases at 0 K in the learned potential of the structure search. DFT may favour another mixture, so a sample that split could hold other phases, with other spectra.

### KSe5Br3N4O3, polymorph S44

Within 0.02 Å its space group is P1, and its cell of 32 atoms has these vectors in Å, which fix x, y and z: a₁ = (6.6421, 0.0000, 0.0000); a₂ = (3.1614, 9.6978, 0.0000); a₃ = (1.7180, 3.1497, 12.7381). Each atom's number in VASP's tables for this cell (a supercell has its own), its site and its fractional coordinates are:

```
  1 N1    0.91057 0.07981 0.26238
  2 N2    0.10125 0.34031 0.41096
  3 N3    0.09776 0.40323 0.32943
  4 N4    0.02336 0.14012 0.25934
  5 N5    0.54897 0.56369 0.29491
  6 N6    0.51970 0.88561 0.39686
  7 N7    0.50748 0.91429 0.31140
  8 N8    0.64359 0.51394 0.23341
  9 O1    0.26008 0.41592 0.64920
 10 O2    0.38848 0.98937 0.76873
 11 O3    0.22900 0.68092 0.54400
 12 O4    0.79428 0.85784 0.62244
 13 O5    0.08130 0.99952 0.56366
 14 O6    0.70155 0.65406 0.81224
 15 K1    0.11055 0.19829 0.64606
 16 K2    0.43013 0.80487 0.63539
 17 Se1   0.08080 0.35977 0.86863
 18 Se2   0.34700 0.51407 0.54292
 19 Se3   0.89666 0.41582 0.01989
 20 Se4   0.54606 0.45750 0.98864
 21 Se5   0.62778 0.93618 0.81162
 22 Se6   0.57700 0.83241 0.99888
 23 Se7   0.90490 0.94815 0.52004
 24 Se8   0.28680 0.00838 0.04469
 25 Se9   0.99704 0.93368 0.03633
 26 Se10  0.94177 0.59942 0.75841
 27 Br1   0.60195 0.17966 0.48812
 28 Br2   0.45263 0.26680 0.11154
 29 Br3   0.72911 0.50092 0.58776
 30 Br4   0.68398 0.15720 0.82492
 31 Br5   0.02683 0.74240 0.18606
 32 Br6   0.12651 0.71565 0.84178
```

| Site | Atoms in the cell | Neighbours (within 1.2 times either atom's nearest, as they are or scaled by covalent radii, with no atom but hydrogen between; a cation among anions lists only those) |
| --- | --- | --- |
| N1 | 1 | 1 N at 1.10 Å |
| N2 | 1 | 1 N at 1.10 Å; 1 K at 3.06 Å |
| N3 | 1 | 1 N at 1.10 Å |
| N4 | 1 | 1 N at 1.10 Å |
| N5 | 1 | 1 N at 1.10 Å |
| N6 | 1 | 1 N at 1.10 Å; 1 K at 3.07 Å |
| N7 | 1 | 1 N at 1.10 Å |
| N8 | 1 | 1 N at 1.10 Å |
| O1 | 1 | 1 Se at 1.65 Å; 1 K at 2.71 Å |
| O2 | 1 | 1 Se at 1.64 Å; 2 K at 2.66–2.84 Å |
| O3 | 1 | 1 Se at 1.64 Å; 1 K at 2.67 Å |
| O4 | 1 | 1 Se at 1.65 Å; 1 K at 2.61 Å |
| O5 | 1 | 1 Se at 1.64 Å; 2 K at 2.61–2.63 Å |
| O6 | 1 | 1 Se at 1.65 Å; 1 K at 2.92 Å |
| K1 | 1 | 3 O at 2.61–2.71 Å; 1 N at 3.06 Å; 3 Br at 3.31–3.62 Å |
| K2 | 1 | 5 O at 2.61–2.92 Å; 1 N at 3.07 Å; 2 Br at 3.28–3.29 Å |
| Se1 | 1 | 2 Se at 2.32–2.45 Å; 1 K at 3.70 Å |
| Se2 | 1 | 2 O at 1.64 Å; 1 Br at 2.64 Å |
| Se3 | 1 | 2 Se at 2.31–2.32 Å |
| Se4 | 1 | 1 Br at 2.37 Å |
| Se5 | 1 | 1 O at 1.64 Å; 1 Br at 2.45 Å |
| Se6 | 1 | 2 Se at 2.33–2.45 Å |
| Se7 | 1 | 2 O at 1.64–1.65 Å; 1 Br at 2.56 Å |
| Se8 | 1 | 2 Se at 2.30–2.33 Å |
| Se9 | 1 | 1 Br at 2.36 Å |
| Se10 | 1 | 1 O at 1.65 Å; 1 Br at 2.47 Å |
| Br1 | 1 | 1 Se at 2.56 Å; 1 K at 3.62 Å |
| Br2 | 1 | 1 Se at 2.37 Å |
| Br3 | 1 | 1 Se at 2.64 Å; 2 K at 3.29–3.31 Å |
| Br4 | 1 | 1 Se at 2.45 Å; 1 K at 3.50 Å |
| Br5 | 1 | 1 Se at 2.36 Å |
| Br6 | 1 | 1 Se at 2.47 Å; 1 K at 3.28 Å |

The main mesh makes the crystal repeat after at least 13.2 Å, with 6 k-points. On it r²SCAN-L's least direct gap is 1.41 eV. VASP's susceptibility, in 10⁻⁶ cm³ per mole of cells, and its tensors, in ppm, are:

```
Approximate magnetic susceptibility, vGv (10^-6 cm^3/mole)
     1       -339.706958        -16.635685         -7.666541
     2        -16.229570       -320.983005          7.410972
     3         -8.030833          7.659541       -307.909642

CSA tensor (J. Mason, Solid State Nucl. Magn. Reson. 2, 285 (1993))
  for chemical shielding  (including the isotropic core contribution)
  BDIR labels direction of applied magnetic field (i.e. B0)
  For BDIR==1, B0 along x-axis, etc.
  Induced field listed along cartesian directions for each BDIR
 ------------------------------------------------------------------------------------------
                 EXCLUDING G=0 CONTRIBUTION              INCLUDING G=0 CONTRIBUTION
 ------------------------------------------------------------------------------------------
  ion  BDIR            X           Y           Z                X           Y           Z
          (   iso_shield        span        skew ) (   iso_shield        span        skew )
 ------------------------------------------------------------------------------------------
    1     1     145.0984    276.4532    -18.2512         152.8042    276.6781    -18.1335
          2     276.1857   -136.1048    -11.7875         276.4452   -128.6678    -11.7829
          3     -16.1423    -12.1254   -299.6864         -15.9616    -12.1655   -292.4618
          (     -96.8976    621.0471      0.9817 ) (     -89.4418    621.6361      0.9817 )
    2     1    -287.3771      4.8286    -18.7488        -279.6713      5.0534    -18.6310
          2       3.2248   -226.0783   -191.0242           3.4843   -218.6413   -191.0196
          3     -19.8362   -185.9315    259.3347         -19.6555   -185.9716    266.5593
          (     -84.7069    616.6663      0.9819 ) (     -77.2511    616.2093      0.9829 )
    3     1    -295.9391      8.1204    -15.2752        -288.2333      8.3453    -15.1574
          2       8.7783   -233.1837   -179.6053           9.0378   -225.7466   -179.6007
          3     -17.8142   -185.8511    249.7926         -17.6335   -185.8912    257.0172
          (     -93.1101    610.1152      0.9809 ) (     -85.6543    610.0276      0.9795 )
    4     1     146.7111    274.9575    -20.0936         154.4169    275.1824    -19.9759
          2     269.0277   -128.7617    -13.1374         269.2872   -121.3247    -13.1328
          3     -19.5296    -13.8011   -291.3926         -19.3489    -13.8412   -284.1680
          (     -91.1477    611.0161      0.9863 ) (     -83.6919    611.6153      0.9861 )
    5     1    -223.1561   -128.0502   -146.0355        -215.4503   -127.8253   -145.9178
          2    -127.2351    -56.2517    271.1763        -126.9756    -48.8147    271.1809
          3    -144.5367    267.1186     22.1195        -144.3560    267.0785     29.3441
          (     -85.7628    615.5672      0.9877 ) (     -78.3069    614.9039      0.9892 )
    6     1    -276.8517      0.0704     76.8169        -269.1459      0.2953     76.9347
          2       0.2534   -283.7641     -5.0436           0.5129   -276.3270     -5.0390
          3      76.2541     -4.6830    317.2707          76.4348     -4.7231    324.4953
          (     -81.1150    613.7641      0.9897 ) (     -73.6592    613.5285      0.9894 )
    7     1    -284.5838     -1.8172     74.9612        -276.8781     -1.5923     75.0789
          2      -1.5262   -298.0457     -3.7258          -1.2667   -290.6087     -3.7212
          3      77.6002     -5.7481    314.0046          77.7809     -5.7882    321.2292
          (     -89.5417    621.9675      0.9856 ) (     -82.0858    621.6850      0.9856 )
    8     1    -225.7886   -125.6443   -146.4055        -218.0828   -125.4194   -146.2878
          2    -125.8273    -63.2131    272.5606        -125.5678    -55.7760    272.5653
          3    -147.3557    273.6707     19.0640        -147.1750    273.6306     26.2886
          (     -89.9792    620.6507      0.9859 ) (     -82.5234    620.4795      0.9842 )
    9     1     -24.5484    -17.2009    108.1197         -16.8426    -16.9760    108.2374
          2      16.0443   -417.5907    -24.4581          16.3038   -410.1536    -24.4535
          3     123.5901     66.0095   -256.7711         123.7708     65.9694   -249.5465
          (    -232.9700    444.4475      0.4622 ) (    -225.5142    444.7373      0.4639 )
   10     1    -336.7507    147.7608    -97.9198        -329.0449    147.9857    -97.8020
          2     242.3220     98.7368     69.0585         242.5815    106.1739     69.0631
          3     -54.4303     34.4263    -58.0351         -54.2496     34.3862    -50.8105
          (     -98.6830    608.1579     -0.2964 ) (     -91.2272    608.2300     -0.2951 )
   11     1     -29.6169     -4.9111    137.5590         -21.9111     -4.6862    137.6767
          2      -7.5389   -357.9000     86.7358          -7.2794   -350.4630     86.7404
          3     141.9122    -30.7906   -286.5700         142.0929    -30.8307   -279.3454
          (    -224.6956    413.3140      0.7236 ) (    -217.2398    413.6144      0.7251 )
   12     1    -199.5636   -135.0201    -21.5361        -191.8578   -134.7952    -21.4184
          2    -107.9535    -56.3579    -47.0791        -107.6940    -48.9209    -47.0745
          3      35.7396      6.2792   -220.7326          35.9203      6.2391   -213.5080
          (    -158.8847    284.2821      0.6694 ) (    -151.4289    283.7281      0.6734 )
   13     1    -176.4874   -111.3112     64.4714        -168.7817   -111.0863     64.5892
          2    -145.3961    -18.5871     -4.4900        -145.1366    -11.1501     -4.4854
          3       6.9026    -28.4954   -208.6816           7.0832    -28.5355   -201.4570
          (    -134.5854    316.4446      0.6323 ) (    -127.1296    316.1330      0.6332 )
   14     1    -239.1586    151.3283    135.1644        -231.4528    151.5532    135.2821
          2     180.2155    -69.2796    -23.1360         180.4750    -61.8425    -23.1313
          3     233.8374    -46.6277   -147.9356         234.0181    -46.6678   -140.7110
          (    -152.1246    511.3854     -0.4588 ) (    -144.6688    511.8828     -0.4576 )
   15     1    1218.8089      2.8197      0.4974        1226.5146      3.0446      0.6151
          2       2.2753   1232.6665      2.3663           2.5348   1240.1035      2.3709
          3       1.0773      0.4783   1209.2452           1.2580      0.4382   1216.4698
          (    1220.2402     24.1021      0.2309 ) (    1227.6960     24.4277      0.2074 )
   16     1    1211.5552      1.1935      1.0154        1219.2610      1.4184      1.1332
          2       5.0113   1188.2181     -1.2973           5.2708   1195.6551     -1.2927
          3     -10.8789     -0.4730   1193.0794         -10.6982     -0.5131   1200.3040
          (    1197.6176     25.4061      0.6813 ) (    1205.0734     25.6977      0.6894 )
   17     1     162.1695    108.3740     30.1782         169.8753    108.5989     30.2960
          2     315.3624    265.1531   -565.4696         315.6219    272.5901   -565.4649
          3     158.9892   -518.2797    133.8962         159.1698   -518.3198    141.1208
          (     187.0729   1185.3535     -0.0910 ) (     194.5287   1185.5848     -0.0918 )
   18     1     166.7058    -88.3997    116.4143         174.4116    -88.1748    116.5320
          2    -102.0737   -325.6959    259.0777        -101.8142   -318.2588    259.0823
          3      85.3648    244.1978    -15.2672          85.5455    244.1577     -8.0426
          (     -58.0858    705.2304     -0.6985 ) (     -50.6299    705.5157     -0.6970 )
   19     1    1068.6574   -153.8460     94.0152        1076.3632   -153.6211     94.1330
          2     215.8671    415.0429    218.6291         216.1266    422.4800    218.6338
          3      99.3776    313.7183    692.5672          99.5582    313.6782    699.7919
          (     725.4225    854.8117     -0.3164 ) (     732.8783    855.2200     -0.3152 )
   20     1    -487.2499    382.5822   -155.9006        -479.5441    382.8070   -155.7829
          2    -278.1680    247.8244   -421.6514        -277.9085    255.2614   -421.6468
          3    -262.5999   -443.2260      8.4821        -262.4192   -443.2661     15.7067
          (     -76.9812   1184.7355      0.4451 ) (     -69.5253   1184.3531      0.4460 )
   21     1     -39.7102    139.7342   -142.5926         -32.0044    139.9591   -142.4748
          2     -45.3249     -9.4754     78.7375         -45.0654     -2.0384     78.7422
          3      69.8414    -35.5401   -346.3639          70.0220    -35.5802   -339.1393
          (    -131.8498    377.7910     -0.5086 ) (    -124.3940    378.2837     -0.5070 )
   22     1     126.1035    346.8346   -194.5709         133.8093    347.0595   -194.4532
          2     410.6305     18.7353      6.9205         410.8900     26.1723      6.9251
          3     -68.1170    -80.8480    632.6853         -67.9363    -80.8881    639.9099
          (     259.1747   1012.3142     -0.3958 ) (     266.6305   1012.2472     -0.3967 )
   23     1    -181.4666   -201.8436    144.8289        -173.7608   -201.6187    144.9466
          2    -185.2829    120.9427     95.8338        -185.0234    128.3798     95.8384
          3     150.1483     80.6535    124.0142         150.3290     80.6134    131.2388
          (      21.1634    560.2495     -0.8597 ) (      28.6193    559.8243     -0.8602 )
   24     1     778.6819     56.3143      8.9830         786.3877     56.5392      9.1007
          2     118.4449    763.7015    265.9210         118.7044    771.1385    265.9256
          3     -12.4650    168.7089    283.0650         -12.2843    168.6688    290.2897
          (     608.4828    703.9482     -0.5032 ) (     615.9386    704.4290     -0.5024 )
   25     1    -224.8100    -15.6481    235.8249        -217.1043    -15.4232    235.9426
          2      62.8724     79.9347   -457.6347          63.1319     87.3718   -457.6300
          3     224.3762   -303.9848    552.7059         224.5569   -304.0249    559.9305
          (     135.9435   1141.4504      0.4920 ) (     143.3993   1141.4232      0.4913 )
   26     1      17.7504    401.3130     49.6770          25.4561    401.5379     49.7948
          2     274.7277   -308.7154    192.6539         274.9872   -301.2783    192.6586
          3     -27.8075     -0.4901   -106.0257         -27.6269     -0.5302    -98.8011
          (    -132.3302    774.9578     -0.1125 ) (    -124.8744    775.5012     -0.1113 )
   27     1    1168.3594   -938.9788     78.5634        1176.0652   -938.7539     78.6811
          2    -929.0032   2166.0984   -255.0945        -928.7437   2173.5355   -255.0898
          3      38.2740   -185.1304    489.5833          38.4547   -185.1705    496.8079
          (    1274.6804   2302.9919      0.8367 ) (    1282.1362   2302.9354      0.8364 )
   28     1    2473.8449   -172.3664   -305.0386        2481.5506   -172.1415   -304.9209
          2     382.5554   1578.5405   -609.1674         382.8149   1585.9776   -609.1628
          3    -341.7089   -546.8617   1753.7693        -341.5282   -546.9018   1760.9939
          (    1935.3849   1633.8517     -0.1834 ) (    1942.8407   1634.0560     -0.1832 )
   29     1    2497.7589    174.0668    486.7365        2505.4647    174.2917    486.8542
          2     109.0972    747.3691    -18.6489         109.3567    754.8061    -18.6442
          3     468.9282     -9.9203    891.9727         469.1088     -9.9604    899.1973
          (    1379.0336   1941.6317      0.8920 ) (    1386.4894   1942.1714      0.8919 )
   30     1    1157.4466    803.5809    322.1697        1165.1524    803.8058    322.2874
          2     689.7401   2107.5988    -36.5656         689.9996   2115.0358    -36.5610
          3     249.4037     26.5503    455.2729         249.5844     26.5102    462.4975
          (    1240.1061   2222.9477      0.4714 ) (    1247.5619   2223.4950      0.4712 )
   31     1    1864.8777    297.9254     98.9162        1872.5835    298.1503     99.0339
          2     413.0293   1539.0582   -841.7348         413.2888   1546.4953   -841.7302
          3     -93.0321   -998.7674   1946.7461         -92.8515   -998.8075   1953.9707
          (    1783.5607   2013.1294     -0.1395 ) (    1791.0165   2013.2790     -0.1400 )
   32     1    1687.8763    693.9587    704.0278        1695.5821    694.1836    704.1455
          2     587.3372   1227.2061    611.9327         587.5967   1234.6432    611.9374
          3     570.1149    697.2985    669.1505         570.2955    697.2584    676.3751
          (    1194.7443   2363.6346      0.4824 ) (    1202.2001   2364.1554      0.4826 )
```

The susceptibility's mean is -322.9. For a cell of 820.5 Å³ that is -0.653×10⁻⁶ by volume, so the sample's own field adds −(8π/3) × (-0.653) = 5.47 ppm. Atom 1's tensor without that term has the diagonal 145.10, -136.10, -299.69, whose mean is -96.90. With the term, and averaged over like atoms, N1 has -91.42 ppm. Like atoms differ by at most 0.00 ppm before they are averaged.

| Site | σ₁₁ | σ₂₂ | σ₃₃ | Isotropic |
| --- | --- | --- | --- | --- |
| N1 | -300.6 | -294.8 | 321.2 | -91.4 |
| N2 | -286.4 | -281.1 | 329.9 | -79.2 |
| N3 | -293.1 | -286.8 | 317.0 | -87.6 |
| N4 | -291.0 | -286.7 | 320.7 | -85.7 |
| N5 | -286.3 | -283.0 | 328.4 | -80.3 |
| N6 | -281.2 | -278.0 | 332.3 | -75.6 |
| N7 | -292.8 | -288.3 | 328.9 | -84.1 |
| N8 | -292.9 | -288.0 | 327.4 | -84.5 |
| O1 | -415.5 | -296.3 | 29.3 | -227.5 |
| O2 | -427.2 | -33.4 | 181.0 | -93.2 |
| O3 | -375.9 | -319.3 | 37.6 | -219.2 |
| O4 | -263.4 | -217.1 | 20.3 | -153.4 |
| O5 | -253.7 | -195.9 | 62.3 | -129.1 |
| O6 | -441.7 | -68.5 | 70.2 | -146.7 |
| K1 | 1214.3 | 1224.0 | 1238.8 | 1225.7 |
| K2 | 1193.2 | 1197.2 | 1218.9 | 1203.1 |
| Se1 | -418.5 | 228.8 | 767.3 | 192.5 |
| Se2 | -487.2 | 111.2 | 218.2 | -52.6 |
| Se3 | 258.4 | 820.7 | 1113.6 | 730.9 |
| Se4 | -575.6 | -247.7 | 608.8 | -71.5 |
| Se5 | -347.5 | -62.5 | 30.8 | -126.4 |
| Se6 | -308.4 | 398.5 | 703.9 | 264.6 |
| Se7 | -333.4 | 187.2 | 226.2 | 26.6 |
| Se8 | 202.8 | 731.9 | 907.2 | 614.0 |
| Se9 | -335.9 | -45.5 | 805.6 | 141.4 |
| Se10 | -529.0 | -98.1 | 246.5 | -126.9 |
| Br1 | 449.6 | 638.2 | 2752.6 | 1280.2 |
| Br2 | 1073.8 | 2040.7 | 2708.1 | 1940.9 |
| Br3 | 702.0 | 807.2 | 2644.3 | 1384.5 |
| Br4 | 308.4 | 896.4 | 2532.0 | 1245.6 |
| Br5 | 735.3 | 1883.0 | 2748.8 | 1789.0 |
| Br6 | 208.4 | 819.9 | 2572.4 | 1200.2 |

The coarser mesh makes the crystal repeat after at least 10.2 Å, with 2 k-points. On it r²SCAN-L's least direct gap is 1.50 eV. VASP's susceptibility, in 10⁻⁶ cm³ per mole of cells, and its tensors, in ppm, are:

```
Approximate magnetic susceptibility, vGv (10^-6 cm^3/mole)
     1       -339.649944        -14.329204        -11.238747
     2        -15.088037       -324.587705          7.714506
     3        -11.711794          7.999506       -347.740435

CSA tensor (J. Mason, Solid State Nucl. Magn. Reson. 2, 285 (1993))
  for chemical shielding  (including the isotropic core contribution)
  BDIR labels direction of applied magnetic field (i.e. B0)
  For BDIR==1, B0 along x-axis, etc.
  Induced field listed along cartesian directions for each BDIR
 ------------------------------------------------------------------------------------------
                 EXCLUDING G=0 CONTRIBUTION              INCLUDING G=0 CONTRIBUTION
 ------------------------------------------------------------------------------------------
  ion  BDIR            X           Y           Z                X           Y           Z
          (   iso_shield        span        skew ) (   iso_shield        span        skew )
 ------------------------------------------------------------------------------------------
    1     1     144.9759    277.4742    -17.3570         152.6577    277.6403    -17.2384
          2     276.7193   -135.9107    -12.4022         276.9509   -128.3911    -12.3837
          3     -15.3686    -13.3672   -299.2841         -15.2248    -13.4416   -291.1980
          (     -96.7396    622.8414      0.9749 ) (     -88.9771    623.2472      0.9728 )
    2     1    -290.7683      4.6202    -18.2949        -283.0865      4.7863    -18.1762
          2       4.3511   -225.7112   -191.4517           4.5827   -218.1916   -191.4332
          3     -19.2760   -185.8908    259.3556         -19.1321   -185.9652    267.4417
          (     -85.7080    617.5210      0.9876 ) (     -77.9455    617.6933      0.9892 )
    3     1    -294.4869      6.8175    -15.2635        -286.8051      6.9836    -15.1449
          2       8.0883   -232.2896   -178.0088           8.3199   -224.7699   -177.9903
          3     -18.4659   -186.2625    248.8964         -18.3221   -186.3369    256.9825
          (     -92.6267    606.7413      0.9877 ) (     -84.8642    607.3515      0.9864 )
    4     1     148.0389    275.2250    -19.1945         155.7207    275.3911    -19.0759
          2     269.5684   -129.6310    -13.4066         269.8000   -122.1114    -13.3880
          3     -18.9018    -14.5476   -291.4552         -18.7580    -14.6220   -283.3692
          (     -91.0158    613.1673      0.9813 ) (     -83.2533    613.5596      0.9792 )
    5     1    -220.3322   -126.5586   -143.4551        -212.6504   -126.3925   -143.3365
          2    -127.7383    -56.3640    270.6323        -127.5067    -48.8444    270.6508
          3    -143.8284    267.3775     21.6951        -143.6846    267.3031     29.7811
          (     -85.0004    613.0357      0.9864 ) (     -77.2379    612.9158      0.9861 )
    6     1    -276.7346      0.3681     76.7620        -269.0528      0.5342     76.8806
          2      -0.1847   -283.4368     -5.0200           0.0469   -275.9172     -5.0015
          3      75.8237     -4.5117    317.1842          75.9675     -4.5862    325.2702
          (     -80.9957    613.3977      0.9895 ) (     -73.2332    613.9609      0.9893 )
    7     1    -286.5991     -1.3486     74.5508        -278.9172     -1.1825     74.6694
          2      -1.0278   -297.3737     -3.1907          -0.7962   -289.8541     -3.1722
          3      78.4582     -5.2161    314.1102          78.6020     -5.2905    322.1962
          (     -89.9542    621.4210      0.9942 ) (     -82.1917    621.8657      0.9948 )
    8     1    -227.1249   -125.9645   -147.0313        -219.4430   -125.7984   -146.9127
          2    -125.9338    -63.4518    272.4079        -125.7021    -55.9322    272.4265
          3    -147.0287    272.4318     18.7069        -146.8848    272.3574     26.7930
          (     -90.6233    619.3904      0.9917 ) (     -82.8608    619.2501      0.9916 )
    9     1     -19.6682    -21.4270     88.4895         -11.9863    -21.2609     88.6082
          2      18.2745   -439.0103    -23.5599          18.5061   -431.4907    -23.5414
          3     103.7030     55.5498   -198.2388         103.8468     55.4754   -190.1528
          (    -218.9724    462.5046      0.1296 ) (    -211.2100    462.8167      0.1286 )
   10     1    -293.4715    133.3949    -75.9889        -285.7897    133.5610    -75.8703
          2     227.3108     94.7238     48.4802         227.5424    102.2434     48.4988
          3     -57.2825     23.4246    -84.4506         -57.1386     23.3502    -76.3646
          (     -94.3994    549.1740     -0.1558 ) (     -86.6369    549.2318     -0.1570 )
   11     1     -22.5972    -14.4961    139.9380         -14.9154    -14.3300    140.0566
          2      -8.6919   -367.1767     89.3027          -8.4602   -359.6571     89.3213
          3     139.7444    -24.0558   -268.0915         139.8882    -24.1302   -260.0054
          (    -219.2885    428.9169      0.6376 ) (    -211.5260    429.0473      0.6377 )
   12     1    -165.8930   -113.3085    -27.2467        -158.2112   -113.1424    -27.1281
          2    -112.0513    -57.5044    -38.2988        -111.8197    -49.9847    -38.2803
          3      37.0820     10.1197   -232.6536          37.2258     10.0453   -224.5676
          (    -152.0170    253.0156      0.9415 ) (    -144.2545    252.4438      0.9418 )
   13     1    -174.7236   -114.8468     65.1253        -167.0417   -114.6807     65.2439
          2    -139.5475    -13.0516     -7.3310        -139.3159     -5.5319     -7.3125
          3      -4.8367    -33.3075   -217.0760          -4.6929    -33.3819   -208.9899
          (    -134.9504    313.6774      0.7404 ) (    -127.1879    313.3177      0.7381 )
   14     1    -172.0910    134.0179    129.8221        -164.4092    134.1840    129.9408
          2     162.2750    -59.4535    -19.3708         162.5066    -51.9338    -19.3523
          3     252.8005    -53.3653   -137.3938         252.9443    -53.4397   -129.3078
          (    -122.9794    488.9845     -0.4144 ) (    -115.2169    489.3669     -0.4141 )
   15     1    1225.7279     -0.8769     -0.3804        1233.4097     -0.7108     -0.2618
          2      -3.2452   1230.8766      2.9731          -3.0136   1238.3962      2.9916
          3       0.8689     -0.3419   1211.1985           1.0127     -0.4163   1219.2845
          (    1222.6010     20.5651     -0.3552 ) (    1230.3635     19.8963     -0.3724 )
   16     1    1217.2695      7.1936      3.3229        1224.9513      7.3597      3.4415
          2       3.7344   1191.9474     -0.4262           3.9660   1199.4670     -0.4077
          3      -8.7798      1.7670   1195.8702          -8.6359      1.6925   1203.9562
          (    1201.6957     28.1482      0.6205 ) (    1209.4582     28.3845      0.5837 )
   17     1       7.1239     22.2147    155.9272          14.8057     22.3808    156.0459
          2     307.4480    124.6557   -514.9948         307.6796    132.1753   -514.9762
          3     671.2069   -587.3091   -373.4094         671.3507   -587.3836   -365.3234
          (     -80.5433   1435.3357     -0.5645 ) (     -72.7808   1435.3529     -0.5647 )
   18     1     178.4910   -100.4790    118.4008         186.1729   -100.3130    118.5195
          2     -86.7659   -408.3943    265.9245         -86.5342   -400.8747    265.9431
          3     102.7049    247.6559      1.6130         102.8487    247.5815      9.6991
          (     -76.0967    789.4879     -0.6470 ) (     -68.3343    789.7031     -0.6465 )
   19     1    1147.6670   -141.3766     85.9000        1155.3488   -141.2105     86.0186
          2     206.4391    398.0584    237.7891         206.6707    405.5781    237.8076
          3     154.4797    198.7596    473.9182         154.6235    198.6852    482.0043
          (     673.2146    963.7560      0.1250 ) (     680.9771    963.7418      0.1251 )
   20     1    -459.5484    235.5521    -73.0157        -451.8666    235.7182    -72.8971
          2    -456.2638    109.1644   -297.2102        -456.0322    116.6840   -297.1916
          3    -234.4438   -493.2597    121.1809        -234.2999   -493.3341    129.2669
          (     -76.4011   1089.0280      0.2394 ) (     -68.6386   1088.9479      0.2401 )
   21     1      16.3176    128.9589   -124.6625          23.9995    129.1250   -124.5439
          2    -139.9765     16.8643     22.3394        -139.7448     24.3840     22.3579
          3      30.7047   -110.7052   -403.0124          30.8486   -110.7796   -394.9264
          (    -123.2768    434.9335     -0.9944 ) (    -115.5143    434.2409     -0.9960 )
   22     1     102.7627    351.2537    -64.9419         110.4445    351.4198    -64.8232
          2     395.8906     26.4678     34.5326         396.1222     33.9874     34.5511
          3       5.5299    -70.7435    366.2783           5.6738    -70.8179    374.3643
          (     165.1696    764.4908     -0.7368 ) (     172.9321    764.8846     -0.7378 )
   23     1    -185.9635   -218.1035    128.4440        -178.2817   -217.9374    128.5626
          2    -168.2164    135.8393    101.7289        -167.9848    143.3589    101.7474
          3     108.5137     68.2213    117.3449         108.6575     68.1469    125.4309
          (      22.4069    558.6951     -0.7119 ) (      30.1694    558.3629     -0.7140 )
   24     1     781.2910    190.9049     88.9072         788.9728    191.0710     89.0258
          2     153.5227    686.8637    277.2773         153.7543    694.3834    277.2959
          3       7.3693    176.9010    179.0560           7.5131    176.8266    187.1421
          (     549.0703    863.8068     -0.1755 ) (     556.8327    863.6313     -0.1743 )
   25     1    -248.0278    -53.1097    248.6004        -240.3459    -52.9436    248.7190
          2      95.6610    111.1031   -470.4923          95.8926    118.6227   -470.4737
          3     199.1560   -259.6109    601.3087         199.2999   -259.6853    609.3948
          (     154.7947   1168.3136      0.4629 ) (     162.5572   1168.7912      0.4627 )
   26     1     -77.7984    481.2065     84.4287         -70.1165    481.3726     84.5473
          2     267.2741   -353.8584    243.6675         267.5057   -346.3388    243.6861
          3     -44.4130     59.7247   -170.5567         -44.2692     59.6503   -162.4706
          (    -200.7378    854.5686     -0.1019 ) (    -192.9753    854.9784     -0.1024 )
   27     1    1244.5633   -946.5555     38.6515        1252.2451   -946.3894     38.7701
          2    -934.3445   2197.4417   -209.1628        -934.1129   2204.9613   -209.1442
          3      27.3425   -125.8146    557.7380          27.4863   -125.8890    565.8240
          (    1333.2477   2264.8525      0.8506 ) (    1341.0101   2264.1543      0.8508 )
   28     1    2409.8253   -148.2263   -495.5818        2417.5072   -148.0602   -495.4632
          2     584.3522   1514.2807   -636.4304         584.5838   1521.8003   -636.4119
          3    -308.1421   -379.6162   1337.9683        -307.9982   -379.6906   1346.0544
          (    1754.0248   1783.4687      0.0925 ) (    1761.7873   1783.3221      0.0928 )
   29     1    2175.9087    329.4089    510.6977        2183.5905    329.5750    510.8163
          2     175.6560    731.4557    -21.3698         175.8876    738.9753    -21.3512
          3     550.0354    -41.6271    919.4989         550.1792    -41.7015    927.5850
          (    1275.6211   1803.5229      0.7429 ) (    1283.3836   1803.8061      0.7426 )
   30     1    1328.4333    753.6895    365.2554        1336.1151    753.8556    365.3740
          2     589.0851   2106.2602     74.4122         589.3167   2113.7799     74.4307
          3     221.3747    -28.2175    691.6272         221.5185    -28.2919    699.7132
          (    1375.4402   1975.5181      0.4423 ) (    1383.2027   1975.4464      0.4423 )
   31     1    1928.9585    356.3052    157.2034        1936.6403    356.4713    157.3220
          2     460.6455   1518.8925   -794.8059         460.8771   1526.4121   -794.7873
          3     -65.2454   -996.2420   1957.9247         -65.1016   -996.3164   1966.0108
          (    1801.9252   2010.5393     -0.2476 ) (    1809.6877   2010.8482     -0.2477 )
   32     1    1723.0981    690.9437    858.9095        1730.7799    691.1098    859.0281
          2     463.8612   1185.1005    531.4813         464.0928   1192.6201    531.4999
          3     260.7104    649.3847    456.5604         260.8542    649.3103    464.6464
          (    1121.5863   2322.1112      0.3382 ) (    1129.3488   2322.0369      0.3387 )
```

The susceptibility's mean is -337.3. For a cell of 820.5 Å³ that is -0.683×10⁻⁶ by volume, so the sample's own field adds −(8π/3) × (-0.683) = 5.72 ppm. Atom 1's tensor without that term has the diagonal 144.98, -135.91, -299.28, whose mean is -96.74. With the term, and averaged over like atoms, N1 has -91.02 ppm. Like atoms differ by at most 0.00 ppm before they are averaged.

| Site | σ₁₁ | σ₂₂ | σ₃₃ | Isotropic |
| --- | --- | --- | --- | --- |
| N1 | -301.7 | -293.2 | 321.8 | -91.0 |
| N2 | -286.9 | -283.7 | 330.6 | -80.0 |
| N3 | -290.7 | -286.5 | 316.5 | -86.9 |
| N4 | -292.0 | -285.6 | 321.8 | -85.3 |
| N5 | -284.9 | -280.7 | 327.7 | -79.3 |
| N6 | -281.0 | -277.7 | 332.8 | -75.3 |
| N7 | -292.0 | -290.4 | 329.7 | -84.2 |
| N8 | -292.1 | -289.5 | 326.9 | -84.9 |
| O1 | -434.7 | -233.3 | 28.2 | -213.3 |
| O2 | -377.6 | -60.1 | 171.6 | -88.7 |
| O3 | -382.4 | -305.0 | 46.7 | -213.6 |
| O4 | -232.8 | -225.6 | 19.6 | -146.3 |
| O5 | -247.3 | -206.4 | 66.0 | -129.2 |
| O6 | -395.8 | -49.6 | 93.7 | -117.3 |
| K1 | 1217.0 | 1230.9 | 1237.0 | 1228.3 |
| K2 | 1196.0 | 1201.7 | 1224.5 | 1207.4 |
| Se1 | -927.8 | 195.5 | 507.8 | -74.8 |
| Se2 | -550.2 | 99.6 | 239.5 | -70.4 |
| Se3 | 217.2 | 638.5 | 1181.0 | 678.9 |
| Se4 | -571.5 | -158.0 | 517.4 | -70.7 |
| Se5 | -406.9 | 26.7 | 27.5 | -117.6 |
| Se6 | -305.6 | 358.9 | 459.4 | 170.9 |
| Se7 | -317.4 | 161.0 | 240.8 | 28.1 |
| Se8 | 97.8 | 604.9 | 961.6 | 554.8 |
| Se9 | -333.8 | -19.7 | 835.0 | 160.5 |
| Se10 | -637.0 | -166.0 | 218.0 | -195.0 |
| Br1 | 527.8 | 696.9 | 2792.1 | 1339.0 |
| Br2 | 895.5 | 1704.7 | 2679.1 | 1759.7 |
| Br3 | 602.5 | 834.8 | 2406.6 | 1281.3 |
| Br4 | 538.9 | 1090.0 | 2514.6 | 1381.2 |
| Br5 | 719.0 | 1973.8 | 2730.1 | 1807.6 |
| Br6 | 97.3 | 865.1 | 2419.5 | 1127.3 |

| Site | Atoms | Isotropic shielding (ppm) | Span (ppm) | Skew |
| --- | --- | --- | --- | --- |
| N1 | 1 | -91.4 ± 0.4 | 621.8 ± 1.7 | +0.98 |
| N2 | 1 | -79.2 ± 0.8 | 616.3 ± 1.2 | +0.98 |
| N3 | 1 | -87.6 ± 0.7 | 610.1 ± 2.8 | +0.98 |
| N4 | 1 | -85.7 ± 0.4 | 611.8 ± 2.0 | +0.99 |
| N5 | 1 | -80.3 ± 1.0 | 614.7 ± 2.1 | +0.99 |
| N6 | 1 | -75.6 ± 0.4 | 613.5 ± 0.3 | +0.99 |
| N7 | 1 | -84.1 ± 0.2 | 621.7 ± <0.1 | +0.99 |
| N8 | 1 | -84.5 ± 0.4 | 620.3 ± 1.3 | +0.98 |
| O1 | 1 | -227.5 ± 14.2 | 444.7 ± 18.2 | +0.46 |
| O2 | 1 | -93.2 ± 4.5 | 608.2 ± 59.0 | -0.30 |
| O3 | 1 | -219.2 ± 5.7 | 413.5 ± 15.6 | +0.73 |
| O4 | 1 | -153.4 ± 7.1 | 283.7 ± 31.3 | +0.67 |
| O5 | 1 | -129.1 ± 0.1 | 316.0 ± 2.8 | +0.63 |
| O6 | 1 | -146.7 ± 29.4 | 511.9 ± 22.4 | -0.46 |
| K1 | 1 | 1225.7 ± 2.6 | 24.4 ± 4.4 | +0.20 |
| K2 | 1 | 1203.1 ± 4.3 | 25.8 ± 2.7 | +0.69 |
| Se1 | 1 | 192.5 ± 267.4 | 1185.8 ± 249.8 | -0.09 |
| Se2 | 1 | -52.6 ± 17.8 | 705.4 ± 84.3 | -0.70 |
| Se3 | 1 | 730.9 ± 52.0 | 855.2 ± 108.7 | -0.31 |
| Se4 | 1 | -71.5 ± 0.8 | 1184.4 ± 95.6 | +0.45 |
| Se5 | 1 | -126.4 ± 8.8 | 378.3 ± 56.1 | -0.51 |
| Se6 | 1 | 264.6 ± 93.8 | 1012.3 ± 247.3 | -0.40 |
| Se7 | 1 | 26.6 ± 1.5 | 559.6 ± 1.5 | -0.86 |
| Se8 | 1 | 614.0 ± 59.2 | 704.4 ± 159.4 | -0.50 |
| Se9 | 1 | 141.4 ± 19.1 | 1141.5 ± 27.3 | +0.49 |
| Se10 | 1 | -126.9 ± 68.2 | 775.5 ± 79.5 | -0.11 |
| Br1 | 1 | 1280.2 ± 58.8 | 2303.0 ± 38.7 | +0.84 |
| Br2 | 1 | 1940.9 ± 181.1 | 1634.3 ± 149.3 | -0.18 |
| Br3 | 1 | 1384.5 ± 103.2 | 1942.3 ± 138.2 | +0.89 |
| Br4 | 1 | 1245.6 ± 135.6 | 2223.6 ± 247.8 | +0.47 |
| Br5 | 1 | 1789.0 ± 18.6 | 2013.5 ± 2.5 | -0.14 |
| Br6 | 1 | 1200.2 ± 72.9 | 2364.1 ± 41.9 | +0.48 |

### SeO2, a competing phase

Within 0.02 Å its space group is P42/mbc, and its cell of 24 atoms has these vectors in Å, which fix x, y and z: a₁ = (0.0000, 0.0000, 5.0601); a₂ = (8.2897, 0.0000, 0.0000); a₃ = (0.0000, 8.2897, 0.0000). Each atom's number in VASP's tables for this cell (a supercell has its own), its site and its fractional coordinates are:

```
  1 O1    0.50000 0.32758 0.55856
  2 O1    0.50000 0.67242 0.44144
  3 O1    0.00000 0.55856 0.67242
  4 O1    0.00000 0.44144 0.32758
  5 O1    0.00000 0.05856 0.82758
  6 O1    0.50000 0.17242 0.05856
  7 O1    0.50000 0.82758 0.94144
  8 O1    0.00000 0.94144 0.17242
  9 O2    0.25000 0.13824 0.36176
 10 O2    0.75000 0.63824 0.13824
 11 O2    0.75000 0.36176 0.86176
 12 O2    0.25000 0.86176 0.63824
 13 O2    0.75000 0.86176 0.63824
 14 O2    0.25000 0.36176 0.86176
 15 O2    0.25000 0.63824 0.13824
 16 O2    0.75000 0.13824 0.36176
 17 Se1   0.50000 0.29348 0.36432
 18 Se1   0.50000 0.70652 0.63568
 19 Se1   0.00000 0.36432 0.70652
 20 Se1   0.00000 0.63568 0.29348
 21 Se1   0.00000 0.86432 0.79348
 22 Se1   0.50000 0.20652 0.86432
 23 Se1   0.50000 0.79348 0.13568
 24 Se1   0.00000 0.13568 0.20652
```

| Site | Atoms in the cell | Neighbours (within 1.2 times either atom's nearest, as they are or scaled by covalent radii, with no atom but hydrogen between; a cation among anions lists only those) |
| --- | --- | --- |
| O1 | 8 | 1 Se at 1.63 Å |
| O2 | 8 | 2 Se at 1.80 Å |
| Se1 | 8 | 3 O at 1.63–1.80 Å |

The main mesh makes the crystal repeat after at least 30.4 Å, with 96 k-points. On it r²SCAN-L's least direct gap is 4.04 eV. VASP's susceptibility, in 10⁻⁶ cm³ per mole of cells, and its tensors, in ppm, are:

```
Approximate magnetic susceptibility, vGv (10^-6 cm^3/mole)
     1       -147.215067          0.000000          0.000000
     2          0.000000       -147.215067          0.000000
     3         -0.000000          0.000000       -157.899626

CSA tensor (J. Mason, Solid State Nucl. Magn. Reson. 2, 285 (1993))
  for chemical shielding  (including the isotropic core contribution)
  BDIR labels direction of applied magnetic field (i.e. B0)
  For BDIR==1, B0 along x-axis, etc.
  Induced field listed along cartesian directions for each BDIR
 ------------------------------------------------------------------------------------------
                 EXCLUDING G=0 CONTRIBUTION              INCLUDING G=0 CONTRIBUTION
 ------------------------------------------------------------------------------------------
  ion  BDIR            X           Y           Z                X           Y           Z
          (   iso_shield        span        skew ) (   iso_shield        span        skew )
 ------------------------------------------------------------------------------------------
    1     1     -85.5505    -66.5340      0.0000         -77.1987    -66.5340      0.0000
          2     -20.4914    -46.4309      0.0000         -20.4914    -38.0791      0.0000
          3       0.0000      0.0000     56.6358           0.0000      0.0000     65.3450
          (     -25.1152    170.3334     -0.1203 ) (     -16.6443    170.6908     -0.1180 )
    2     1     -85.5505    -66.5340      0.0000         -77.1987    -66.5340      0.0000
          2     -20.4914    -46.4309      0.0000         -20.4914    -38.0791      0.0000
          3       0.0000      0.0000     56.6358           0.0000      0.0000     65.3450
          (     -25.1152    170.3334     -0.1203 ) (     -16.6443    170.6908     -0.1180 )
    3     1     -46.4309     20.4914     -0.0000         -38.0791     20.4914     -0.0000
          2      66.5340    -85.5505     -0.0000          66.5340    -77.1987     -0.0000
          3       0.0000      0.0000     56.6358           0.0000     -0.0000     65.3450
          (     -25.1152    170.3334     -0.1203 ) (     -16.6443    170.6908     -0.1180 )
    4     1     -46.4309     20.4914     -0.0000         -38.0791     20.4914     -0.0000
          2      66.5340    -85.5505      0.0000          66.5340    -77.1987      0.0000
          3       0.0000      0.0000     56.6358           0.0000     -0.0000     65.3450
          (     -25.1152    170.3334     -0.1203 ) (     -16.6443    170.6908     -0.1180 )
    5     1     -46.4309    -20.4914     -0.0000         -38.0791    -20.4914     -0.0000
          2     -66.5340    -85.5505      0.0000         -66.5340    -77.1987      0.0000
          3       0.0000     -0.0000     56.6358           0.0000     -0.0000     65.3450
          (     -25.1152    170.3334     -0.1203 ) (     -16.6443    170.6908     -0.1180 )
    6     1     -85.5505     66.5340      0.0000         -77.1987     66.5340      0.0000
          2      20.4914    -46.4309      0.0000          20.4914    -38.0791      0.0000
          3       0.0000     -0.0000     56.6358           0.0000     -0.0000     65.3450
          (     -25.1152    170.3334     -0.1203 ) (     -16.6443    170.6908     -0.1180 )
    7     1     -85.5505     66.5340     -0.0000         -77.1987     66.5340     -0.0000
          2      20.4914    -46.4309      0.0000          20.4914    -38.0791      0.0000
          3      -0.0000      0.0000     56.6358          -0.0000      0.0000     65.3450
          (     -25.1152    170.3334     -0.1203 ) (     -16.6443    170.6908     -0.1180 )
    8     1     -46.4309    -20.4914     -0.0000         -38.0791    -20.4914     -0.0000
          2     -66.5340    -85.5505      0.0000         -66.5340    -77.1987      0.0000
          3      -0.0000     -0.0000     56.6358          -0.0000     -0.0000     65.3450
          (     -25.1152    170.3334     -0.1203 ) (     -16.6443    170.6908     -0.1180 )
    9     1     -82.9810     32.6920     -6.8191         -74.6292     32.6920     -6.8191
          2      32.6920    -82.9810     -6.8191          32.6920    -74.6292     -6.8191
          3      -4.5219     -4.5219    -60.9486          -4.5219     -4.5219    -52.2394
          (     -75.6369     69.6832     -0.4473 ) (     -67.1659     69.7641     -0.4535 )
   10     1     -82.9810    -32.6920      6.8191         -74.6292    -32.6920      6.8191
          2     -32.6920    -82.9810     -6.8191         -32.6920    -74.6292     -6.8191
          3       4.5219     -4.5219    -60.9486           4.5219     -4.5219    -52.2394
          (     -75.6369     69.6832     -0.4473 ) (     -67.1659     69.7641     -0.4535 )
   11     1     -82.9810    -32.6920     -6.8191         -74.6292    -32.6920     -6.8191
          2     -32.6920    -82.9810      6.8191         -32.6920    -74.6292      6.8191
          3      -4.5219      4.5219    -60.9486          -4.5219      4.5219    -52.2394
          (     -75.6369     69.6832     -0.4473 ) (     -67.1659     69.7641     -0.4535 )
   12     1     -82.9810     32.6920      6.8191         -74.6292     32.6920      6.8191
          2      32.6920    -82.9810      6.8191          32.6920    -74.6292      6.8191
          3       4.5219      4.5219    -60.9486           4.5219      4.5219    -52.2394
          (     -75.6369     69.6832     -0.4473 ) (     -67.1659     69.7641     -0.4535 )
   13     1     -82.9810     32.6920     -6.8191         -74.6292     32.6920     -6.8191
          2      32.6920    -82.9810     -6.8191          32.6920    -74.6292     -6.8191
          3      -4.5219     -4.5219    -60.9486          -4.5219     -4.5219    -52.2394
          (     -75.6369     69.6832     -0.4473 ) (     -67.1659     69.7641     -0.4535 )
   14     1     -82.9810    -32.6920      6.8191         -74.6292    -32.6920      6.8191
          2     -32.6920    -82.9810     -6.8191         -32.6920    -74.6292     -6.8191
          3       4.5219     -4.5219    -60.9486           4.5219     -4.5219    -52.2394
          (     -75.6369     69.6832     -0.4473 ) (     -67.1659     69.7641     -0.4535 )
   15     1     -82.9810    -32.6920     -6.8191         -74.6292    -32.6920     -6.8191
          2     -32.6920    -82.9810      6.8191         -32.6920    -74.6292      6.8191
          3      -4.5219      4.5219    -60.9486          -4.5219      4.5219    -52.2394
          (     -75.6369     69.6832     -0.4473 ) (     -67.1659     69.7641     -0.4535 )
   16     1     -82.9810     32.6920      6.8191         -74.6292     32.6920      6.8191
          2      32.6920    -82.9810      6.8191          32.6920    -74.6292      6.8191
          3       4.5219      4.5219    -60.9486           4.5219      4.5219    -52.2394
          (     -75.6369     69.6832     -0.4473 ) (     -67.1659     69.7641     -0.4535 )
   17     1      29.9904   -127.9470      0.0000          38.3422   -127.9470      0.0000
          2    -130.5408    746.9207      0.0000        -130.5408    755.2725      0.0000
          3      -0.0000     -0.0000    134.2445          -0.0000     -0.0000    142.9536
          (     303.7185    762.1057      0.6671 ) (     312.1894    762.1057      0.6662 )
   18     1      29.9904   -127.9470      0.0000          38.3422   -127.9470      0.0000
          2    -130.5408    746.9207      0.0000        -130.5408    755.2725      0.0000
          3       0.0000     -0.0000    134.2445           0.0000     -0.0000    142.9536
          (     303.7185    762.1057      0.6671 ) (     312.1894    762.1057      0.6662 )
   19     1     746.9207    130.5408      0.0000         755.2725    130.5408      0.0000
          2     127.9470     29.9904      0.0000         127.9470     38.3422      0.0000
          3       0.0000      0.0000    134.2445           0.0000      0.0000    142.9536
          (     303.7185    762.1057      0.6671 ) (     312.1894    762.1057      0.6662 )
   20     1     746.9207    130.5408      0.0000         755.2725    130.5408      0.0000
          2     127.9470     29.9904      0.0000         127.9470     38.3422      0.0000
          3       0.0000      0.0000    134.2445           0.0000      0.0000    142.9536
          (     303.7185    762.1057      0.6671 ) (     312.1894    762.1057      0.6662 )
   21     1     746.9207   -130.5408      0.0000         755.2725   -130.5408      0.0000
          2    -127.9470     29.9904      0.0000        -127.9470     38.3422      0.0000
          3      -0.0000      0.0000    134.2445          -0.0000      0.0000    142.9536
          (     303.7185    762.1057      0.6671 ) (     312.1894    762.1057      0.6662 )
   22     1      29.9904    127.9470      0.0000          38.3422    127.9470      0.0000
          2     130.5408    746.9207     -0.0000         130.5408    755.2725     -0.0000
          3       0.0000      0.0000    134.2445           0.0000     -0.0000    142.9536
          (     303.7185    762.1057      0.6671 ) (     312.1894    762.1057      0.6662 )
   23     1      29.9904    127.9470     -0.0000          38.3422    127.9470     -0.0000
          2     130.5408    746.9207     -0.0000         130.5408    755.2725     -0.0000
          3       0.0000      0.0000    134.2445           0.0000     -0.0000    142.9536
          (     303.7185    762.1057      0.6671 ) (     312.1894    762.1057      0.6662 )
   24     1     746.9207   -130.5408      0.0000         755.2725   -130.5408      0.0000
          2    -127.9470     29.9904      0.0000        -127.9470     38.3422      0.0000
          3      -0.0000      0.0000    134.2445          -0.0000      0.0000    142.9536
          (     303.7185    762.1057      0.6671 ) (     312.1894    762.1057      0.6662 )
```

The susceptibility's mean is -150.8. For a cell of 347.7 Å³ that is -0.720×10⁻⁶ by volume, so the sample's own field adds −(8π/3) × (-0.720) = 6.03 ppm. Atom 1's tensor without that term has the diagonal -85.55, -46.43, 56.64, whose mean is -25.12. With the term, and averaged over like atoms, O1 has -19.08 ppm. Like atoms differ by at most 0.00 ppm before they are averaged.

| Site | σ₁₁ | σ₂₂ | σ₃₃ | Isotropic |
| --- | --- | --- | --- | --- |
| O1 | -107.8 | -12.4 | 63.0 | -19.1 |
| O2 | -109.8 | -59.0 | -40.0 | -69.6 |
| Se1 | 13.3 | 140.6 | 775.4 | 309.8 |

The coarser mesh makes the crystal repeat after at least 24.9 Å, with 45 k-points. On it r²SCAN-L's least direct gap is 4.04 eV. VASP's susceptibility, in 10⁻⁶ cm³ per mole of cells, and its tensors, in ppm, are:

```
Approximate magnetic susceptibility, vGv (10^-6 cm^3/mole)
     1       -149.967596         -0.000000          0.000000
     2          0.000000       -149.967596         -0.000000
     3          0.000000          0.000000       -162.358692

CSA tensor (J. Mason, Solid State Nucl. Magn. Reson. 2, 285 (1993))
  for chemical shielding  (including the isotropic core contribution)
  BDIR labels direction of applied magnetic field (i.e. B0)
  For BDIR==1, B0 along x-axis, etc.
  Induced field listed along cartesian directions for each BDIR
 ------------------------------------------------------------------------------------------
                 EXCLUDING G=0 CONTRIBUTION              INCLUDING G=0 CONTRIBUTION
 ------------------------------------------------------------------------------------------
  ion  BDIR            X           Y           Z                X           Y           Z
          (   iso_shield        span        skew ) (   iso_shield        span        skew )
 ------------------------------------------------------------------------------------------
    1     1     -85.6078    -66.5334     -0.0000         -77.1193    -66.5334     -0.0000
          2     -20.4225    -46.3523      0.0000         -20.4225    -37.8638      0.0000
          3       0.0000      0.0000     56.7693           0.0000      0.0000     65.6996
          (     -25.0636    170.4524     -0.1194 ) (     -16.4278    170.8942     -0.1166 )
    2     1     -85.6078    -66.5334     -0.0000         -77.1193    -66.5334     -0.0000
          2     -20.4225    -46.3523      0.0000         -20.4225    -37.8638      0.0000
          3       0.0000      0.0000     56.7693           0.0000      0.0000     65.6996
          (     -25.0636    170.4524     -0.1194 ) (     -16.4278    170.8942     -0.1166 )
    3     1     -46.3523     20.4225     -0.0000         -37.8638     20.4225     -0.0000
          2      66.5334    -85.6078     -0.0000          66.5334    -77.1193     -0.0000
          3      -0.0000     -0.0000     56.7693          -0.0000     -0.0000     65.6996
          (     -25.0636    170.4524     -0.1194 ) (     -16.4278    170.8942     -0.1166 )
    4     1     -46.3523     20.4225     -0.0000         -37.8638     20.4225     -0.0000
          2      66.5334    -85.6078      0.0000          66.5334    -77.1193      0.0000
          3      -0.0000     -0.0000     56.7693          -0.0000     -0.0000     65.6996
          (     -25.0636    170.4524     -0.1194 ) (     -16.4278    170.8942     -0.1166 )
    5     1     -46.3523    -20.4225      0.0000         -37.8638    -20.4225      0.0000
          2     -66.5334    -85.6078      0.0000         -66.5334    -77.1193      0.0000
          3       0.0000      0.0000     56.7693           0.0000      0.0000     65.6996
          (     -25.0636    170.4524     -0.1194 ) (     -16.4278    170.8942     -0.1166 )
    6     1     -85.6078     66.5334     -0.0000         -77.1193     66.5334     -0.0000
          2      20.4225    -46.3523      0.0000          20.4225    -37.8638      0.0000
          3      -0.0000      0.0000     56.7693          -0.0000      0.0000     65.6996
          (     -25.0636    170.4524     -0.1194 ) (     -16.4278    170.8942     -0.1166 )
    7     1     -85.6078     66.5334     -0.0000         -77.1193     66.5334     -0.0000
          2      20.4225    -46.3523      0.0000          20.4225    -37.8638      0.0000
          3      -0.0000      0.0000     56.7693          -0.0000      0.0000     65.6996
          (     -25.0636    170.4524     -0.1194 ) (     -16.4278    170.8942     -0.1166 )
    8     1     -46.3523    -20.4225     -0.0000         -37.8638    -20.4225     -0.0000
          2     -66.5334    -85.6078      0.0000         -66.5334    -77.1193      0.0000
          3       0.0000      0.0000     56.7693           0.0000      0.0000     65.6996
          (     -25.0636    170.4524     -0.1194 ) (     -16.4278    170.8942     -0.1166 )
    9     1     -82.7313     32.7290     -6.8722         -74.2428     32.7290     -6.8722
          2      32.7290    -82.7313     -6.8722          32.7290    -74.2428     -6.8722
          3      -4.5239     -4.5239    -60.8490          -4.5239     -4.5239    -51.9186
          (     -75.4372     69.7479     -0.4429 ) (     -66.8014     69.8472     -0.4507 )
   10     1     -82.7313    -32.7290      6.8722         -74.2428    -32.7290      6.8722
          2     -32.7290    -82.7313     -6.8722         -32.7290    -74.2428     -6.8722
          3       4.5239     -4.5239    -60.8490           4.5239     -4.5239    -51.9186
          (     -75.4372     69.7479     -0.4429 ) (     -66.8014     69.8472     -0.4507 )
   11     1     -82.7313    -32.7290     -6.8722         -74.2428    -32.7290     -6.8722
          2     -32.7290    -82.7313      6.8722         -32.7290    -74.2428      6.8722
          3      -4.5239      4.5239    -60.8490          -4.5239      4.5239    -51.9186
          (     -75.4372     69.7479     -0.4429 ) (     -66.8014     69.8472     -0.4507 )
   12     1     -82.7313     32.7290      6.8722         -74.2428     32.7290      6.8722
          2      32.7290    -82.7313      6.8722          32.7290    -74.2428      6.8722
          3       4.5239      4.5239    -60.8490           4.5239      4.5239    -51.9186
          (     -75.4372     69.7479     -0.4429 ) (     -66.8014     69.8472     -0.4507 )
   13     1     -82.7313     32.7290     -6.8722         -74.2428     32.7290     -6.8722
          2      32.7290    -82.7313     -6.8722          32.7290    -74.2428     -6.8722
          3      -4.5239     -4.5239    -60.8490          -4.5239     -4.5239    -51.9186
          (     -75.4372     69.7479     -0.4429 ) (     -66.8014     69.8472     -0.4507 )
   14     1     -82.7313    -32.7290      6.8722         -74.2428    -32.7290      6.8722
          2     -32.7290    -82.7313     -6.8722         -32.7290    -74.2428     -6.8722
          3       4.5239     -4.5239    -60.8490           4.5239     -4.5239    -51.9186
          (     -75.4372     69.7479     -0.4429 ) (     -66.8014     69.8472     -0.4507 )
   15     1     -82.7313    -32.7290     -6.8722         -74.2428    -32.7290     -6.8722
          2     -32.7290    -82.7313      6.8722         -32.7290    -74.2428      6.8722
          3      -4.5239      4.5239    -60.8490          -4.5239      4.5239    -51.9186
          (     -75.4372     69.7479     -0.4429 ) (     -66.8014     69.8472     -0.4507 )
   16     1     -82.7313     32.7290      6.8722         -74.2428     32.7290      6.8722
          2      32.7290    -82.7313      6.8722          32.7290    -74.2428      6.8722
          3       4.5239      4.5239    -60.8490           4.5239      4.5239    -51.9186
          (     -75.4372     69.7479     -0.4429 ) (     -66.8014     69.8472     -0.4507 )
   17     1      29.9890   -128.1168      0.0000          38.4775   -128.1168      0.0000
          2    -130.5278    747.0596      0.0000        -130.5278    755.5481      0.0000
          3       0.0000      0.0000    134.0786           0.0000      0.0000    143.0090
          (     303.7091    762.2908      0.6676 ) (     312.3449    762.2908      0.6664 )
   18     1      29.9890   -128.1168      0.0000          38.4775   -128.1168      0.0000
          2    -130.5278    747.0596     -0.0000        -130.5278    755.5481     -0.0000
          3       0.0000      0.0000    134.0786           0.0000      0.0000    143.0090
          (     303.7091    762.2908      0.6676 ) (     312.3449    762.2908      0.6664 )
   19     1     747.0596    130.5278      0.0000         755.5481    130.5278      0.0000
          2     128.1168     29.9890     -0.0000         128.1168     38.4775     -0.0000
          3      -0.0000      0.0000    134.0786          -0.0000      0.0000    143.0090
          (     303.7091    762.2908      0.6676 ) (     312.3449    762.2908      0.6664 )
   20     1     747.0596    130.5278      0.0000         755.5481    130.5278      0.0000
          2     128.1168     29.9890     -0.0000         128.1168     38.4775     -0.0000
          3      -0.0000      0.0000    134.0786          -0.0000      0.0000    143.0090
          (     303.7091    762.2908      0.6676 ) (     312.3449    762.2908      0.6664 )
   21     1     747.0596   -130.5278      0.0000         755.5481   -130.5278      0.0000
          2    -128.1168     29.9890     -0.0000        -128.1168     38.4775     -0.0000
          3       0.0000      0.0000    134.0786           0.0000      0.0000    143.0090
          (     303.7091    762.2908      0.6676 ) (     312.3449    762.2908      0.6664 )
   22     1      29.9890    128.1168     -0.0000          38.4775    128.1168     -0.0000
          2     130.5278    747.0596      0.0000         130.5278    755.5481      0.0000
          3       0.0000     -0.0000    134.0786           0.0000     -0.0000    143.0090
          (     303.7091    762.2908      0.6676 ) (     312.3449    762.2908      0.6664 )
   23     1      29.9890    128.1168     -0.0000          38.4775    128.1168     -0.0000
          2     130.5278    747.0596     -0.0000         130.5278    755.5481     -0.0000
          3       0.0000     -0.0000    134.0786           0.0000     -0.0000    143.0090
          (     303.7091    762.2908      0.6676 ) (     312.3449    762.2908      0.6664 )
   24     1     747.0596   -130.5278      0.0000         755.5481   -130.5278      0.0000
          2    -128.1168     29.9890     -0.0000        -128.1168     38.4775     -0.0000
          3      -0.0000      0.0000    134.0786          -0.0000      0.0000    143.0090
          (     303.7091    762.2908      0.6676 ) (     312.3449    762.2908      0.6664 )
```

The susceptibility's mean is -154.1. For a cell of 347.7 Å³ that is -0.736×10⁻⁶ by volume, so the sample's own field adds −(8π/3) × (-0.736) = 6.16 ppm. Atom 1's tensor without that term has the diagonal -85.61, -46.35, 56.77, whose mean is -25.06. With the term, and averaged over like atoms, O1 has -18.90 ppm. Like atoms differ by at most 0.00 ppm before they are averaged.

| Site | σ₁₁ | σ₂₂ | σ₃₃ | Isotropic |
| --- | --- | --- | --- | --- |
| O1 | -107.7 | -12.3 | 63.3 | -18.9 |
| O2 | -109.5 | -58.8 | -39.6 | -69.3 |
| Se1 | 13.4 | 140.6 | 775.7 | 309.9 |

| Site | Atoms | Isotropic shielding (ppm) | Span (ppm) | Skew |
| --- | --- | --- | --- | --- |
| O1 | 8 | -19.1 ± 0.2 | 170.8 ± 0.2 | -0.12 |
| O2 | 8 | -69.6 ± 0.3 | 69.8 ± 0.1 | -0.45 |
| Se1 | 8 | 309.8 ± 0.1 | 762.1 ± 0.2 | +0.67 |

### K2SeBr6, a competing phase

Within 0.02 Å its space group is P21/c, and its cell of 18 atoms has these vectors in Å, which fix x, y and z: a₁ = (7.2612, 0.0000, 0.0000); a₂ = (0.0000, 7.3160, 0.0000); a₃ = (0.0883, 0.0000, 10.4519). Each atom's number in VASP's tables for this cell (a supercell has its own), its site and its fractional coordinates are:

```
  1 K1    0.98529 0.45190 0.24827
  2 K1    0.51471 0.95190 0.25173
  3 K1    0.01471 0.54810 0.75173
  4 K1    0.48529 0.04810 0.74827
  5 Se1   0.00000 0.00000 0.50000
  6 Se1   0.50000 0.50000 0.00000
  7 Br1   0.94582 0.00414 0.74443
  8 Br1   0.05418 0.99586 0.25557
  9 Br2   0.78418 0.70809 0.02938
 10 Br1   0.44582 0.49586 0.24443
 11 Br2   0.21582 0.29191 0.97062
 12 Br2   0.28417 0.79191 0.52938
 13 Br3   0.70652 0.21428 0.02167
 14 Br3   0.79348 0.71428 0.47833
 15 Br3   0.29348 0.78572 0.97833
 16 Br3   0.20652 0.28572 0.52167
 17 Br2   0.71582 0.20809 0.47062
 18 Br1   0.55418 0.50414 0.75557
```

| Site | Atoms in the cell | Neighbours (within 1.2 times either atom's nearest, as they are or scaled by covalent radii, with no atom but hydrogen between; a cation among anions lists only those) |
| --- | --- | --- |
| K1 | 4 | 8 Br at 3.31–3.58 Å; 2 Br at 3.93–4.01 Å |
| Se1 | 2 | 6 Br at 2.58 Å |
| Br1 | 4 | 1 Se at 2.58 Å; 2 K at 3.36–3.37 Å; 2 K at 3.93–4.01 Å |
| Br2 | 4 | 1 Se at 2.58 Å; 3 K at 3.31–3.54 Å |
| Br3 | 4 | 1 Se at 2.58 Å; 3 K at 3.37–3.58 Å |

The main mesh makes the crystal repeat after at least 29 Å, with 48 k-points. On it r²SCAN-L's least direct gap is 2.30 eV. VASP's susceptibility, in 10⁻⁶ cm³ per mole of cells, and its tensors, in ppm, are:

```
Approximate magnetic susceptibility, vGv (10^-6 cm^3/mole)
     1       -310.651112          0.000000          0.353982
     2          0.000000       -310.990767          0.000000
     3         -0.504217          0.000000       -307.615528

CSA tensor (J. Mason, Solid State Nucl. Magn. Reson. 2, 285 (1993))
  for chemical shielding  (including the isotropic core contribution)
  BDIR labels direction of applied magnetic field (i.e. B0)
  For BDIR==1, B0 along x-axis, etc.
  Induced field listed along cartesian directions for each BDIR
 ------------------------------------------------------------------------------------------
                 EXCLUDING G=0 CONTRIBUTION              INCLUDING G=0 CONTRIBUTION
 ------------------------------------------------------------------------------------------
  ion  BDIR            X           Y           Z                X           Y           Z
          (   iso_shield        span        skew ) (   iso_shield        span        skew )
 ------------------------------------------------------------------------------------------
    1     1    1221.0674    -11.9969      3.3803        1231.2392    -11.9969      3.3738
          2     -11.2702   1217.7931     -3.0348         -11.2702   1227.9807     -3.0348
          3      -0.3338     -3.5952   1218.8425          -0.3141     -3.5952   1228.9281
          (    1219.2343     24.5479      0.1258 ) (    1229.3827     24.5430      0.1330 )
    2     1    1221.0674     11.9969      3.3803        1231.2392     11.9969      3.3738
          2      11.2702   1217.7931      3.0348          11.2702   1227.9807      3.0348
          3      -0.3338      3.5952   1218.8425          -0.3141      3.5952   1228.9281
          (    1219.2343     24.5479      0.1258 ) (    1229.3827     24.5430      0.1330 )
    3     1    1221.0674    -11.9969      3.3803        1231.2392    -11.9969      3.3738
          2     -11.2702   1217.7931     -3.0348         -11.2702   1227.9807     -3.0348
          3      -0.3338     -3.5952   1218.8425          -0.3141     -3.5952   1228.9281
          (    1219.2343     24.5479      0.1258 ) (    1229.3827     24.5430      0.1330 )
    4     1    1221.0674     11.9969      3.3803        1231.2392     11.9969      3.3738
          2      11.2702   1217.7931      3.0348          11.2702   1227.9807      3.0348
          3      -0.3338      3.5952   1218.8425          -0.3141      3.5952   1228.9281
          (    1219.2343     24.5479      0.1258 ) (    1229.3827     24.5430      0.1330 )
    5     1     895.8796      2.0060     -6.7716         906.0514      2.0060     -6.7780
          2       1.1275    905.4133    -12.8314           1.1275    915.6009    -12.8314
          3       5.6931     -0.0970    852.4665           5.7127     -0.0970    862.5521
          (     884.5865     54.7537     -0.6053 ) (     894.7348     54.8521     -0.6055 )
    6     1     895.8796     -2.0060     -6.7716         906.0514     -2.0060     -6.7780
          2      -1.1275    905.4133     12.8314          -1.1275    915.6009     12.8314
          3       5.6931      0.0970    852.4665           5.7127      0.0970    862.5521
          (     884.5865     54.7537     -0.6053 ) (     894.7348     54.8521     -0.6055 )
    7     1    1164.0151     18.7292   -189.9546        1174.1869     18.7292   -189.9611
          2      -4.0228   1138.7875     38.0122          -4.0228   1148.9751     38.0122
          3    -187.7310     30.3520   2498.7660        -187.7114     30.3520   2508.8516
          (    1600.5229   1399.8152      0.9658 ) (    1610.6712   1399.7212      0.9658 )
    8     1    1164.0151     18.7292   -189.9546        1174.1869     18.7292   -189.9611
          2      -4.0228   1138.7875     38.0122          -4.0228   1148.9751     38.0122
          3    -187.7310     30.3520   2498.7660        -187.7114     30.3520   2508.8516
          (    1600.5229   1399.8152      0.9658 ) (    1610.6712   1399.7212      0.9658 )
    9     1    2007.7877    642.1255    150.1568        2017.9595    642.1255    150.1503
          2     657.0783   1631.2577     72.1012         657.0783   1641.4453     72.1012
          3     148.0245     75.3788   1162.2474         148.0442     75.3788   1172.3330
          (    1600.4309   1403.1600      0.9134 ) (    1610.5793   1403.2091      0.9134 )
   10     1    1164.0151    -18.7292   -189.9546        1174.1869    -18.7292   -189.9611
          2       4.0228   1138.7875    -38.0122           4.0228   1148.9751    -38.0122
          3    -187.7310    -30.3520   2498.7660        -187.7114    -30.3520   2508.8516
          (    1600.5229   1399.8152      0.9658 ) (    1610.6712   1399.7212      0.9658 )
   11     1    2007.7877    642.1255    150.1568        2017.9595    642.1255    150.1503
          2     657.0783   1631.2577     72.1012         657.0783   1641.4453     72.1012
          3     148.0245     75.3788   1162.2474         148.0442     75.3788   1172.3330
          (    1600.4309   1403.1600      0.9134 ) (    1610.5793   1403.2091      0.9134 )
   12     1    2007.7877   -642.1255    150.1568        2017.9595   -642.1255    150.1503
          2    -657.0783   1631.2577    -72.1012        -657.0783   1641.4453    -72.1012
          3     148.0245    -75.3788   1162.2474         148.0442    -75.3788   1172.3330
          (    1600.4309   1403.1600      0.9134 ) (    1610.5793   1403.2091      0.9134 )
   13     1    1604.8897   -655.0496     24.5248        1615.0615   -655.0496     24.5183
          2    -653.2471   2026.9026   -114.5139        -653.2471   2037.0902   -114.5139
          3      24.2665    -97.4766   1123.4499          24.2861    -97.4766   1133.5355
          (    1585.0807   1431.0704      0.8798 ) (    1595.2290   1431.1221      0.8798 )
   14     1    1604.8897    655.0496     24.5248        1615.0615    655.0496     24.5183
          2     653.2471   2026.9026    114.5139         653.2471   2037.0902    114.5139
          3      24.2665     97.4766   1123.4499          24.2861     97.4766   1133.5355
          (    1585.0807   1431.0704      0.8798 ) (    1595.2290   1431.1221      0.8798 )
   15     1    1604.8897   -655.0496     24.5248        1615.0615   -655.0496     24.5183
          2    -653.2471   2026.9026   -114.5139        -653.2471   2037.0902   -114.5139
          3      24.2665    -97.4766   1123.4499          24.2861    -97.4766   1133.5355
          (    1585.0807   1431.0704      0.8798 ) (    1595.2290   1431.1221      0.8798 )
   16     1    1604.8897    655.0496     24.5248        1615.0615    655.0496     24.5183
          2     653.2471   2026.9026    114.5139         653.2471   2037.0902    114.5139
          3      24.2665     97.4766   1123.4499          24.2861     97.4766   1133.5355
          (    1585.0807   1431.0704      0.8798 ) (    1595.2290   1431.1221      0.8798 )
   17     1    2007.7877   -642.1255    150.1568        2017.9595   -642.1255    150.1503
          2    -657.0783   1631.2577    -72.1012        -657.0783   1641.4453    -72.1012
          3     148.0245    -75.3788   1162.2474         148.0442    -75.3788   1172.3330
          (    1600.4309   1403.1600      0.9134 ) (    1610.5793   1403.2091      0.9134 )
   18     1    1164.0151    -18.7292   -189.9546        1174.1869    -18.7292   -189.9611
          2       4.0228   1138.7875    -38.0122           4.0228   1148.9751    -38.0122
          3    -187.7310    -30.3520   2498.7660        -187.7114    -30.3520   2508.8516
          (    1600.5229   1399.8152      0.9658 ) (    1610.6712   1399.7212      0.9658 )
```

The susceptibility's mean is -309.8. For a cell of 555.2 Å³ that is -0.926×10⁻⁶ by volume, so the sample's own field adds −(8π/3) × (-0.926) = 7.76 ppm. Atom 1's tensor without that term has the diagonal 1221.07, 1217.79, 1218.84, whose mean is 1219.23. With the term, and averaged over like atoms, K1 has 1227.00 ppm. Like atoms differ by at most 0.00 ppm before they are averaged.

| Site | σ₁₁ | σ₂₂ | σ₃₃ | Isotropic |
| --- | --- | --- | --- | --- |
| K1 | 1215.3 | 1225.9 | 1239.8 | 1227.0 |
| Se1 | 859.4 | 903.4 | 914.2 | 892.3 |
| Br1 | 1133.7 | 1157.7 | 2533.5 | 1608.3 |
| Br2 | 1120.2 | 1181.0 | 2523.4 | 1608.2 |
| Br3 | 1087.1 | 1173.1 | 2518.2 | 1592.8 |

The coarser mesh makes the crystal repeat after at least 20.9 Å, with 18 k-points. On it r²SCAN-L's least direct gap is 2.36 eV. VASP's susceptibility, in 10⁻⁶ cm³ per mole of cells, and its tensors, in ppm, are:

```
Approximate magnetic susceptibility, vGv (10^-6 cm^3/mole)
     1       -306.116588          0.000000          0.231363
     2          0.000000       -309.927736          0.000000
     3          0.654557          0.000000       -306.476088

CSA tensor (J. Mason, Solid State Nucl. Magn. Reson. 2, 285 (1993))
  for chemical shielding  (including the isotropic core contribution)
  BDIR labels direction of applied magnetic field (i.e. B0)
  For BDIR==1, B0 along x-axis, etc.
  Induced field listed along cartesian directions for each BDIR
 ------------------------------------------------------------------------------------------
                 EXCLUDING G=0 CONTRIBUTION              INCLUDING G=0 CONTRIBUTION
 ------------------------------------------------------------------------------------------
  ion  BDIR            X           Y           Z                X           Y           Z
          (   iso_shield        span        skew ) (   iso_shield        span        skew )
 ------------------------------------------------------------------------------------------
    1     1    1220.7633    -12.1312      3.7884        1230.7924    -12.1312      3.7984
          2     -11.4370   1217.8872     -3.2720         -11.4370   1228.0350     -3.2720
          3      -0.1414     -3.8548   1219.2236          -0.1497     -3.8548   1229.2175
          (    1219.2914     25.0023      0.1143 ) (    1229.3483     24.9829      0.1215 )
    2     1    1220.7633     12.1312      3.7884        1230.7924     12.1312      3.7984
          2      11.4370   1217.8872      3.2720          11.4370   1228.0350      3.2720
          3      -0.1414      3.8548   1219.2236          -0.1497      3.8548   1229.2175
          (    1219.2914     25.0023      0.1143 ) (    1229.3483     24.9829      0.1215 )
    3     1    1220.7633    -12.1312      3.7884        1230.7924    -12.1312      3.7984
          2     -11.4370   1217.8872     -3.2720         -11.4370   1228.0350     -3.2720
          3      -0.1414     -3.8548   1219.2236          -0.1497     -3.8548   1229.2175
          (    1219.2914     25.0023      0.1143 ) (    1229.3483     24.9829      0.1215 )
    4     1    1220.7633     12.1312      3.7884        1230.7924     12.1312      3.7984
          2      11.4370   1217.8872      3.2720          11.4370   1228.0350      3.2720
          3      -0.1414      3.8548   1219.2236          -0.1497      3.8548   1229.2175
          (    1219.2914     25.0023      0.1143 ) (    1229.3483     24.9829      0.1215 )
    5     1     890.5291      1.0885     -6.7333         900.5582      1.0885     -6.7233
          2       2.8200    899.9244    -11.9597           2.8200    910.0722    -11.9597
          3       9.8909      1.5422    843.5015           9.8826      1.5422    853.4954
          (     877.9850     57.7613     -0.6382 ) (     888.0419     57.9092     -0.6353 )
    6     1     890.5291     -1.0885     -6.7333         900.5582     -1.0885     -6.7233
          2      -2.8200    899.9244     11.9597          -2.8200    910.0722     11.9597
          3       9.8909     -1.5422    843.5015           9.8826     -1.5422    853.4954
          (     877.9850     57.7613     -0.6382 ) (     888.0419     57.9092     -0.6353 )
    7     1    1170.0602     28.2696   -187.1087        1180.0893     28.2696   -187.0987
          2      -5.1691   1146.7337     36.6718          -5.1691   1156.8815     36.6718
          3    -186.4495     31.2865   2507.5957        -186.4578     31.2865   2517.5896
          (    1608.1299   1404.7721      0.9542 ) (    1618.1868   1404.6813      0.9542 )
    8     1    1170.0602     28.2696   -187.1087        1180.0893     28.2696   -187.0987
          2      -5.1691   1146.7337     36.6718          -5.1691   1156.8815     36.6718
          3    -186.4495     31.2865   2507.5957        -186.4578     31.2865   2517.5896
          (    1608.1299   1404.7721      0.9542 ) (    1618.1868   1404.6813      0.9542 )
    9     1    2023.1051    634.1543    139.9741        2033.1342    634.1543    139.9842
          2     649.8250   1644.2470     76.4394         649.8250   1654.3948     76.4394
          3     140.0817     80.3574   1220.0302         140.0734     80.3574   1230.0241
          (    1629.1274   1367.6801      0.9191 ) (    1639.1844   1367.6698      0.9192 )
   10     1    1170.0602    -28.2696   -187.1087        1180.0893    -28.2696   -187.0987
          2       5.1691   1146.7337    -36.6718           5.1691   1156.8815    -36.6718
          3    -186.4495    -31.2865   2507.5957        -186.4578    -31.2865   2517.5896
          (    1608.1299   1404.7721      0.9542 ) (    1618.1868   1404.6813      0.9542 )
   11     1    2023.1051    634.1543    139.9741        2033.1342    634.1543    139.9842
          2     649.8250   1644.2470     76.4394         649.8250   1654.3948     76.4394
          3     140.0817     80.3574   1220.0302         140.0734     80.3574   1230.0241
          (    1629.1274   1367.6801      0.9191 ) (    1639.1844   1367.6698      0.9192 )
   12     1    2023.1051   -634.1543    139.9741        2033.1342   -634.1543    139.9842
          2    -649.8250   1644.2470    -76.4394        -649.8250   1654.3948    -76.4394
          3     140.0817    -80.3574   1220.0302         140.0734    -80.3574   1230.0241
          (    1629.1274   1367.6801      0.9191 ) (    1639.1844   1367.6698      0.9192 )
   13     1    1620.9589   -644.0095     24.9136        1630.9881   -644.0095     24.9236
          2    -645.6434   2042.8193   -111.9353        -645.6434   2052.9671   -111.9353
          3      31.5714    -86.0965   1152.5162          31.5631    -86.0965   1162.5100
          (    1605.4315   1403.0349      0.8991 ) (    1615.4884   1403.1090      0.8991 )
   14     1    1620.9589    644.0095     24.9136        1630.9881    644.0095     24.9236
          2     645.6434   2042.8193    111.9353         645.6434   2052.9671    111.9353
          3      31.5714     86.0965   1152.5162          31.5631     86.0965   1162.5100
          (    1605.4315   1403.0349      0.8991 ) (    1615.4884   1403.1090      0.8991 )
   15     1    1620.9589   -644.0095     24.9136        1630.9881   -644.0095     24.9236
          2    -645.6434   2042.8193   -111.9353        -645.6434   2052.9671   -111.9353
          3      31.5714    -86.0965   1152.5162          31.5631    -86.0965   1162.5100
          (    1605.4315   1403.0349      0.8991 ) (    1615.4884   1403.1090      0.8991 )
   16     1    1620.9589    644.0095     24.9136        1630.9881    644.0095     24.9236
          2     645.6434   2042.8193    111.9353         645.6434   2052.9671    111.9353
          3      31.5714     86.0965   1152.5162          31.5631     86.0965   1162.5100
          (    1605.4315   1403.0349      0.8991 ) (    1615.4884   1403.1090      0.8991 )
   17     1    2023.1051   -634.1543    139.9741        2033.1342   -634.1543    139.9842
          2    -649.8250   1644.2470    -76.4394        -649.8250   1654.3948    -76.4394
          3     140.0817    -80.3574   1220.0302         140.0734    -80.3574   1230.0241
          (    1629.1274   1367.6801      0.9191 ) (    1639.1844   1367.6698      0.9192 )
   18     1    1170.0602    -28.2696   -187.1087        1180.0893    -28.2696   -187.0987
          2       5.1691   1146.7337    -36.6718           5.1691   1156.8815    -36.6718
          3    -186.4495    -31.2865   2507.5957        -186.4578    -31.2865   2517.5896
          (    1608.1299   1404.7721      0.9542 ) (    1618.1868   1404.6813      0.9542 )
```

The susceptibility's mean is -307.5. For a cell of 555.2 Å³ that is -0.920×10⁻⁶ by volume, so the sample's own field adds −(8π/3) × (-0.920) = 7.70 ppm. Atom 1's tensor without that term has the diagonal 1220.76, 1217.89, 1219.22, whose mean is 1219.29. With the term, and averaged over like atoms, K1 has 1227.00 ppm. Like atoms differ by at most 0.00 ppm before they are averaged.

| Site | σ₁₁ | σ₂₂ | σ₃₃ | Isotropic |
| --- | --- | --- | --- | --- |
| K1 | 1215.0 | 1226.0 | 1240.0 | 1227.0 |
| Se1 | 850.6 | 897.9 | 908.5 | 885.7 |
| Br1 | 1136.9 | 1169.0 | 2541.6 | 1615.8 |
| Br2 | 1162.5 | 1217.8 | 2530.2 | 1636.8 |
| Br3 | 1121.8 | 1192.6 | 2524.9 | 1613.1 |

| Site | Atoms | Isotropic shielding (ppm) | Span (ppm) | Skew |
| --- | --- | --- | --- | --- |
| K1 | 4 | 1227.0 ± <0.1 | 24.5 ± 0.4 | +0.13 |
| Se1 | 2 | 892.3 ± 6.7 | 54.8 ± 3.0 | -0.61 |
| Br1 | 4 | 1608.3 ± 7.6 | 1399.7 ± 5.0 | +0.97 |
| Br2 | 4 | 1608.2 ± 28.6 | 1403.2 ± 35.5 | +0.91 |
| Br3 | 4 | 1592.8 ± 20.3 | 1431.1 ± 28.0 | +0.88 |

### N2, a competing phase

Within 0.02 Å its space group is Pa-3, and its cell of 8 atoms has these vectors in Å, which fix x, y and z: a₁ = (5.4777, 0.0000, 0.0000); a₂ = (0.0000, 5.4777, 0.0000); a₃ = (0.0000, 0.0000, 5.4777). Each atom's number in VASP's tables for this cell (a supercell has its own), its site and its fractional coordinates are:

```
  1 N1    0.55780 0.55780 0.55780
  2 N1    0.94220 0.44220 0.05780
  3 N1    0.05780 0.94220 0.44220
  4 N1    0.44220 0.05780 0.94220
  5 N1    0.44220 0.44220 0.44220
  6 N1    0.05780 0.55780 0.94220
  7 N1    0.94220 0.05780 0.55780
  8 N1    0.55780 0.94220 0.05780
```

| Site | Atoms in the cell | Neighbours (within 1.2 times either atom's nearest, as they are or scaled by covalent radii, with no atom but hydrogen between; a cation among anions lists only those) |
| --- | --- | --- |
| N1 | 8 | 1 N at 1.10 Å |

The main mesh makes the crystal repeat after at least 27.4 Å, with 125 k-points. On it r²SCAN-L's least direct gap is 7.61 eV. VASP's susceptibility, in 10⁻⁶ cm³ per mole of cells, and its tensors, in ppm, are:

```
Approximate magnetic susceptibility, vGv (10^-6 cm^3/mole)
     1        -51.317558          0.000000         -0.000000
     2          0.000000        -51.317558          0.000000
     3          0.000000         -0.000000        -51.317558

CSA tensor (J. Mason, Solid State Nucl. Magn. Reson. 2, 285 (1993))
  for chemical shielding  (including the isotropic core contribution)
  BDIR labels direction of applied magnetic field (i.e. B0)
  For BDIR==1, B0 along x-axis, etc.
  Induced field listed along cartesian directions for each BDIR
 ------------------------------------------------------------------------------------------
                 EXCLUDING G=0 CONTRIBUTION              INCLUDING G=0 CONTRIBUTION
 ------------------------------------------------------------------------------------------
  ion  BDIR            X           Y           Z                X           Y           Z
          (   iso_shield        span        skew ) (   iso_shield        span        skew )
 ------------------------------------------------------------------------------------------
    1     1     -84.6866    206.3063    207.1832         -79.8700    206.3063    207.1832
          2     207.1832    -84.6866    206.3063         207.1832    -79.8700    206.3063
          3     206.3063    207.1832    -84.6866         206.3063    207.1832    -79.8700
          (     -84.6866    620.2341      1.0000 ) (     -79.8700    620.2341      1.0000 )
    2     1     -84.6866    206.3063   -207.1832         -79.8700    206.3063   -207.1832
          2     207.1832    -84.6866   -206.3063         207.1832    -79.8700   -206.3063
          3    -206.3063   -207.1832    -84.6866        -206.3063   -207.1832    -79.8700
          (     -84.6866    620.2341      1.0000 ) (     -79.8700    620.2341      1.0000 )
    3     1     -84.6866   -206.3063   -207.1832         -79.8700   -206.3063   -207.1832
          2    -207.1832    -84.6866    206.3063        -207.1832    -79.8700    206.3063
          3    -206.3063    207.1832    -84.6866        -206.3063    207.1832    -79.8700
          (     -84.6866    620.2341      1.0000 ) (     -79.8700    620.2341      1.0000 )
    4     1     -84.6866   -206.3063    207.1832         -79.8700   -206.3063    207.1832
          2    -207.1832    -84.6866   -206.3063        -207.1832    -79.8700   -206.3063
          3     206.3063   -207.1832    -84.6866         206.3063   -207.1832    -79.8700
          (     -84.6866    620.2341      1.0000 ) (     -79.8700    620.2341      1.0000 )
    5     1     -84.6866    206.3063    207.1832         -79.8700    206.3063    207.1832
          2     207.1832    -84.6866    206.3063         207.1832    -79.8700    206.3063
          3     206.3063    207.1832    -84.6866         206.3063    207.1832    -79.8700
          (     -84.6866    620.2341      1.0000 ) (     -79.8700    620.2341      1.0000 )
    6     1     -84.6866    206.3063   -207.1832         -79.8700    206.3063   -207.1832
          2     207.1832    -84.6866   -206.3063         207.1832    -79.8700   -206.3063
          3    -206.3063   -207.1832    -84.6866        -206.3063   -207.1832    -79.8700
          (     -84.6866    620.2341      1.0000 ) (     -79.8700    620.2341      1.0000 )
    7     1     -84.6866   -206.3063   -207.1832         -79.8700   -206.3063   -207.1832
          2    -207.1832    -84.6866    206.3063        -207.1832    -79.8700    206.3063
          3    -206.3063    207.1832    -84.6866        -206.3063    207.1832    -79.8700
          (     -84.6866    620.2341      1.0000 ) (     -79.8700    620.2341      1.0000 )
    8     1     -84.6866   -206.3063    207.1832         -79.8700   -206.3063    207.1832
          2    -207.1832    -84.6866   -206.3063        -207.1832    -79.8700   -206.3063
          3     206.3063   -207.1832    -84.6866         206.3063   -207.1832    -79.8700
          (     -84.6866    620.2341      1.0000 ) (     -79.8700    620.2341      1.0000 )
```

The susceptibility's mean is -51.3. For a cell of 164.4 Å³ that is -0.518×10⁻⁶ by volume, so the sample's own field adds −(8π/3) × (-0.518) = 4.34 ppm. Atom 1's tensor without that term has the diagonal -84.69, -84.69, -84.69, whose mean is -84.69. With the term, and averaged over like atoms, N1 has -80.34 ppm. Like atoms differ by at most 0.00 ppm before they are averaged.

| Site | σ₁₁ | σ₂₂ | σ₃₃ | Isotropic |
| --- | --- | --- | --- | --- |
| N1 | -287.1 | -287.1 | 333.1 | -80.3 |

The coarser mesh makes the crystal repeat after at least 21.9 Å, with 64 k-points. On it r²SCAN-L's least direct gap is 7.64 eV. VASP's susceptibility, in 10⁻⁶ cm³ per mole of cells, and its tensors, in ppm, are:

```
Approximate magnetic susceptibility, vGv (10^-6 cm^3/mole)
     1        -51.194972          0.000000          0.000000
     2          0.000000        -51.194972          0.000000
     3          0.000000         -0.000000        -51.194972

CSA tensor (J. Mason, Solid State Nucl. Magn. Reson. 2, 285 (1993))
  for chemical shielding  (including the isotropic core contribution)
  BDIR labels direction of applied magnetic field (i.e. B0)
  For BDIR==1, B0 along x-axis, etc.
  Induced field listed along cartesian directions for each BDIR
 ------------------------------------------------------------------------------------------
                 EXCLUDING G=0 CONTRIBUTION              INCLUDING G=0 CONTRIBUTION
 ------------------------------------------------------------------------------------------
  ion  BDIR            X           Y           Z                X           Y           Z
          (   iso_shield        span        skew ) (   iso_shield        span        skew )
 ------------------------------------------------------------------------------------------
    1     1     -84.6848    206.3024    207.1801         -79.8802    206.3024    207.1801
          2     207.1801    -84.6848    206.3024         207.1801    -79.8802    206.3024
          3     206.3024    207.1801    -84.6848         206.3024    207.1801    -79.8802
          (     -84.6848    620.2238      1.0000 ) (     -79.8802    620.2238      1.0000 )
    2     1     -84.6848    206.3024   -207.1801         -79.8802    206.3024   -207.1801
          2     207.1801    -84.6848   -206.3024         207.1801    -79.8802   -206.3024
          3    -206.3024   -207.1801    -84.6848        -206.3024   -207.1801    -79.8802
          (     -84.6848    620.2238      1.0000 ) (     -79.8802    620.2238      1.0000 )
    3     1     -84.6848   -206.3024   -207.1801         -79.8802   -206.3024   -207.1801
          2    -207.1801    -84.6848    206.3024        -207.1801    -79.8802    206.3024
          3    -206.3024    207.1801    -84.6848        -206.3024    207.1801    -79.8802
          (     -84.6848    620.2238      1.0000 ) (     -79.8802    620.2238      1.0000 )
    4     1     -84.6848   -206.3024    207.1801         -79.8802   -206.3024    207.1801
          2    -207.1801    -84.6848   -206.3024        -207.1801    -79.8802   -206.3024
          3     206.3024   -207.1801    -84.6848         206.3024   -207.1801    -79.8802
          (     -84.6848    620.2238      1.0000 ) (     -79.8802    620.2238      1.0000 )
    5     1     -84.6848    206.3024    207.1801         -79.8802    206.3024    207.1801
          2     207.1801    -84.6848    206.3024         207.1801    -79.8802    206.3024
          3     206.3024    207.1801    -84.6848         206.3024    207.1801    -79.8802
          (     -84.6848    620.2238      1.0000 ) (     -79.8802    620.2238      1.0000 )
    6     1     -84.6848    206.3024   -207.1801         -79.8802    206.3024   -207.1801
          2     207.1801    -84.6848   -206.3024         207.1801    -79.8802   -206.3024
          3    -206.3024   -207.1801    -84.6848        -206.3024   -207.1801    -79.8802
          (     -84.6848    620.2238      1.0000 ) (     -79.8802    620.2238      1.0000 )
    7     1     -84.6848   -206.3024   -207.1801         -79.8802   -206.3024   -207.1801
          2    -207.1801    -84.6848    206.3024        -207.1801    -79.8802    206.3024
          3    -206.3024    207.1801    -84.6848        -206.3024    207.1801    -79.8802
          (     -84.6848    620.2238      1.0000 ) (     -79.8802    620.2238      1.0000 )
    8     1     -84.6848   -206.3024    207.1801         -79.8802   -206.3024    207.1801
          2    -207.1801    -84.6848   -206.3024        -207.1801    -79.8802   -206.3024
          3     206.3024   -207.1801    -84.6848         206.3024   -207.1801    -79.8802
          (     -84.6848    620.2238      1.0000 ) (     -79.8802    620.2238      1.0000 )
```

The susceptibility's mean is -51.2. For a cell of 164.4 Å³ that is -0.517×10⁻⁶ by volume, so the sample's own field adds −(8π/3) × (-0.517) = 4.33 ppm. Atom 1's tensor without that term has the diagonal -84.68, -84.68, -84.68, whose mean is -84.68. With the term, and averaged over like atoms, N1 has -80.35 ppm. Like atoms differ by at most 0.00 ppm before they are averaged.

| Site | σ₁₁ | σ₂₂ | σ₃₃ | Isotropic |
| --- | --- | --- | --- | --- |
| N1 | -287.1 | -287.1 | 333.1 | -80.4 |

| Site | Atoms | Isotropic shielding (ppm) | Span (ppm) | Skew |
| --- | --- | --- | --- | --- |
| N1 | 8 | -80.3 ± <0.1 | 620.2 ± <0.1 | +1.00 |

### Se, a competing phase

Within 0.02 Å its space group is P3221, and its cell of 3 atoms has these vectors in Å, which fix x, y and z: a₁ = (4.3044, 0.0000, 0.0000); a₂ = (-2.1522, 3.7277, 0.0000); a₃ = (0.0000, 0.0000, 5.0352). Each atom's number in VASP's tables for this cell (a supercell has its own), its site and its fractional coordinates are:

```
  1 Se1   0.22775 0.00000 0.66667
  2 Se1   0.00000 0.22775 0.33333
  3 Se1   0.77225 0.77225 0.00000
```

| Site | Atoms in the cell | Neighbours (within 1.2 times either atom's nearest, as they are or scaled by covalent radii, with no atom but hydrogen between; a cation among anions lists only those) |
| --- | --- | --- |
| Se1 | 3 | 2 Se at 2.39 Å |

The main mesh makes the crystal repeat after at least 47.3 Å, with 1210 k-points. On it r²SCAN-L's least direct gap is 1.21 eV. VASP's susceptibility, in 10⁻⁶ cm³ per mole of cells, and its tensors, in ppm, are:

```
Approximate magnetic susceptibility, vGv (10^-6 cm^3/mole)
     1        -36.650724         -0.000000          0.000000
     2         -0.000000        -36.694683          0.394502
     3          0.000000          0.413565        -46.495683

CSA tensor (J. Mason, Solid State Nucl. Magn. Reson. 2, 285 (1993))
  for chemical shielding  (including the isotropic core contribution)
  BDIR labels direction of applied magnetic field (i.e. B0)
  For BDIR==1, B0 along x-axis, etc.
  Induced field listed along cartesian directions for each BDIR
 ------------------------------------------------------------------------------------------
                 EXCLUDING G=0 CONTRIBUTION              INCLUDING G=0 CONTRIBUTION
 ------------------------------------------------------------------------------------------
  ion  BDIR            X           Y           Z                X           Y           Z
          (   iso_shield        span        skew ) (   iso_shield        span        skew )
 ------------------------------------------------------------------------------------------
    1     1     737.1214     -0.0000      0.0000         747.1786     -0.0000      0.0000
          2      -0.0000    228.7521    264.1905          -0.0000    238.8209    264.5367
          3      -0.0000   -422.7957    917.0864          -0.0000   -422.8516    929.0254
          (     627.6533    706.3708     -0.4649 ) (     638.3416    708.1284     -0.4611 )
    2     1     355.7660   -220.0229   -227.4760         365.8232   -220.0229   -227.4760
          2    -220.5863    607.7870   -133.9225        -220.5863    617.8558   -133.5763
          3     365.8154    210.3600    913.5089         365.8154    210.3041    925.4479
          (     625.6873    703.5198     -0.4685 ) (     636.3756    705.3811     -0.4646 )
    3     1     355.7660    220.0229    227.4760         365.8232    220.0229    227.4760
          2     220.5863    607.7870   -133.9225         220.5863    617.8558   -133.5763
          3    -365.8154    210.3600    913.5089        -365.8154    210.3041    925.4479
          (     625.6873    703.5198     -0.4685 ) (     636.3756    705.3811     -0.4646 )
```

The susceptibility's mean is -39.9. For a cell of 80.8 Å³ that is -0.821×10⁻⁶ by volume, so the sample's own field adds −(8π/3) × (-0.821) = 6.88 ppm. Atom 1's tensor without that term has the diagonal 737.12, 228.75, 917.09, whose mean is 627.65. With the term, and averaged over like atoms, Se1 has 633.22 ppm. Like atoms differ by at most 1.97 ppm before they are averaged.

| Site | σ₁₁ | σ₂₂ | σ₃₃ | Isotropic |
| --- | --- | --- | --- | --- |
| Se1 | 225.6 | 742.4 | 931.7 | 633.2 |

The coarser mesh makes the crystal repeat after at least 34.4 Å, with 448 k-points. On it r²SCAN-L's least direct gap is 1.19 eV. VASP's susceptibility, in 10⁻⁶ cm³ per mole of cells, and its tensors, in ppm, are:

```
Approximate magnetic susceptibility, vGv (10^-6 cm^3/mole)
     1        -37.084357         -0.000000          0.000000
     2         -0.000000        -37.017454          1.507241
     3          0.000000          1.460440        -45.374595

CSA tensor (J. Mason, Solid State Nucl. Magn. Reson. 2, 285 (1993))
  for chemical shielding  (including the isotropic core contribution)
  BDIR labels direction of applied magnetic field (i.e. B0)
  For BDIR==1, B0 along x-axis, etc.
  Induced field listed along cartesian directions for each BDIR
 ------------------------------------------------------------------------------------------
                 EXCLUDING G=0 CONTRIBUTION              INCLUDING G=0 CONTRIBUTION
 ------------------------------------------------------------------------------------------
  ion  BDIR            X           Y           Z                X           Y           Z
          (   iso_shield        span        skew ) (   iso_shield        span        skew )
 ------------------------------------------------------------------------------------------
    1     1     729.3424     -0.0000      0.0000         739.5491     -0.0000      0.0000
          2      -0.0000    225.4623    280.2344          -0.0000    235.6216    280.2496
          3      -0.0000   -428.8485    935.4535          -0.0000   -429.1109    947.1792
          (     630.0861    725.3783     -0.4105 ) (     640.7833    726.9621     -0.4076 )
    2     1     348.7724   -218.2365   -238.2939         358.9791   -218.2365   -238.2939
          2    -223.9363    590.4200   -151.0831        -223.9363    600.5794   -151.0679
          3     367.0468    208.8886    906.1137         367.0468    208.6261    917.8394
          (     615.1020    702.9307     -0.4529 ) (     625.7993    704.4125     -0.4497 )
    3     1     348.7724    218.2365    238.2939         358.9791    218.2365    238.2939
          2     223.9363    590.4200   -151.0831         223.9363    600.5794   -151.0679
          3    -367.0468    208.8886    906.1137        -367.0468    208.6261    917.8394
          (     615.1020    702.9307     -0.4529 ) (     625.7993    704.4125     -0.4497 )
```

The susceptibility's mean is -39.8. For a cell of 80.8 Å³ that is -0.819×10⁻⁶ by volume, so the sample's own field adds −(8π/3) × (-0.819) = 6.86 ppm. Atom 1's tensor without that term has the diagonal 729.34, 225.46, 935.45, whose mean is 630.09. With the term, and averaged over like atoms, Se1 has 626.95 ppm. Like atoms differ by at most 14.98 ppm before they are averaged.

| Site | σ₁₁ | σ₂₂ | σ₃₃ | Isotropic |
| --- | --- | --- | --- | --- |
| Se1 | 219.4 | 730.5 | 931.0 | 627.0 |

| Site | Atoms | Isotropic shielding (ppm) | Span (ppm) | Skew |
| --- | --- | --- | --- | --- |
| Se1 | 3 | 633.2 ± 6.3 | 706.1 ± 5.5 | -0.46 |

### Shifts

N's mean shielding in N2 is -80.3 ppm, so N1 has a shift of -80.3 − (-91.4) = +11.1 ppm. The others follow in the same way.

| Element | Reference | Its mean shielding (ppm) |
| --- | --- | --- |
| N | N2 | -80.3 |
| O | SeO2 | -44.3 |
| K | K2SeBr6 | 1227.0 |
| Se | SeO2 | 309.8 |
| Br | K2SeBr6 | 1603.1 |

| Phase | Site | Reference | Shift (ppm) |
| --- | --- | --- | --- |
| S44 | N1 | N2 | +11.1 ± 0.4 |
| S44 | N2 | N2 | -1.1 ± 0.7 |
| S44 | N3 | N2 | +7.3 ± 0.7 |
| S44 | N4 | N2 | +5.3 ± 0.4 |
| S44 | N5 | N2 | -0.1 ± 1.0 |
| S44 | N6 | N2 | -4.7 ± 0.4 |
| S44 | N7 | N2 | +3.7 ± 0.2 |
| S44 | N8 | N2 | +4.2 ± 0.4 |
| S44 | O1 | SeO2 | +183.2 ± 14.0 |
| S44 | O2 | SeO2 | +48.9 ± 4.3 |
| S44 | O3 | SeO2 | +174.9 ± 5.4 |
| S44 | O4 | SeO2 | +109.1 ± 6.9 |
| S44 | O5 | SeO2 | +84.8 ± 0.4 |
| S44 | O6 | SeO2 | +102.3 ± 29.1 |
| SeO2 | O1 | SeO2 | -25.3 ± 0.1 |
| SeO2 | O2 | SeO2 | +25.3 ± 0.1 |
| S44 | K1 | K2SeBr6 | +1.3 ± 2.6 |
| S44 | K2 | K2SeBr6 | +23.9 ± 4.3 |
| S44 | Se1 | SeO2 | +117.2 ± 267.5 |
| S44 | Se2 | SeO2 | +362.4 ± 17.9 |
| S44 | Se3 | SeO2 | -421.1 ± 52.1 |
| S44 | Se4 | SeO2 | +381.3 ± 0.7 |
| S44 | Se5 | SeO2 | +436.1 ± 8.7 |
| S44 | Se6 | SeO2 | +45.1 ± 93.9 |
| S44 | Se7 | SeO2 | +283.1 ± 1.4 |
| S44 | Se8 | SeO2 | -304.2 ± 59.3 |
| S44 | Se9 | SeO2 | +168.3 ± 19.0 |
| S44 | Se10 | SeO2 | +436.6 ± 68.3 |
| K2SeBr6 | Se1 | SeO2 | -582.6 ± 6.8 |
| Se | Se1 | SeO2 | -323.5 ± 6.4 |
| S44 | Br1 | K2SeBr6 | +323.0 ± 40.0 |
| S44 | Br2 | K2SeBr6 | -337.8 ± 199.9 |
| S44 | Br3 | K2SeBr6 | +218.6 ± 122.0 |
| S44 | Br4 | K2SeBr6 | +357.5 ± 116.8 |
| S44 | Br5 | K2SeBr6 | -185.9 ± 0.2 |
| S44 | Br6 | K2SeBr6 | +402.9 ± 91.7 |
| K2SeBr6 | Br1 | K2SeBr6 | -5.2 ± 11.3 |
| K2SeBr6 | Br2 | K2SeBr6 | -5.1 ± 9.8 |
| K2SeBr6 | Br3 | K2SeBr6 | +10.3 ± 1.5 |

### Pictures

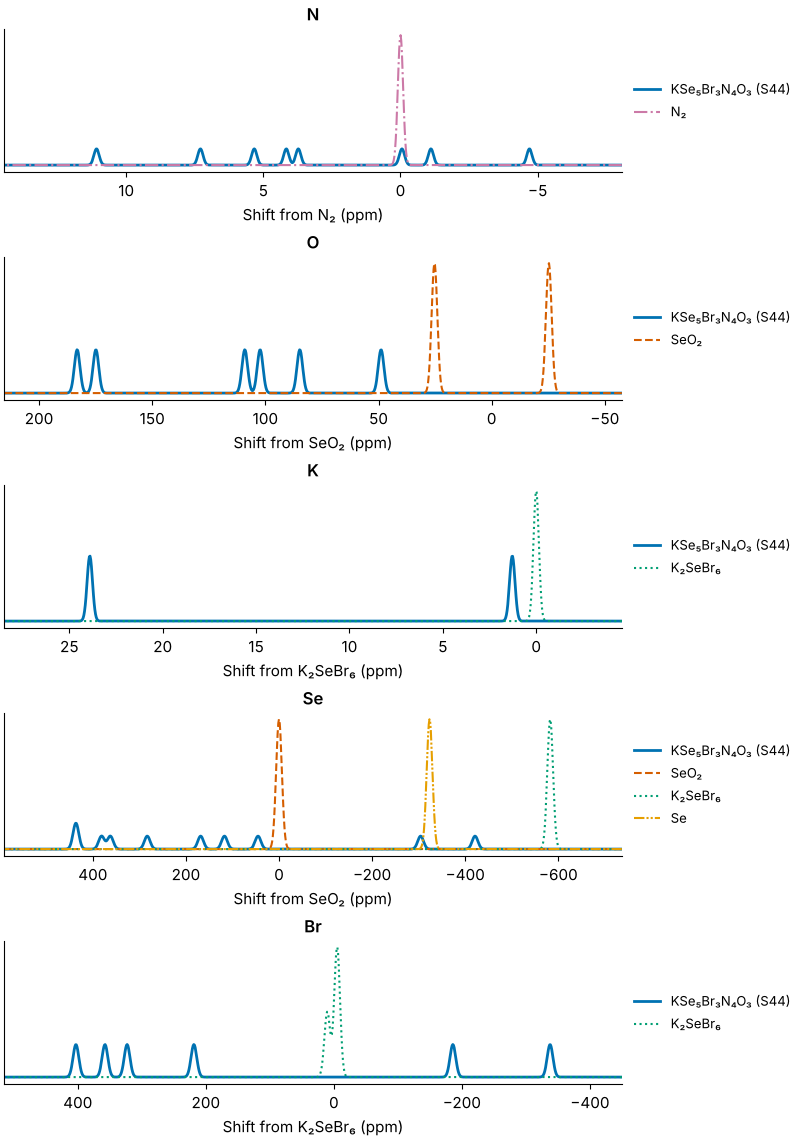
The isotropic NMR lines of KSe5Br3N4O3 (S44) and of its competing phases, as fast spinning would leave them, in r²SCAN-L. Areas follow the numbers of atoms. The widths are only for drawing, and quadrupolar shifts and broadening are left out.

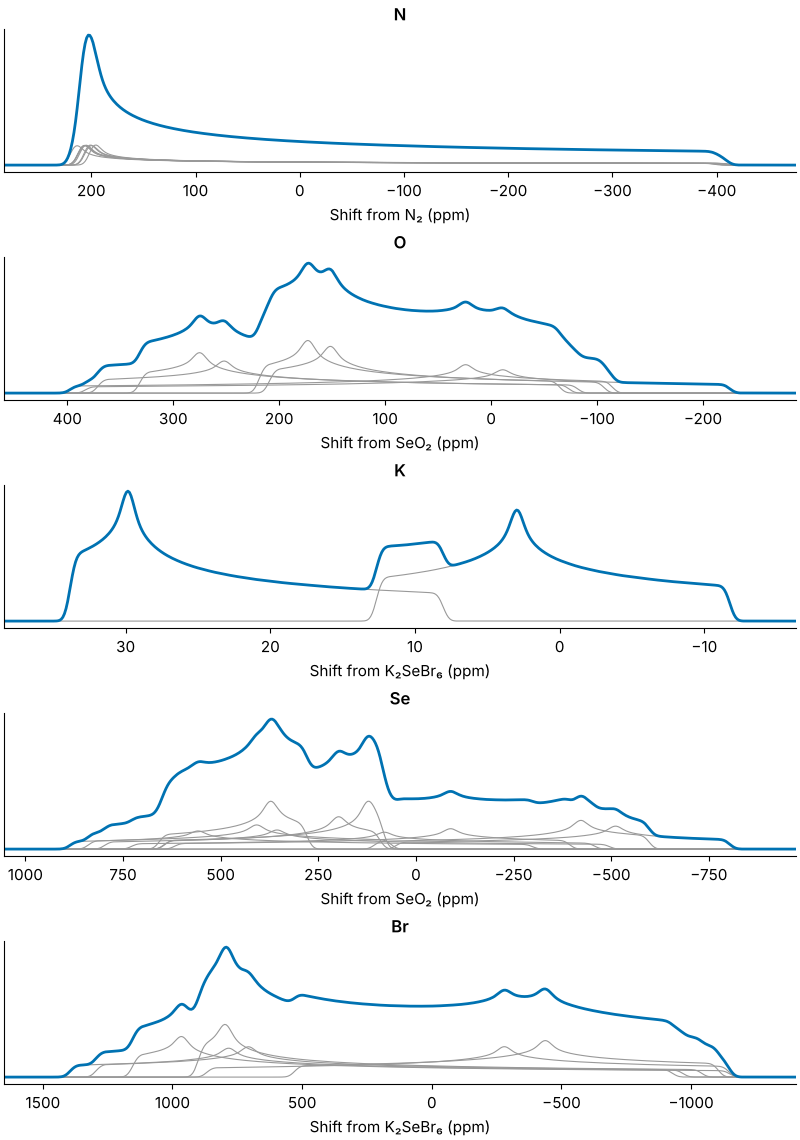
The lines of a powder of KSe5Br3N4O3 (S44) at rest, from the shieldings' anisotropy alone. Thick lines are the sums, and thin ones single sites. Quadrupolar and dipolar broadening are left out.


Each is the whole time from the start to the converged result. Like runs can differ several times over from one machine to another.

```
```

## Field gradients at the nuclei of KSe5Br3N4O3, polymorph S44

A nucleus with a spin above 1/2 isn't spherical, so its energy depends on its direction in the gradient of the electric field at its site. That gradient is a traceless tensor, zero at a cubic site, and comes mostly from the atom's own p and d electrons close to the nucleus. It is therefore a sensitive mark of how a site is bonded. Its principal values are ordered so that |Vxx| ≤ |Vyy| ≤ |Vzz|, and it is described by Vzz and the asymmetry η = |Vxx − Vyy|/|Vzz|. The sign of Vzz means little where η is near 1.

VASP finds the tensor from the all-electron density that the PAW method rebuilds inside each atom. The structures are held as they were relaxed in r²SCAN+rVV10, and the dispersion term, which hardly touches the density, is left out here. Each run is made in r²SCAN and again in LAK, a meta-GGA of another design, and the difference is the error bar. Each functional has its own zero of total energy, so the two energies can't be compared. The bar shows how far a value hangs on the functional, and leaves out the error of the structure, vibrations and spin–orbit coupling. Like atoms' values are averaged. A gradient under 0.005×10²¹ V/m² is within the numerical noise, and gets no η or coupling.

The coupling C_Q = eQVzz/h sets the levels of H = h C_Q [3Iz² − I(I + 1) + η(Ix² − Iy²)]/(4I(2I − 1)), whose transitions in no magnetic field are the lines of quadrupole resonance. Nuclear constants, which are inputs: ¹⁴N, spin 1, Q = 20.44 mb; ¹⁷O, spin 5/2, Q = -25.6 mb; ³⁹K, spin 3/2, Q = 60.3 mb; ⁷⁹Br, spin 3/2, Q = 308.7 mb. The usual NMR nuclei of Se have no quadrupole moment, so their gradients split no NMR line.

Polymorph S44 has the space group P1 and 32 atoms in its cell.

For reference, SeO2, K2SeBr6, N2 and Se are relaxed in the same way and put through the same calculation. They made up the lowest mixture of competing phases at 0 K in the learned potential of the structure search. DFT may favour another mixture, so a sample that split could hold other phases, with other spectra.

### KSe5Br3N4O3, polymorph S44

Within 0.02 Å its space group is P1, and its cell of 32 atoms has these vectors in Å, which fix x, y and z: a₁ = (6.6420, -0.0060, -0.0338); a₂ = (3.1699, 9.6948, -0.0597); a₃ = (1.7856, 3.2053, 12.7149). Each atom's number in VASP's tables for this cell (a supercell has its own), its site and its fractional coordinates are:

```
  1 N1    0.91057 0.07980 0.26238
  2 N2    0.10125 0.34031 0.41096
  3 N3    0.09776 0.40323 0.32943
  4 N4    0.02336 0.14012 0.25934
  5 N5    0.54897 0.56369 0.29491
  6 N6    0.51970 0.88561 0.39686
  7 N7    0.50748 0.91429 0.31140
  8 N8    0.64359 0.51394 0.23341
  9 O1    0.26008 0.41592 0.64920
 10 O2    0.38848 0.98937 0.76873
 11 O3    0.22900 0.68092 0.54400
 12 O4    0.79428 0.85784 0.62244
 13 O5    0.08130 0.99952 0.56366
 14 O6    0.70155 0.65406 0.81224
 15 K1    0.11055 0.19828 0.64606
 16 K2    0.43013 0.80487 0.63539
 17 Se1   0.08080 0.35977 0.86863
 18 Se2   0.34700 0.51407 0.54292
 19 Se3   0.89666 0.41582 0.01989
 20 Se4   0.54606 0.45750 0.98864
 21 Se5   0.62778 0.93618 0.81162
 22 Se6   0.57700 0.83241 0.99888
 23 Se7   0.90490 0.94815 0.52004
 24 Se8   0.28680 0.00838 0.04469
 25 Se9   0.99704 0.93368 0.03633
 26 Se10  0.94177 0.59942 0.75841
 27 Br1   0.60195 0.17966 0.48812
 28 Br2   0.45263 0.26680 0.11154
 29 Br3   0.72911 0.50092 0.58776
 30 Br4   0.68398 0.15720 0.82492
 31 Br5   0.02683 0.74240 0.18606
 32 Br6   0.12651 0.71565 0.84178
```

(This table is printed above, under “NMR shieldings of KSe5Br3N4O3, polymorph S44”.)

The main run is in r²SCAN, on a 4×3×2 mesh of k-points. Its settings, its last cycles and its gradients are:

```
ENCUT = 600
LASPH = True
EDIFF = 6.4e-06
ISMEAR = 0
SIGMA = 0.03
METAGGA = R2SCAN
LEFG = True

       N       E                     dE             d eps       ncg     rms          rms(c)
DAV:   9    -0.363430060160E+03    0.29792E-04   -0.24120E-04  5496   0.691E-02    0.167E-02
DAV:  10    -0.363430069340E+03   -0.91804E-05   -0.80669E-05  5200   0.386E-02    0.737E-03
DAV:  11    -0.363430070498E+03   -0.11574E-05   -0.82188E-06  2520   0.205E-02
   1 F= -.36343007E+03 E0= -.36343007E+03  d E =-.528799E-26

Electric field gradients (V/A^2)
---------------------------------------------------------------------
 ion       V_xx      V_yy      V_zz      V_xy      V_xz      V_yz
---------------------------------------------------------------------
   1     -67.826    10.311    57.515   -76.859     6.422     3.834
   2      55.642    37.916   -93.558    -1.239     4.470    50.205
   3      56.483    40.587   -97.070     0.853     4.697    51.388
   4     -65.971     9.735    56.237   -75.186     6.445     3.558
   5      37.048    -8.150   -28.898    34.185    39.159   -74.402
   6      51.717    55.380  -107.098     0.391   -21.309     0.728
   7      55.439    56.743  -112.182    -0.443   -22.586     0.733
   8      38.199    -8.256   -29.943    35.265    39.690   -74.835
   9      20.067   -73.196    53.129    42.657   -46.073   -62.916
  10     100.675   -45.734   -54.941   -26.117    83.135   -11.022
  11     -24.397   111.975   -87.578   -35.495    37.080    -4.975
  12     -29.008   -14.896    43.904    11.717   -84.698   -64.405
  13      88.777   -14.175   -74.602    42.634    62.813    22.014
  14      74.782   -19.878   -54.904   -66.341   -59.466    41.236
  15       2.515   -14.925    12.410    -9.250   -10.094     0.817
  16     -21.211     9.274    11.937     0.596   -10.293    -4.549
  17    -427.020   127.386   299.634  -195.025  -205.321   -87.169
  18     188.516   -39.328  -149.188    41.606   107.633  -169.125
  19     283.890  -366.688    82.798  -163.311   -49.996   338.130
  20     320.283  -168.338  -151.945   114.059  -131.511  -616.632
  21     -90.729   119.568   -28.839   191.520   106.715   -43.569
  22    -260.810    25.763   235.046  -353.782  -215.974    -8.453
  23     105.898   154.421  -260.319   -92.359   -45.223  -145.112
  24     322.233   146.143  -468.376   -71.325  -111.776   219.118
  25     147.626  -299.206   151.580   240.580    67.471  -559.989
  26     127.164    87.230  -214.394    79.595   118.943    56.865
  27     -34.189   245.803  -211.614  -272.665    26.435   -56.415
  28    -105.112    10.759    94.353   272.730  -296.552  -443.429
  29     335.516  -183.846  -151.670    37.623   140.132    28.229
  30    -106.059   391.088  -285.029   332.400    12.040    25.497
  31    -339.834     1.666   338.168    52.363   -44.553  -546.335
  32     101.089    11.121  -112.210   323.656   253.518   241.451
```

For an error bar it is repeated in LAK, on a 4×3×2 mesh of k-points. Its settings, its last cycles and its gradients are:

```
ENCUT = 600
LASPH = True
EDIFF = 6.4e-06
ISMEAR = 0
SIGMA = 0.03
METAGGA = LAK
LEFG = True

       N       E                     dE             d eps       ncg     rms          rms(c)
DAV:   9     0.144265798293E+03    0.55222E-05   -0.14199E-04  5320   0.525E-02    0.932E-03
DAV:  10     0.144265791036E+03   -0.72569E-05   -0.29666E-05  4200   0.286E-02    0.470E-03
DAV:  11     0.144265792431E+03    0.13951E-05   -0.36306E-06  2520   0.154E-02
   1 F= 0.14426579E+03 E0= 0.14426579E+03  d E =-.759657E-20

Electric field gradients (V/A^2)
---------------------------------------------------------------------
 ion       V_xx      V_yy      V_zz      V_xy      V_xz      V_yz
---------------------------------------------------------------------
   1     -66.041    10.052    55.988   -74.872     6.199     3.677
   2      54.278    36.868   -91.147    -1.243     4.277    48.885
   3      54.932    39.688   -94.620     0.894     4.646    49.954
   4     -64.160     9.502    54.657   -73.093     6.173     3.521
   5      35.942    -7.801   -28.141    33.300    38.099   -72.535
   6      50.235    53.936  -104.171     0.444   -20.706     0.684
   7      53.997    55.191  -109.188    -0.505   -21.948     0.633
   8      37.428    -8.302   -29.127    34.218    38.607   -72.809
   9      19.418   -72.375    52.957    42.484   -46.846   -63.457
  10     101.830   -46.631   -55.199   -26.253    82.534   -12.251
  11     -25.039   111.565   -86.526   -35.897    35.406    -5.405
  12     -28.041   -16.312    44.352    13.083   -84.028   -64.182
  13      88.246   -16.203   -72.043    43.495    62.391    21.746
  14      76.954   -21.057   -55.897   -66.779   -59.875    42.758
  15       2.267   -14.405    12.139    -9.041    -9.866     0.675
  16     -20.919     9.078    11.841     0.559   -10.039    -4.309
  17    -434.546   126.096   308.451  -194.563  -208.725   -98.044
  18     201.032   -44.780  -156.252    40.196   110.643  -173.302
  19     290.513  -369.488    78.976  -166.944   -54.826   339.323
  20     319.919  -171.471  -148.448   115.471  -134.543  -607.924
  21     -94.969   116.216   -21.246   205.829   112.509   -53.350
  22    -268.364    17.443   250.921  -359.180  -222.790    -7.006
  23     107.891   158.897  -266.788   -96.857   -42.585  -150.090
  24     333.014   139.053  -472.067   -74.150  -113.100   215.496
  25     146.374  -293.347   146.973   241.723    58.497  -558.134
  26     136.801    96.721  -233.522    82.357   127.004    50.196
  27     -32.076   238.033  -205.957  -267.203    26.856   -57.548
  28    -106.343    13.026    93.317   271.127  -298.140  -438.209
  29     330.763  -182.738  -148.025    35.434   132.279    23.220
  30    -105.168   392.179  -287.011   334.855    10.491    26.991
  31    -338.355     2.203   336.152    50.932   -47.168  -539.237
  32     103.017     9.781  -112.798   332.436   253.033   242.718
```

At Br5, atom 31 of the table, the tensor's principal values are -340.01, -405.70 and 745.70 V/Å². As 1 V/Å² is 10²⁰ V/m², Vzz = 74.570×10²¹ V/m², and η = |-34.001 − (-40.570)|/74.570 = 0.09. Its coupling is C_Q = eQVzz/h = 0.02418 × (308.7) × (74.570) = 556.617 MHz.

| Site | Atoms | Vzz (10²¹ V/m²) | η |
| --- | --- | --- | --- |
| N1 | 1 | -11.530 ± 0.301 | 0.00 ± <0.01 |
| N2 | 1 | -11.067 ± 0.286 | 0.01 ± <0.01 |
| N3 | 1 | -11.424 ± 0.298 | 0.04 ± <0.01 |
| N4 | 1 | -11.262 ± 0.313 | 0.01 ± <0.01 |
| N5 | 1 | -11.180 ± 0.291 | 0.01 ± <0.01 |
| N6 | 1 | -10.991 ± 0.301 | 0.01 ± <0.01 |
| N7 | 1 | -11.517 ± 0.308 | 0.02 ± <0.01 |
| N8 | 1 | -11.332 ± 0.304 | 0.01 ± <0.01 |
| O1 | 1 | +11.607 ± 0.070 | 0.79 ± 0.02 |
| O2 | 1 | +14.104 ± 0.065 | 0.29 ± 0.01 |
| O3 | 1 | +12.159 ± 0.022 | 0.73 ± 0.03 |
| O4 | 1 | +12.600 ± 0.014 | 0.51 ± 0.03 |
| O5 | 1 | +12.620 ± 0.018 | 0.53 ± 0.04 |
| O6 | 1 | +13.598 ± 0.216 | 0.24 ± 0.01 |
| K1 | 1 | +1.967 ± 0.053 | 0.96 ± <0.01 |
| K2 | 1 | -2.416 ± 0.040 | 0.44 ± 0.01 |
| Se1 | 1 | -54.703 ± 0.891 | 0.32 ± 0.03 |
| Se2 | 1 | -29.778 ± 1.005 | 0.48 ± 0.03 |
| Se3 | 1 | -56.536 ± 0.405 | 0.43 ± 0.02 |
| Se4 | 1 | -77.694 ± 0.882 | 0.48 ± 0.01 |
| Se5 | 1 | -26.037 ± 1.967 | 0.80 ± 0.07 |
| Se6 | 1 | -54.353 ± 1.335 | 0.41 ± 0.01 |
| Se7 | 1 | -31.821 ± 0.775 | 0.53 ± 0.02 |
| Se8 | 1 | -54.689 ± 0.193 | 0.43 ± 0.03 |
| Se9 | 1 | -74.108 ± 0.602 | 0.48 ± 0.01 |
| Se10 | 1 | -25.461 ± 1.986 | 0.78 ± 0.05 |
| Br1 | 1 | +41.840 ± 0.955 | 0.05 ± <0.01 |
| Br2 | 1 | +69.965 ± 0.396 | 0.12 ± 0.01 |
| Br3 | 1 | +37.635 ± 0.855 | 0.09 ± 0.02 |
| Br4 | 1 | +55.852 ± 0.306 | 0.02 ± <0.01 |
| Br5 | 1 | +74.570 ± 0.771 | 0.09 ± 0.01 |
| Br6 | 1 | +56.388 ± 0.754 | 0.06 ± 0.01 |

| Site | Nucleus | C_Q (MHz) | Lines with no applied or hyperfine field (MHz) |
| --- | --- | --- | --- |
| N1 | ¹⁴N | -5.70 ± 0.15 | 4.27, 4.28 |
| N2 | ¹⁴N | -5.47 ± 0.14 | 4.09, 4.11 |
| N3 | ¹⁴N | -5.65 ± 0.15 | 4.18, 4.29 |
| N4 | ¹⁴N | -5.57 ± 0.15 | 4.16, 4.19 |
| N5 | ¹⁴N | -5.53 ± 0.14 | 4.13, 4.16 |
| N6 | ¹⁴N | -5.43 ± 0.15 | 4.06, 4.09 |
| N7 | ¹⁴N | -5.69 ± 0.15 | 4.24, 4.29 |
| N8 | ¹⁴N | -5.60 ± 0.15 | 4.18, 4.22 |
| O1 | ¹⁷O | -7.18 ± 0.04 | 1.64, 1.97 |
| O2 | ¹⁷O | -8.73 ± 0.04 | 1.42, 2.58 |
| O3 | ¹⁷O | -7.53 ± 0.01 | 1.65, 2.08 |
| O4 | ¹⁷O | -7.80 ± 0.01 | 1.47, 2.23 |
| O5 | ¹⁷O | -7.81 ± 0.01 | 1.49, 2.23 |
| O6 | ¹⁷O | -8.42 ± 0.13 | 1.34, 2.50 |
| K1 | ³⁹K | +2.87 ± 0.08 | 1.64 |
| K2 | ³⁹K | -3.52 ± 0.06 | 1.82 |
| Br1 | ⁷⁹Br | +312.3 ± 7.1 | 156.2 |
| Br2 | ⁷⁹Br | +522.2 ± 3.0 | 261.8 |
| Br3 | ⁷⁹Br | +280.9 ± 6.4 | 140.7 |
| Br4 | ⁷⁹Br | +416.9 ± 2.3 | 208.5 |
| Br5 | ⁷⁹Br | +556.6 ± 5.8 | 278.7 |
| Br6 | ⁷⁹Br | +420.9 ± 5.6 | 210.6 |

### SeO2, a competing phase

Within 0.02 Å its space group is P42/mbc, and its cell of 24 atoms has these vectors in Å, which fix x, y and z: a₁ = (0.0000, 0.0000, 5.0601); a₂ = (8.2897, 0.0000, 0.0000); a₃ = (0.0000, 8.2897, 0.0000). Each atom's number in VASP's tables for this cell (a supercell has its own), its site and its fractional coordinates are:

(This output is printed above, under “NMR shieldings of KSe5Br3N4O3, polymorph S44”.)

(This table is printed above, under “NMR shieldings of KSe5Br3N4O3, polymorph S44”.)

The main run is in r²SCAN, on a 5×3×3 mesh of k-points. Its settings, its last cycles and its gradients are:

```
ENCUT = 600
LASPH = True
EDIFF = 4.8e-06
ISMEAR = 0
SIGMA = 0.03
METAGGA = R2SCAN
LEFG = True

       N       E                     dE             d eps       ncg     rms          rms(c)
DAV:   6    -0.227821999364E+03   -0.70111E-04   -0.40228E-04  2512   0.101E-01    0.299E-02
DAV:   7    -0.227822004880E+03   -0.55162E-05   -0.46176E-05  2384   0.882E-02    0.932E-03
DAV:   8    -0.227822007055E+03   -0.21755E-05   -0.13330E-05  1256   0.325E-02
   1 F= -.22782201E+03 E0= -.22782201E+03  d E =-.171467E-16

Electric field gradients (V/A^2)
---------------------------------------------------------------------
 ion       V_xx      V_yy      V_zz      V_xy      V_xz      V_yz
---------------------------------------------------------------------
   1     -82.502   130.621   -48.119    44.438     0.000     0.000
   2     -82.502   130.621   -48.119    44.438     0.000    -0.000
   3     130.621   -82.502   -48.119   -44.438     0.000    -0.000
   4     130.621   -82.502   -48.119   -44.438     0.000    -0.000
   5     130.621   -82.502   -48.119    44.438    -0.000    -0.000
   6     -82.502   130.621   -48.119   -44.438    -0.000     0.000
   7     -82.502   130.621   -48.119   -44.438    -0.000     0.000
   8     130.621   -82.502   -48.119    44.438    -0.000     0.000
   9     -21.818   -21.818    43.637   -23.111   101.445   101.445
  10     -21.818   -21.818    43.637    23.111  -101.445   101.445
  11     -21.818   -21.818    43.637    23.111   101.445  -101.445
  12     -21.818   -21.818    43.637   -23.111  -101.445  -101.445
  13     -21.818   -21.818    43.637   -23.111   101.445   101.445
  14     -21.818   -21.818    43.637    23.111  -101.445   101.445
  15     -21.818   -21.818    43.637    23.111   101.445  -101.445
  16     -21.818   -21.818    43.637   -23.111  -101.445  -101.445
  17      27.923  -269.264   241.341   226.808    -0.000    -0.000
  18      27.923  -269.264   241.341   226.808     0.000     0.000
  19    -269.264    27.923   241.341  -226.808    -0.000    -0.000
  20    -269.264    27.923   241.341  -226.808    -0.000    -0.000
  21    -269.264    27.923   241.341   226.808     0.000    -0.000
  22      27.923  -269.264   241.341  -226.808    -0.000     0.000
  23      27.923  -269.264   241.341  -226.808     0.000    -0.000
  24    -269.264    27.923   241.341   226.808     0.000     0.000
```

For an error bar it is repeated in LAK, on a 5×3×3 mesh of k-points. Its settings, its last cycles and its gradients are:

```
ENCUT = 600
LASPH = True
EDIFF = 4.8e-06
ISMEAR = 0
SIGMA = 0.03
METAGGA = LAK
LEFG = True

       N       E                     dE             d eps       ncg     rms          rms(c)
DAV:   8     0.258624649894E+02    0.53042E-05   -0.17864E-05  1608   0.300E-02    0.513E-03
DAV:   9     0.258624744647E+02    0.94754E-05   -0.51421E-06  1112   0.209E-02    0.266E-03
DAV:  10     0.258624759387E+02    0.14740E-05   -0.24645E-06  1080   0.151E-02
   1 F= 0.25862476E+02 E0= 0.25862476E+02  d E =-.288066E-21

Electric field gradients (V/A^2)
---------------------------------------------------------------------
 ion       V_xx      V_yy      V_zz      V_xy      V_xz      V_yz
---------------------------------------------------------------------
   1     -81.185   130.527   -49.342    43.383     0.000     0.000
   2     -81.185   130.527   -49.342    43.383     0.000    -0.000
   3     130.527   -81.185   -49.342   -43.383     0.000    -0.000
   4     130.527   -81.185   -49.342   -43.383     0.000    -0.000
   5     130.527   -81.185   -49.342    43.383    -0.000    -0.000
   6     -81.185   130.527   -49.342   -43.383    -0.000     0.000
   7     -81.185   130.527   -49.342   -43.383    -0.000     0.000
   8     130.527   -81.185   -49.342    43.383    -0.000     0.000
   9     -20.938   -20.938    41.876   -24.222   100.631   100.631
  10     -20.938   -20.938    41.876    24.222  -100.631   100.631
  11     -20.938   -20.938    41.876    24.222   100.631  -100.631
  12     -20.938   -20.938    41.876   -24.222  -100.631  -100.631
  13     -20.938   -20.938    41.876   -24.222   100.631   100.631
  14     -20.938   -20.938    41.876    24.222  -100.631   100.631
  15     -20.938   -20.938    41.876    24.222   100.631  -100.631
  16     -20.938   -20.938    41.876   -24.222  -100.631  -100.631
  17      29.591  -275.074   245.482   230.515     0.000     0.000
  18      29.591  -275.074   245.482   230.515     0.000     0.000
  19    -275.074    29.591   245.482  -230.515    -0.000    -0.000
  20    -275.074    29.591   245.482  -230.515    -0.000    -0.000
  21    -275.074    29.591   245.482   230.515    -0.000    -0.000
  22      29.591  -275.074   245.482  -230.515     0.000     0.000
  23      29.591  -275.074   245.482  -230.515     0.000    -0.000
  24    -275.074    29.591   245.482   230.515     0.000     0.000
```

At O2, atom 9 of the table, the tensor's principal values are 1.29, 149.50 and -150.79 V/Å². As 1 V/Å² is 10²⁰ V/m², Vzz = -15.079×10²¹ V/m², and η = |0.129 − (14.950)|/15.079 = 0.98. Its coupling is C_Q = eQVzz/h = 0.02418 × (-25.6) × (-15.079) = 9.334 MHz.

| Site | Atoms | Vzz (10²¹ V/m²) | η |
| --- | --- | --- | --- |
| O1 | 8 | +13.952 ± 0.044 | 0.31 ± 0.02 |
| O2 | 8 | -15.079 ± 0.033 | 0.98 ± 0.03 |
| Se1 | 8 | -39.182 ± 0.722 | 0.23 ± <0.01 |

| Site | Nucleus | C_Q (MHz) | Lines with no applied or hyperfine field (MHz) |
| --- | --- | --- | --- |
| O1 | ¹⁷O | -8.64 ± 0.03 | 1.42, 2.54 |
| O2 | ¹⁷O | +9.33 ± 0.02 | 2.44, 2.48 |

### K2SeBr6, a competing phase

Within 0.02 Å its space group is P21/c, and its cell of 18 atoms has these vectors in Å, which fix x, y and z: a₁ = (7.2612, 0.0000, 0.0027); a₂ = (0.0000, 7.3160, 0.0000); a₃ = (0.0844, 0.0000, 10.4520). Each atom's number in VASP's tables for this cell (a supercell has its own), its site and its fractional coordinates are:

(This output is printed above, under “NMR shieldings of KSe5Br3N4O3, polymorph S44”.)

(This table is printed above, under “NMR shieldings of KSe5Br3N4O3, polymorph S44”.)

The main run is in r²SCAN, on a 3×3×3 mesh of k-points. Its settings, its last cycles and its gradients are:

```
ENCUT = 600
LASPH = True
EDIFF = 3.6e-06
ISMEAR = 0
SIGMA = 0.03
METAGGA = R2SCAN
LEFG = True

       N       E                     dE             d eps       ncg     rms          rms(c)
DAV:   7    -0.239884406022E+03    0.48825E-04   -0.15242E-04  2342   0.515E-02    0.199E-02
DAV:   8    -0.239884401796E+03    0.42259E-05   -0.16279E-05  1792   0.173E-02    0.792E-03
DAV:   9    -0.239884402033E+03   -0.23689E-06   -0.16614E-06  1157   0.103E-02
   1 F= -.23988440E+03 E0= -.23988440E+03  d E =-.197888E-23

Electric field gradients (V/A^2)
---------------------------------------------------------------------
 ion       V_xx      V_yy      V_zz      V_xy      V_xz      V_yz
---------------------------------------------------------------------
   1       1.089     0.689    -1.778     5.117    -0.594     0.839
   2       1.089     0.689    -1.778    -5.117    -0.594    -0.839
   3       1.089     0.689    -1.778     5.117    -0.594     0.839
   4       1.089     0.689    -1.778    -5.117    -0.594    -0.839
   5       0.057     1.128    -1.185    -0.099     1.028     2.840
   6       0.057     1.128    -1.185     0.099     1.028    -2.840
   7    -211.437  -231.862   443.299    -3.967   -95.958    13.198
   8    -211.437  -231.862   443.299    -3.967   -95.958    13.198
   9     208.923     7.503  -216.426   323.892    59.518    54.027
  10    -211.437  -231.862   443.299     3.967   -95.958   -13.198
  11     208.923     7.503  -216.426   323.892    59.518    54.027
  12     208.923     7.503  -216.426  -323.892    59.518   -54.027
  13      -2.025   220.311  -218.286  -325.793    43.612   -45.855
  14      -2.025   220.311  -218.286   325.793    43.612    45.855
  15      -2.025   220.311  -218.286  -325.793    43.612   -45.855
  16      -2.025   220.311  -218.286   325.793    43.612    45.855
  17     208.923     7.503  -216.426  -323.892    59.518   -54.027
  18    -211.437  -231.862   443.299     3.967   -95.958   -13.198
```

For an error bar it is repeated in LAK, on a 3×3×3 mesh of k-points. Its settings, its last cycles and its gradients are:

```
ENCUT = 600
LASPH = True
EDIFF = 3.6e-06
ISMEAR = 0
SIGMA = 0.03
METAGGA = LAK
LEFG = True

       N       E                     dE             d eps       ncg     rms          rms(c)
DAV:   7     0.221578173117E+03   -0.22932E-04   -0.30071E-05  2144   0.283E-02    0.762E-03
DAV:   8     0.221578182297E+03    0.91794E-05   -0.39565E-06  1160   0.133E-02    0.158E-03
DAV:   9     0.221578181988E+03   -0.30927E-06   -0.96054E-07  1160   0.116E-02
   1 F= 0.22157818E+03 E0= 0.22157818E+03  d E =-.202550E-13

Electric field gradients (V/A^2)
---------------------------------------------------------------------
 ion       V_xx      V_yy      V_zz      V_xy      V_xz      V_yz
---------------------------------------------------------------------
   1       1.017     0.584    -1.601     4.829    -0.565     0.672
   2       1.017     0.584    -1.601    -4.829    -0.565    -0.672
   3       1.017     0.584    -1.601     4.829    -0.565     0.672
   4       1.017     0.584    -1.601    -4.829    -0.565    -0.672
   5       0.234     1.001    -1.235    -0.112     0.712     2.772
   6       0.234     1.001    -1.235     0.112     0.712    -2.772
   7    -207.307  -227.202   434.509    -3.431   -94.270    11.953
   8    -207.307  -227.202   434.509    -3.431   -94.270    11.953
   9     205.111     6.536  -211.648   317.840    58.859    53.205
  10    -207.307  -227.202   434.509     3.431   -94.270   -11.953
  11     205.111     6.536  -211.648   317.840    58.859    53.205
  12     205.111     6.536  -211.648  -317.840    58.859   -53.205
  13      -2.060   216.124  -214.064  -319.555    42.881   -45.426
  14      -2.060   216.124  -214.064   319.555    42.881    45.426
  15      -2.060   216.124  -214.064  -319.555    42.881   -45.426
  16      -2.060   216.124  -214.064   319.555    42.881    45.426
  17     205.111     6.536  -211.648  -317.840    58.859   -53.205
  18    -207.307  -227.202   434.509     3.431   -94.270   -11.953
```

At Br3, atom 13 of the table, the tensor's principal values are -219.25, -239.93 and 459.18 V/Å². As 1 V/Å² is 10²⁰ V/m², Vzz = 45.918×10²¹ V/m², and η = |-21.925 − (-23.993)|/45.918 = 0.05. Its coupling is C_Q = eQVzz/h = 0.02418 × (308.7) × (45.918) = 342.746 MHz.

| Site | Atoms | Vzz (10²¹ V/m²) | η |
| --- | --- | --- | --- |
| K1 | 4 | +0.601 ± 0.038 | 0.53 ± <0.01 |
| Se1 | 2 | -0.334 ± 0.011 | 0.87 ± 0.07 |
| Br1 | 4 | +45.734 ± 0.905 | 0.02 ± <0.01 |
| Br2 | 4 | +45.690 ± 0.864 | 0.04 ± <0.01 |
| Br3 | 4 | +45.918 ± 0.872 | 0.05 ± <0.01 |

| Site | Nucleus | C_Q (MHz) | Lines with no applied or hyperfine field (MHz) |
| --- | --- | --- | --- |
| K1 | ³⁹K | +0.877 ± 0.055 | 0.458 |
| Br1 | ⁷⁹Br | +341.4 ± 6.8 | 170.7 |
| Br2 | ⁷⁹Br | +341.0 ± 6.5 | 170.6 |
| Br3 | ⁷⁹Br | +342.7 ± 6.5 | 171.4 |

### N2, a competing phase

Within 0.02 Å its space group is Pa-3, and its cell of 8 atoms has these vectors in Å, which fix x, y and z: a₁ = (5.4777, 0.0000, 0.0000); a₂ = (0.0000, 5.4777, 0.0000); a₃ = (0.0000, 0.0000, 5.4777). Each atom's number in VASP's tables for this cell (a supercell has its own), its site and its fractional coordinates are:

```
  1 N1    0.55780 0.55780 0.55780
  2 N1    0.94220 0.44220 0.05780
  3 N1    0.05780 0.94220 0.44220
  4 N1    0.44220 0.05780 0.94220
  5 N1    0.44220 0.44220 0.44220
  6 N1    0.05780 0.55780 0.94220
  7 N1    0.94220 0.05780 0.55780
  8 N1    0.55780 0.94220 0.05780
```

| Site | Atoms in the cell | Neighbours (within 1.2 times either atom's nearest, as they are or scaled by covalent radii, with no atom but hydrogen between; a cation among anions lists only those) |
| --- | --- | --- |
| N1 | 8 | 1 N at 1.10 Å |

The main run is in r²SCAN, on a 4×4×4 mesh of k-points. Its settings, its last cycles and its gradients are:

```
ENCUT = 600
LASPH = True
EDIFF = 1.6e-06
ISMEAR = 0
SIGMA = 0.03
METAGGA = R2SCAN
LEFG = True

       N       E                     dE             d eps       ncg     rms          rms(c)
DAV:   5    -0.736826708427E+02   -0.23285E-04   -0.27175E-05   844   0.475E-02    0.589E-03
DAV:   6    -0.736826753359E+02   -0.44932E-05   -0.37012E-06   676   0.220E-02    0.276E-03
DAV:   7    -0.736826756911E+02   -0.35523E-06   -0.46600E-07   364   0.103E-02
   1 F= -.73682676E+02 E0= -.73682676E+02  d E =-.107228E-10

Electric field gradients (V/A^2)
---------------------------------------------------------------------
 ion       V_xx      V_yy      V_zz      V_xy      V_xz      V_yz
---------------------------------------------------------------------
   1      -0.000    -0.000     0.000   -56.910   -56.910   -56.910
   2       0.000    -0.000    -0.000   -56.910    56.910    56.910
   3      -0.000     0.000    -0.000    56.910    56.910   -56.910
   4      -0.000    -0.000     0.000    56.910   -56.910    56.910
   5      -0.000     0.000     0.000   -56.910   -56.910   -56.910
   6      -0.000     0.000    -0.000   -56.910    56.910    56.910
   7       0.000    -0.000    -0.000    56.910    56.910   -56.910
   8      -0.000     0.000    -0.000    56.910   -56.910    56.910
```

For an error bar it is repeated in LAK, on a 4×4×4 mesh of k-points. Its settings, its last cycles and its gradients are:

```
ENCUT = 600
LASPH = True
EDIFF = 1.6e-06
ISMEAR = 0
SIGMA = 0.03
METAGGA = LAK
LEFG = True

       N       E                     dE             d eps       ncg     rms          rms(c)
DAV:   5    -0.672372956554E+02   -0.84957E-04   -0.74161E-04   772   0.266E-01    0.110E-02
DAV:   6    -0.672372943435E+02    0.13120E-05   -0.26567E-05   904   0.513E-02    0.721E-03
DAV:   7    -0.672372938441E+02    0.49939E-06   -0.37732E-06   644   0.190E-02
   1 F= -.67237294E+02 E0= -.67237294E+02  d E =-.360295E-11

Electric field gradients (V/A^2)
---------------------------------------------------------------------
 ion       V_xx      V_yy      V_zz      V_xy      V_xz      V_yz
---------------------------------------------------------------------
   1      -0.000    -0.000     0.000   -55.363   -55.363   -55.363
   2       0.000     0.000    -0.000   -55.363    55.363    55.363
   3      -0.000     0.000    -0.000    55.363    55.363   -55.363
   4      -0.000     0.000    -0.000    55.363   -55.363    55.363
   5      -0.000     0.000    -0.000   -55.363   -55.363   -55.363
   6      -0.000     0.000    -0.000   -55.363    55.363    55.363
   7       0.000     0.000    -0.000    55.363    55.363   -55.363
   8      -0.000     0.000    -0.000    55.363   -55.363    55.363
```

At N1, atom 1 of the table, the tensor's principal values are 56.91, 56.91 and -113.82 V/Å². As 1 V/Å² is 10²⁰ V/m², Vzz = -11.382×10²¹ V/m², and η = |5.691 − (5.691)|/11.382 = 0.00. Its coupling is C_Q = eQVzz/h = 0.02418 × (20.44) × (-11.382) = -5.625 MHz.

| Site | Atoms | Vzz (10²¹ V/m²) | η |
| --- | --- | --- | --- |
| N1 | 8 | -11.382 ± 0.309 | 0.00 ± <0.01 |

| Site | Nucleus | C_Q (MHz) | Lines with no applied or hyperfine field (MHz) |
| --- | --- | --- | --- |
| N1 | ¹⁴N | -5.63 ± 0.15 | 4.22, 4.22 |

### Se, a competing phase

Within 0.02 Å its space group is P3221, and its cell of 3 atoms has these vectors in Å, which fix x, y and z: a₁ = (4.3044, 0.0000, 0.0000); a₂ = (-2.1522, 3.7277, 0.0000); a₃ = (0.0000, 0.0000, 5.0352). Each atom's number in VASP's tables for this cell (a supercell has its own), its site and its fractional coordinates are:

```
  1 Se1   0.22775 0.00000 0.66667
  2 Se1   0.00000 0.22775 0.33333
  3 Se1   0.77225 0.77225 0.00000
```

| Site | Atoms in the cell | Neighbours (within 1.2 times either atom's nearest, as they are or scaled by covalent radii, with no atom but hydrogen between; a cation among anions lists only those) |
| --- | --- | --- |
| Se1 | 3 | 2 Se at 2.39 Å |

The main run is in r²SCAN, on a 6×6×5 mesh of k-points. Its settings, its last cycles and its gradients are:

```
ENCUT = 600
LASPH = True
EDIFF = 6e-07
ISMEAR = 0
SIGMA = 0.03
METAGGA = R2SCAN
LEFG = True

       N       E                     dE             d eps       ncg     rms          rms(c)
DAV:   4    -0.429247954542E+02   -0.52016E-05   -0.10264E-04  1240   0.689E-02    0.138E-02
DAV:   5    -0.429247998439E+02   -0.43897E-05   -0.18706E-05   944   0.375E-02    0.316E-03
DAV:   6    -0.429248002658E+02   -0.42187E-06   -0.18829E-06  1248   0.858E-03
   1 F= -.42924800E+02 E0= -.42924800E+02  d E =-.261447E-21

Electric field gradients (V/A^2)
---------------------------------------------------------------------
 ion       V_xx      V_yy      V_zz      V_xy      V_xz      V_yz
---------------------------------------------------------------------
   1     173.819  -373.054   199.235    -0.000    -0.000  -343.900
   2    -236.336    37.100   199.235  -236.803   297.826   171.950
   3    -236.336    37.100   199.235   236.802  -297.826   171.950
```

For an error bar it is repeated in LAK, on a 6×6×5 mesh of k-points. Its settings, its last cycles and its gradients are:

```
ENCUT = 600
LASPH = True
EDIFF = 6e-07
ISMEAR = 0
SIGMA = 0.03
METAGGA = LAK
LEFG = True

       N       E                     dE             d eps       ncg     rms          rms(c)
DAV:   4     0.450326521051E+02   -0.73994E-04   -0.14015E-04  1272   0.972E-02    0.159E-02
DAV:   5     0.450326131431E+02   -0.38962E-04   -0.45821E-05   928   0.564E-02    0.393E-03
DAV:   6     0.450326129314E+02   -0.21171E-06   -0.16685E-06  1232   0.110E-02
   1 F= 0.45032613E+02 E0= 0.45032613E+02  d E =-.221467E-18

Electric field gradients (V/A^2)
---------------------------------------------------------------------
 ion       V_xx      V_yy      V_zz      V_xy      V_xz      V_yz
---------------------------------------------------------------------
   1     172.646  -386.138   213.492    -0.000    -0.000  -356.399
   2    -246.442    32.950   213.492  -241.961   308.650   178.199
   3    -246.442    32.950   213.493   241.960  -308.650   178.199
```

At Se1, atom 1 of the table, the tensor's principal values are 173.82, 360.47 and -534.29 V/Å². As 1 V/Å² is 10²⁰ V/m², Vzz = -53.429×10²¹ V/m², and η = |17.382 − (36.047)|/53.429 = 0.35.

| Site | Atoms | Vzz (10²¹ V/m²) | η |
| --- | --- | --- | --- |
| Se1 | 3 | -53.429 ± 1.777 | 0.35 ± 0.03 |

### Pictures

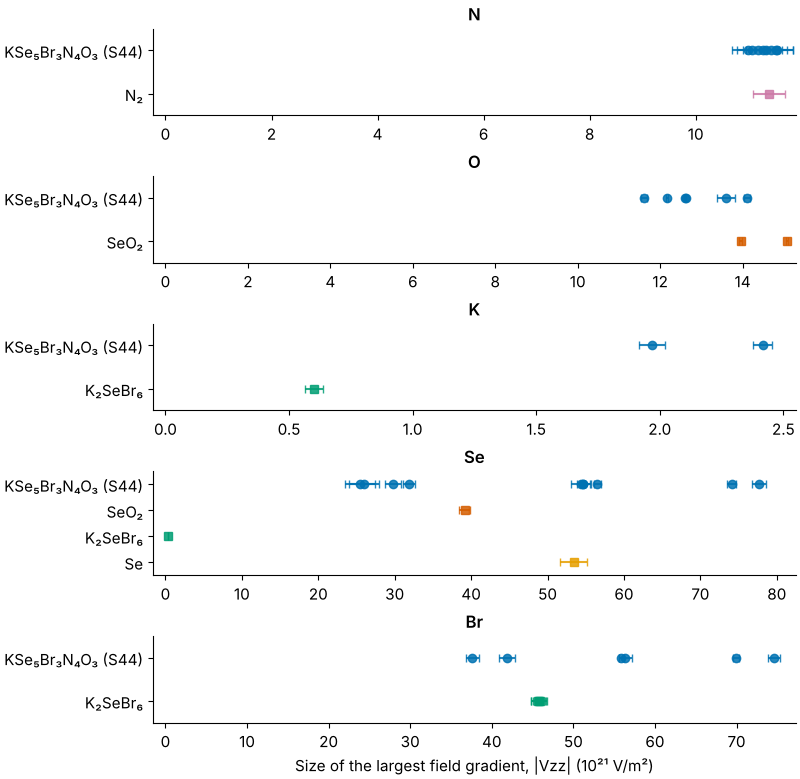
The size of the largest principal field gradient, |Vzz|, at each site of KSe5Br3N4O3 (S44), as circles, and of its competing phases, as squares, in VASP's r²SCAN. A bar is the change to LAK. Each element has its own scale.


Each is the whole time from the start to the converged result. Like runs can differ several times over from one machine to another.

```
```

Further known sources of error: the PAW files or their frozen cores.

## Core-level photoemission of KSe5Br3N4O3, polymorph S44

A core electron's binding energy is the cost of taking it out, and has two parts. The first is the depth of its level in the ground state, which follows the electrostatic potential at the atom. The second is the energy that the other electrons gain as they screen the hole. The second's change between crystals can outweigh the first's, so both are calculated. What the hole adds to the depth is E(hole) − E(ground) + the level in that supercell + the images' correction, or in a metal less the Fermi level in place of that correction. Softer PAW files move the zero of all levels, so a supercell's level differs from that in the crystal's own cell.

The depths come from the crystal's own cell, in r²SCAN at a cutoff of 500 eV, on the structure that r²SCAN+rVV10 relaxed. They are repeated in LAK, a meta-GGA of another design, for an error bar. A level includes exchange and correlation, and feels the potential over its own shell, so its shifts differ from shell to shell, and from those of the electrostatic potential at the core. The holes are made one at a time in supercells, in the same functional at 450 eV with the atoms held, and with softer PAW files for the atoms that only screen. They are made on sites that are picked to differ in depth and in neighbours, and each other site takes the screening of the one that is most like it in both.

Every energy with a hole holds a constant of that atom's PAW file, so the sums below aren't binding energies, and only their differences between crystals or sites have meaning. Each crystal's energies are counted from its own valence top, or from its Fermi level if it has no gap. A spectrometer counts from the Fermi level, whose place in a gap depends on the sample, so a measurement would shift all of one insulator's lines together, and their spacings are the safer test. Spin–orbit partners, multiplets and satellites aren't calculated.

Polymorph S44 has the space group P1 and 32 atoms in its cell.

For reference, SeO2, K2SeBr6, N2 and Se are relaxed in the same way and put through the same calculation. They made up the lowest mixture of competing phases at 0 K in the learned potential of the structure search. DFT may favour another mixture, so a sample that split could hold other phases, with other spectra.

### KSe5Br3N4O3, polymorph S44

Within 0.02 Å its space group is P1, and its cell of 32 atoms has these vectors in Å, which fix x, y and z: a₁ = (6.6420, -0.0060, -0.0338); a₂ = (3.1699, 9.6948, -0.0597); a₃ = (1.7856, 3.2053, 12.7149). Each atom's number in VASP's tables for this cell (a supercell has its own), its site and its fractional coordinates are:

(This output is printed above, under “Field gradients at the nuclei of KSe5Br3N4O3, polymorph S44”.)

(This table is printed above, under “NMR shieldings of KSe5Br3N4O3, polymorph S44”.)

The ground state in r²SCAN, on a 4×3×2 mesh, where the highest filled level is at 0.1520 and the lowest empty one at 1.5677 eV. Its core levels, by atom, are:

```
       N       E                     dE             d eps       ncg     rms          rms(c)
DAV:  12    -0.363355454838E+03   -0.29354E-05   -0.49325E-06  2096   0.141E-02
   1 F= -.36335545E+03 E0= -.36335545E+03  d E =-.811694E-24

the core state eigenenergies are
   1-  1s   -388.9632
   2-  1s   -389.1580
   3-  1s   -389.1407
   4-  1s   -388.9315
   5-  1s   -389.0559
   6-  1s   -389.0839
   7-  1s   -389.0931
   8-  1s   -389.0715
   9-  1s   -518.4477
  10-  1s   -518.7858
  11-  1s   -518.3402
  12-  1s   -518.1486
  13-  1s   -518.0863
  14-  1s   -518.8794
  15-  1s  -3553.5067  2s   -358.0155  2p   -284.9690
  16-  1s  -3553.1003  2s   -357.6214  2p   -284.5737
  17-  1s -12572.6527  2s  -1626.6444  2p  -1434.5469  3s   -218.6195  3p   -157.3077
       3d    -55.5556
  18-  1s -12574.8048  2s  -1628.6616  2p  -1436.5694  3s   -220.8090  3p   -159.4975
       3d    -57.7234
  19-  1s -12572.8909  2s  -1626.8682  2p  -1434.7719  3s   -218.8403  3p   -157.5279
       3d    -55.7728
  20-  1s -12572.9767  2s  -1626.9362  2p  -1434.8426  3s   -218.8742  3p   -157.5609
       3d    -55.8009
  21-  1s -12575.0695  2s  -1628.9477  2p  -1436.8586  3s   -220.9593  3p   -159.6462
       3d    -57.8745
  22-  1s -12572.5820  2s  -1626.5806  2p  -1434.4823  3s   -218.5626  3p   -157.2511
       3d    -55.5004
  23-  1s -12574.6834  2s  -1628.5324  2p  -1436.4412  3s   -220.6683  3p   -159.3563
       3d    -57.5802
  24-  1s -12572.9477  2s  -1626.9246  2p  -1434.8285  3s   -218.8958  3p   -157.5835
       3d    -55.8284
  25-  1s -12573.0679  2s  -1627.0297  2p  -1434.9357  3s   -218.9755  3p   -157.6624
       3d    -55.9033
  26-  1s -12575.0531  2s  -1628.9290  2p  -1436.8407  3s   -220.9192  3p   -159.6056
       3d    -57.8332
  27-  1s -13386.6173  2s  -1752.1196  2p  -1549.1287  3s   -242.2375  3p   -176.8864
       3d    -68.3013
  28-  1s -13387.3456  2s  -1752.8324  2p  -1549.8434  3s   -242.9371  3p   -177.5854
       3d    -68.9975
  29-  1s -13386.8323  2s  -1752.3356  2p  -1549.3447  3s   -242.4539  3p   -177.1028
       3d    -68.5180
  30-  1s -13387.4739  2s  -1752.9659  2p  -1549.9764  3s   -243.0731  3p   -177.7217
       3d    -69.1350
  31-  1s -13387.4024  2s  -1752.8882  2p  -1549.8992  3s   -242.9908  3p   -177.6390
       3d    -69.0508
  32-  1s -13387.5004  2s  -1752.9979  2p  -1550.0076  3s   -243.1150  3p   -177.7639
       3d    -69.1780
```

The ground state in LAK, on a 4×3×2 mesh, where the highest filled level is at 0.1728 and the lowest empty one at 1.7584 eV. Its core levels, by atom, are:

```
       N       E                     dE             d eps       ncg     rms          rms(c)
DAV:  12     0.144306522370E+03   -0.20735E-05   -0.32957E-06  2440   0.137E-02
   1 F= 0.14430652E+03 E0= 0.14430652E+03  d E =-.107382E-28

the core state eigenenergies are
   1-  1s   -389.4598
   2-  1s   -389.6716
   3-  1s   -389.6354
   4-  1s   -389.4252
   5-  1s   -389.5616
   6-  1s   -389.5854
   7-  1s   -389.5834
   8-  1s   -389.5749
   9-  1s   -519.0976
  10-  1s   -519.4631
  11-  1s   -519.0085
  12-  1s   -518.7830
  13-  1s   -518.7675
  14-  1s   -519.4928
  15-  1s  -3559.5195  2s   -360.9801  2p   -287.9764
  16-  1s  -3559.1205  2s   -360.5939  2p   -287.5889
  17-  1s -12586.9814  2s  -1633.9559  2p  -1442.6777  3s   -222.1460  3p   -160.5364
       3d    -58.0224
  18-  1s -12589.0718  2s  -1635.9312  2p  -1444.6515  3s   -224.2851  3p   -162.6733
       3d    -60.1353
  19-  1s -12587.1637  2s  -1634.1271  2p  -1442.8495  3s   -222.3171  3p   -160.7069
       3d    -58.1900
  20-  1s -12587.2519  2s  -1634.2013  2p  -1442.9257  3s   -222.3630  3p   -160.7526
       3d    -58.2333
  21-  1s -12589.3101  2s  -1636.1956  2p  -1444.9197  3s   -224.4402  3p   -162.8297
       3d    -60.2980
  22-  1s -12586.9155  2s  -1633.8969  2p  -1442.6181  3s   -222.0947  3p   -160.4855
       3d    -57.9731
  23-  1s -12588.9415  2s  -1635.7936  2p  -1444.5148  3s   -224.1360  3p   -162.5237
       3d    -59.9837
  24-  1s -12587.2417  2s  -1634.2050  2p  -1442.9274  3s   -222.3943  3p   -160.7842
       3d    -58.2674
  25-  1s -12587.3446  2s  -1634.2975  2p  -1443.0213  3s   -222.4688  3p   -160.8587
       3d    -58.3401
  26-  1s -12589.2876  2s  -1636.1705  2p  -1444.8957  3s   -224.3956  3p   -162.7848
       3d    -60.2524
  27-  1s -13401.7201  2s  -1759.9652  2p  -1557.8121  3s   -246.0446  3p   -180.4102
       3d    -71.1273
  28-  1s -13402.4183  2s  -1760.6525  2p  -1558.5002  3s   -246.7256  3p   -181.0911
       3d    -71.8056
  29-  1s -13401.9145  2s  -1760.1617  2p  -1558.0083  3s   -246.2434  3p   -180.6091
       3d    -71.3266
  30-  1s -13402.5650  2s  -1760.8037  2p  -1558.6512  3s   -246.8792  3p   -181.2450
       3d    -71.9611
  31-  1s -13402.5049  2s  -1760.7370  2p  -1558.5850  3s   -246.8063  3p   -181.1716
       3d    -71.8857
  32-  1s -13402.5706  2s  -1760.8160  2p  -1558.6626  3s   -246.9035  3p   -181.2696
       3d    -71.9868
```

A level's depth is the highest filled level less its own energy:

| Site | Shell | Depth in r²SCAN (eV) | Depth in LAK (eV) |
| --- | --- | --- | --- |
| N1 | 1s | 389.115 | 389.633 |
| N2 | 1s | 389.310 | 389.844 |
| N3 | 1s | 389.293 | 389.808 |
| N4 | 1s | 389.084 | 389.598 |
| N5 | 1s | 389.208 | 389.734 |
| N6 | 1s | 389.236 | 389.758 |
| N7 | 1s | 389.245 | 389.756 |
| N8 | 1s | 389.224 | 389.748 |
| O1 | 1s | 518.600 | 519.270 |
| O2 | 1s | 518.938 | 519.636 |
| O3 | 1s | 518.492 | 519.181 |
| O4 | 1s | 518.301 | 518.956 |
| O5 | 1s | 518.238 | 518.940 |
| O6 | 1s | 519.031 | 519.666 |
| K1 | 2p | 285.121 | 288.149 |
| K2 | 2p | 284.726 | 287.762 |
| Se1 | 3d | 55.708 | 58.195 |
| Se2 | 3d | 57.875 | 60.308 |
| Se3 | 3d | 55.925 | 58.363 |
| Se4 | 3d | 55.953 | 58.406 |
| Se5 | 3d | 58.026 | 60.471 |
| Se6 | 3d | 55.652 | 58.146 |
| Se7 | 3d | 57.732 | 60.157 |
| Se8 | 3d | 55.980 | 58.440 |
| Se9 | 3d | 56.055 | 58.513 |
| Se10 | 3d | 57.985 | 60.425 |
| Br1 | 3d | 68.453 | 71.300 |
| Br2 | 3d | 69.150 | 71.978 |
| Br3 | 3d | 68.670 | 71.499 |
| Br4 | 3d | 69.287 | 72.134 |
| Br5 | 3d | 69.203 | 72.058 |
| Br6 | 3d | 69.330 | 72.160 |

Its holes are made in a supercell of 64 atoms, in which a hole's images lie at least 10.3 Å away. The electron leaves the cell, whose charge a uniform background cancels.

The charge's images are screened by the electrons' permittivity, which r²SCAN gives, for independent particles and at zero frequency, as:

```
  frequency dependent      REAL DIELECTRIC FUNCTION (independent particle, no local field effects) density-density
     E(ev)        X           Y           Z
  ------------------------------------------------
    0.000000    4.825159    4.290975    4.068174
```

Only the diagonal is shown and used.

With it, Ewald's sum for a point charge in this supercell gives 0.391 eV, which the images have taken off the hole's energy and is added back.

A hole in N2's 1s shell, on a 3×2×2 mesh. The hole pulls an empty level down to the valence top or below it, and the gap, which is negative if an empty level of one spin lies under a filled one of the other, goes from 1.40 to 0.05 eV. Electrons flow into that level, and the charge may spread. The settings with the hole are below, and then the last cycles without it and with it.

```
ENCUT = 450
LREAL = Auto
NBANDS = 202
ISMEAR = 0
SIGMA = 0.03
METAGGA = R2SCAN
ICORELEVEL = 2
CLNT = 1
CLN = 1
CLL = 0
CLZ = 1
NELECT = 384.0

       N       E                     dE             d eps       ncg     rms          rms(c)
DAV:   7    -0.714374063340E+03    0.80658E-04   -0.22761E-03  3344   0.113E-01    0.736E-02
DAV:   8    -0.714374083491E+03   -0.20152E-04   -0.24815E-04  2632   0.487E-02
   1 F= -.71437408E+03 E0= -.71437408E+03  d E =-.330426E-19
the core state eigenenergies are
   1-  1s   -389.8200

       N       E                     dE             d eps       ncg     rms          rms(c)
DAV:  35    -0.793619174494E+03   -0.20484E-03   -0.11189E-04  2232   0.344E-02    0.105E-01
DAV:  36    -0.793619185186E+03   -0.10691E-04   -0.42408E-05  2128   0.227E-02
   1 F= -.79361919E+03 E0= -.79361237E+03  d E =-.136379E-01
```

VASP's list of core levels for the supercell without the hole has it at -389.8200 eV. So the hole adds (-793.612) − (-714.374) + (-389.820) + 0.391 = -468.668 eV to the level's depth.

A hole in N4's 1s shell, on a 3×2×2 mesh. The hole pulls an empty level down to the valence top or below it, and the gap, which is negative if an empty level of one spin lies under a filled one of the other, goes from 1.40 to 0.03 eV. Electrons flow into that level, and the charge may spread. The settings with the hole are below, and then the last cycles without it and with it.

```
ENCUT = 450
LREAL = Auto
NBANDS = 202
ISMEAR = 0
SIGMA = 0.03
METAGGA = R2SCAN
ICORELEVEL = 2
CLNT = 1
CLN = 1
CLL = 0
CLZ = 1
NELECT = 384.0

       N       E                     dE             d eps       ncg     rms          rms(c)
DAV:   7    -0.714375819878E+03    0.74543E-04   -0.22124E-03  3360   0.112E-01    0.742E-02
DAV:   8    -0.714375842305E+03   -0.22427E-04   -0.24152E-04  2624   0.479E-02
   1 F= -.71437584E+03 E0= -.71437584E+03  d E =-.155711E-13
the core state eigenenergies are
   1-  1s   -389.5948

       N       E                     dE             d eps       ncg     rms          rms(c)
DAV:  44    -0.793806722497E+03    0.19111E-03   -0.91884E-05  2184   0.278E-02    0.456E-01
DAV:  45    -0.793806742301E+03   -0.19804E-04   -0.13898E-04  2168   0.347E-02
   1 F= -.79380674E+03 E0= -.79380252E+03  d E =-.844730E-02
```

VASP's list of core levels for the supercell without the hole has it at -389.5948 eV. So the hole adds (-793.803) − (-714.376) + (-389.595) + 0.391 = -468.631 eV to the level's depth.

A hole in O1's 1s shell, on a 3×2×2 mesh. The hole pulls an empty level down to the valence top or below it, and the gap, which is negative if an empty level of one spin lies under a filled one of the other, goes from 1.40 to 0.06 eV. Electrons flow into that level, and the charge may spread. The settings with the hole are below, and then the last cycles without it and with it.

```
ENCUT = 450
LREAL = Auto
NBANDS = 202
ISMEAR = 0
SIGMA = 0.03
METAGGA = R2SCAN
ICORELEVEL = 2
CLNT = 2
CLN = 1
CLL = 0
CLZ = 1
NELECT = 384.0

       N       E                     dE             d eps       ncg     rms          rms(c)
DAV:   7    -0.714311473356E+03    0.51643E-04   -0.20384E-03  3344   0.109E-01    0.725E-02
DAV:   8    -0.714311490795E+03   -0.17439E-04   -0.19482E-04  2400   0.467E-02
   1 F= -.71431149E+03 E0= -.71431149E+03  d E =-.498641E-14
the core state eigenenergies are
  17-  1s   -519.1767

       N       E                     dE             d eps       ncg     rms          rms(c)
DAV:  13    -0.840795359555E+03    0.15291E-03   -0.14289E-03  3840   0.980E-02    0.873E-02
DAV:  14    -0.840795348548E+03    0.11007E-04   -0.52771E-04  3452   0.787E-02
   1 F= -.84079535E+03 E0= -.84079353E+03  d E =-.364311E-02
```

VASP's list of core levels for the supercell without the hole has it at -519.1767 eV. So the hole adds (-840.794) − (-714.311) + (-519.177) + 0.391 = -645.268 eV to the level's depth.

A hole in O2's 1s shell, on a 3×2×2 mesh. The settings with the hole are below, and then the last cycles without it and with it.

```
ENCUT = 450
LREAL = Auto
NBANDS = 202
ISMEAR = 0
SIGMA = 0.03
METAGGA = R2SCAN
ICORELEVEL = 2
CLNT = 2
CLN = 1
CLL = 0
CLZ = 1
NELECT = 384.0

       N       E                     dE             d eps       ncg     rms          rms(c)
DAV:   7    -0.714314868284E+03    0.65466E-04   -0.19474E-03  3992   0.112E-01    0.814E-02
DAV:   8    -0.714314883870E+03   -0.15586E-04   -0.21771E-04  2648   0.493E-02
   1 F= -.71431488E+03 E0= -.71431488E+03  d E =-.444279E-14
the core state eigenenergies are
  17-  1s   -519.5150

       N       E                     dE             d eps       ncg     rms          rms(c)
DAV:  15    -0.840621455386E+03   -0.99832E-04   -0.39701E-04  3320   0.597E-02    0.416E-02
DAV:  16    -0.840621455139E+03    0.24754E-06   -0.10281E-04  1928   0.372E-02
   1 F= -.84062146E+03 E0= -.84062146E+03  d E =-.115738E-23
```

VASP's list of core levels for the supercell without the hole has it at -519.5150 eV. So the hole adds (-840.621) − (-714.315) + (-519.515) + 0.391 = -645.431 eV to the level's depth.

A hole in O4's 1s shell, on a 3×2×2 mesh. The settings with the hole are below, and then the last cycles without it and with it.

```
ENCUT = 450
LREAL = Auto
NBANDS = 202
ISMEAR = 0
SIGMA = 0.03
METAGGA = R2SCAN
ICORELEVEL = 2
CLNT = 2
CLN = 1
CLL = 0
CLZ = 1
NELECT = 384.0

       N       E                     dE             d eps       ncg     rms          rms(c)
DAV:   7    -0.714307741731E+03    0.46033E-04   -0.20210E-03  3312   0.108E-01    0.732E-02
DAV:   8    -0.714307764851E+03   -0.23120E-04   -0.22482E-04  2568   0.490E-02
   1 F= -.71430776E+03 E0= -.71430776E+03  d E =-.143519E-12
the core state eigenenergies are
  17-  1s   -518.8725

       N       E                     dE             d eps       ncg     rms          rms(c)
DAV:  15    -0.840943114661E+03    0.20684E-03   -0.10560E-03  3560   0.963E-02    0.486E-02
DAV:  16    -0.840943069675E+03    0.44986E-04   -0.63479E-04  3880   0.775E-02
   1 F= -.84094307E+03 E0= -.84094307E+03  d E =-.672100E-05
```

VASP's list of core levels for the supercell without the hole has it at -518.8725 eV. So the hole adds (-840.943) − (-714.308) + (-518.872) + 0.391 = -645.117 eV to the level's depth.

A hole in O5's 1s shell, on a 3×2×2 mesh. The settings with the hole are below, and then the last cycles without it and with it.

```
ENCUT = 450
LREAL = Auto
NBANDS = 202
ISMEAR = 0
SIGMA = 0.03
METAGGA = R2SCAN
ICORELEVEL = 2
CLNT = 2
CLN = 1
CLL = 0
CLZ = 1
NELECT = 384.0

       N       E                     dE             d eps       ncg     rms          rms(c)
DAV:   7    -0.714310508204E+03    0.10854E-03   -0.23676E-03  3352   0.116E-01    0.750E-02
DAV:   8    -0.714310528530E+03   -0.20325E-04   -0.27138E-04  2744   0.535E-02
   1 F= -.71431053E+03 E0= -.71431053E+03  d E =-.406987E-13
the core state eigenenergies are
  17-  1s   -518.8070

       N       E                     dE             d eps       ncg     rms          rms(c)
DAV:  15    -0.840862050287E+03   -0.31624E-04   -0.15283E-03  4344   0.115E-01    0.758E-02
DAV:  16    -0.840862010709E+03    0.39578E-04   -0.51988E-04  3720   0.670E-02
   1 F= -.84086201E+03 E0= -.84086200E+03  d E =-.232378E-04
```

VASP's list of core levels for the supercell without the hole has it at -518.8070 eV. So the hole adds (-840.862) − (-714.311) + (-518.807) + 0.391 = -644.968 eV to the level's depth.

A hole in O6's 1s shell, on a 3×2×2 mesh. The settings with the hole are below, and then the last cycles without it and with it.

```
ENCUT = 450
LREAL = Auto
NBANDS = 202
ISMEAR = 0
SIGMA = 0.03
METAGGA = R2SCAN
ICORELEVEL = 2
CLNT = 2
CLN = 1
CLL = 0
CLZ = 1
NELECT = 384.0

       N       E                     dE             d eps       ncg     rms          rms(c)
DAV:   7    -0.714311031765E+03    0.35490E-04   -0.19925E-03  4192   0.114E-01    0.750E-02
DAV:   8    -0.714311056687E+03   -0.24922E-04   -0.25855E-04  2848   0.601E-02
   1 F= -.71431106E+03 E0= -.71431106E+03  d E =-.122862E-23
the core state eigenenergies are
  17-  1s   -519.6150

       N       E                     dE             d eps       ncg     rms          rms(c)
DAV:  15    -0.840714247971E+03    0.61691E-04   -0.12349E-03  4160   0.108E-01    0.493E-02
DAV:  16    -0.840714249347E+03   -0.13762E-05   -0.34294E-04  2928   0.523E-02
   1 F= -.84071425E+03 E0= -.84071425E+03  d E =-.274515E-19
```

VASP's list of core levels for the supercell without the hole has it at -519.6150 eV. So the hole adds (-840.714) − (-714.311) + (-519.615) + 0.391 = -645.628 eV to the level's depth.

A hole in K1's 2p shell, on a 3×2×2 mesh. The settings with the hole are below, and then the last cycles without it and with it.

```
ENCUT = 450
LREAL = Auto
NBANDS = 203
ISMEAR = 0
SIGMA = 0.03
NELECT = 386.0
METAGGA = R2SCAN
ICORELEVEL = 2
CLNT = 3
CLN = 2
CLL = 1
CLZ = 1

       N       E                     dE             d eps       ncg     rms          rms(c)
DAV:   9    -0.716813571929E+03    0.77421E-04   -0.13525E-04  2072   0.469E-02    0.300E-02
DAV:  10    -0.716813553791E+03    0.18138E-04   -0.29514E-04  2784   0.525E-02
   1 F= -.71681355E+03 E0= -.71681355E+03  d E =-.279181E-18
the core state eigenenergies are
  29-  1s  -3553.9904  2s   -358.5063  2p   -285.4591

       N       E                     dE             d eps       ncg     rms          rms(c)
DAV:  15    -0.854335706950E+03    0.10918E-03   -0.30752E-04  2888   0.624E-02    0.323E-02
DAV:  16    -0.854335689312E+03    0.17638E-04   -0.27175E-04  2848   0.474E-02
   1 F= -.85433569E+03 E0= -.85433569E+03  d E =-.601853E-21
```

VASP's list of core levels for the supercell without the hole has it at -285.4591 eV. So the hole adds (-854.336) − (-716.814) + (-285.459) + 0.391 = -422.591 eV to the level's depth.

A hole in K2's 2p shell, on a 3×2×2 mesh. The settings with the hole are below, and then the last cycles without it and with it.

```
ENCUT = 450
LREAL = Auto
NBANDS = 203
ISMEAR = 0
SIGMA = 0.03
NELECT = 386.0
METAGGA = R2SCAN
ICORELEVEL = 2
CLNT = 3
CLN = 2
CLL = 1
CLZ = 1

       N       E                     dE             d eps       ncg     rms          rms(c)
DAV:   9    -0.716836357124E+03    0.69260E-04   -0.12605E-04  2000   0.441E-02    0.335E-02
DAV:  10    -0.716836337013E+03    0.20111E-04   -0.32513E-04  2808   0.533E-02
   1 F= -.71683634E+03 E0= -.71683634E+03  d E =-.176349E-24
the core state eigenenergies are
  29-  1s  -3553.5866  2s   -358.1148  2p   -285.0663

       N       E                     dE             d eps       ncg     rms          rms(c)
DAV:  15    -0.854840669869E+03    0.13102E-03   -0.23882E-04  2488   0.580E-02    0.117E-01
DAV:  16    -0.854840609834E+03    0.60035E-04   -0.38931E-04  3208   0.635E-02
   1 F= -.85484061E+03 E0= -.85484061E+03  d E =-.312114E-26
```

VASP's list of core levels for the supercell without the hole has it at -285.0663 eV. So the hole adds (-854.841) − (-716.836) + (-285.066) + 0.391 = -422.680 eV to the level's depth.

A hole in Se1's 3d shell, on a 3×2×2 mesh. The settings with the hole are below, and then the last cycles without it and with it.

```
ENCUT = 450
LREAL = Auto
NBANDS = 202
ISMEAR = 0
SIGMA = 0.03
METAGGA = R2SCAN
ICORELEVEL = 2
CLNT = 4
CLN = 3
CLL = 2
CLZ = 1
NELECT = 384.0

       N       E                     dE             d eps       ncg     rms          rms(c)
DAV:   7    -0.714291568856E+03    0.58120E-04   -0.19193E-03  3304   0.104E-01    0.704E-02
DAV:   8    -0.714291588140E+03   -0.19284E-04   -0.20935E-04  2512   0.427E-02
   1 F= -.71429159E+03 E0= -.71429159E+03  d E =-.351971E-18
the core state eigenenergies are
  33-  1s -12573.2672  2s  -1627.2583  2p  -1435.1609  3s   -219.2325  3p   -157.9207
       3d    -56.1685

       N       E                     dE             d eps       ncg     rms          rms(c)
DAV:  13    -0.759311044250E+03    0.38525E-04   -0.14831E-03  3712   0.102E-01    0.843E-02
DAV:  14    -0.759311023333E+03    0.20917E-04   -0.38490E-04  3080   0.526E-02
   1 F= -.75931102E+03 E0= -.75931102E+03  d E =-.248917E-18
```

VASP's list of core levels for the supercell without the hole has it at -56.1685 eV. So the hole adds (-759.311) − (-714.292) + (-56.169) + 0.391 = -100.797 eV to the level's depth.

A hole in Se5's 3d shell, on a 3×2×2 mesh. The settings with the hole are below, and then the last cycles without it and with it.

```
ENCUT = 450
LREAL = Auto
NBANDS = 202
ISMEAR = 0
SIGMA = 0.03
METAGGA = R2SCAN
ICORELEVEL = 2
CLNT = 4
CLN = 3
CLL = 2
CLZ = 1
NELECT = 384.0

       N       E                     dE             d eps       ncg     rms          rms(c)
DAV:   7    -0.714300259530E+03    0.63439E-04   -0.22037E-03  3336   0.112E-01    0.705E-02
DAV:   8    -0.714300275873E+03   -0.16343E-04   -0.24849E-04  2736   0.468E-02
   1 F= -.71430028E+03 E0= -.71430028E+03  d E =-.125035E-17
the core state eigenenergies are
  33-  1s -12575.6844  2s  -1629.5632  2p  -1437.4740  3s   -221.5765  3p   -160.2634
       3d    -58.4919

       N       E                     dE             d eps       ncg     rms          rms(c)
DAV:  14    -0.756864244806E+03    0.15609E-04   -0.10985E-03  3992   0.957E-02    0.730E-02
DAV:  15    -0.756864216188E+03    0.28617E-04   -0.63993E-04  3784   0.696E-02
   1 F= -.75686422E+03 E0= -.75686422E+03  d E =-.137179E-07
```

VASP's list of core levels for the supercell without the hole has it at -58.4919 eV. So the hole adds (-756.864) − (-714.300) + (-58.492) + 0.391 = -100.665 eV to the level's depth.

A hole in Se6's 3d shell, on a 3×2×2 mesh. The settings with the hole are below, and then the last cycles without it and with it.

```
ENCUT = 450
LREAL = Auto
NBANDS = 202
ISMEAR = 0
SIGMA = 0.03
METAGGA = R2SCAN
ICORELEVEL = 2
CLNT = 4
CLN = 3
CLL = 2
CLZ = 1
NELECT = 384.0

       N       E                     dE             d eps       ncg     rms          rms(c)
DAV:   7    -0.714291786607E+03    0.58295E-04   -0.18932E-03  3296   0.104E-01    0.712E-02
DAV:   8    -0.714291806053E+03   -0.19447E-04   -0.20775E-04  2504   0.424E-02
   1 F= -.71429181E+03 E0= -.71429181E+03  d E =-.125840E-18
the core state eigenenergies are
  33-  1s -12573.1959  2s  -1627.1940  2p  -1435.0958  3s   -219.1751  3p   -157.8636
       3d    -56.1128

       N       E                     dE             d eps       ncg     rms          rms(c)
DAV:  13    -0.759392068372E+03    0.27564E-06   -0.24678E-03  3520   0.122E-01    0.884E-02
DAV:  14    -0.759392071171E+03   -0.27995E-05   -0.45899E-04  3432   0.482E-02
   1 F= -.75939207E+03 E0= -.75939207E+03  d E =-.126030E-20
```

VASP's list of core levels for the supercell without the hole has it at -56.1128 eV. So the hole adds (-759.392) − (-714.292) + (-56.113) + 0.391 = -100.822 eV to the level's depth.

A hole in Se7's 3d shell, on a 3×2×2 mesh. The hole pulls an empty level down to the valence top or below it, and the gap, which is negative if an empty level of one spin lies under a filled one of the other, goes from 1.40 to 0.01 eV. Electrons flow into that level, and the charge may spread. The settings with the hole are below, and then the last cycles without it and with it.

```
ENCUT = 450
LREAL = Auto
NBANDS = 202
ISMEAR = 0
SIGMA = 0.03
METAGGA = R2SCAN
ICORELEVEL = 2
CLNT = 4
CLN = 3
CLL = 2
CLZ = 1
NELECT = 384.0

       N       E                     dE             d eps       ncg     rms          rms(c)
DAV:   7    -0.714304985202E+03    0.72879E-05   -0.16701E-03  3304   0.982E-02    0.689E-02
DAV:   8    -0.714304985955E+03   -0.75326E-06   -0.16125E-04  2312   0.422E-02
   1 F= -.71430499E+03 E0= -.71430499E+03  d E =-.449760E-18
the core state eigenenergies are
  33-  1s -12575.2977  2s  -1629.1483  2p  -1437.0568  3s   -221.2883  3p   -159.9764
       3d    -58.2008

       N       E                     dE             d eps       ncg     rms          rms(c)
DAV:  20    -0.756566467887E+03   -0.10268E-03   -0.51588E-04  3272   0.472E-02    0.118E-01
DAV:  21    -0.756566442888E+03    0.24999E-04   -0.18742E-04  2040   0.232E-02
   1 F= -.75656644E+03 E0= -.75656177E+03  d E =-.934412E-02
```

VASP's list of core levels for the supercell without the hole has it at -58.2008 eV. So the hole adds (-756.562) − (-714.305) + (-58.201) + 0.391 = -100.067 eV to the level's depth.

A hole in Se8's 3d shell, on a 3×2×2 mesh. The settings with the hole are below, and then the last cycles without it and with it.

```
ENCUT = 450
LREAL = Auto
NBANDS = 202
ISMEAR = 0
SIGMA = 0.03
METAGGA = R2SCAN
ICORELEVEL = 2
CLNT = 4
CLN = 3
CLL = 2
CLZ = 1
NELECT = 384.0

       N       E                     dE             d eps       ncg     rms          rms(c)
DAV:   7    -0.714292132438E+03    0.51636E-04   -0.19084E-03  3296   0.104E-01    0.711E-02
DAV:   8    -0.714292150780E+03   -0.18343E-04   -0.20486E-04  2496   0.424E-02
   1 F= -.71429215E+03 E0= -.71429215E+03  d E =-.461722E-18
the core state eigenenergies are
  33-  1s -12573.5622  2s  -1627.5387  2p  -1435.4426  3s   -219.5091  3p   -158.1968
       3d    -56.4416

       N       E                     dE             d eps       ncg     rms          rms(c)
DAV:  13    -0.758888738027E+03    0.28408E-03   -0.32985E-03  4080   0.170E-01    0.911E-02
DAV:  14    -0.758888693557E+03    0.44470E-04   -0.61716E-04  3256   0.595E-02
   1 F= -.75888869E+03 E0= -.75888869E+03  d E =-.890507E-24
```

VASP's list of core levels for the supercell without the hole has it at -56.4416 eV. So the hole adds (-758.889) − (-714.292) + (-56.442) + 0.391 = -100.647 eV to the level's depth.

A hole in Se9's 3d shell, on a 3×2×2 mesh. The settings with the hole are below, and then the last cycles without it and with it.

```
ENCUT = 450
LREAL = Auto
NBANDS = 202
ISMEAR = 0
SIGMA = 0.03
METAGGA = R2SCAN
ICORELEVEL = 2
CLNT = 4
CLN = 3
CLL = 2
CLZ = 1
NELECT = 384.0

       N       E                     dE             d eps       ncg     rms          rms(c)
DAV:   7    -0.714291989220E+03    0.56508E-04   -0.18840E-03  3296   0.103E-01    0.711E-02
DAV:   8    -0.714292008564E+03   -0.19344E-04   -0.20518E-04  2496   0.421E-02
   1 F= -.71429201E+03 E0= -.71429201E+03  d E =-.417185E-18
the core state eigenenergies are
  33-  1s -12573.6822  2s  -1627.6437  2p  -1435.5498  3s   -219.5891  3p   -158.2760
       3d    -56.5168

       N       E                     dE             d eps       ncg     rms          rms(c)
DAV:  15    -0.758760802153E+03    0.86400E-04   -0.15900E-04  2088   0.402E-02    0.498E-02
DAV:  16    -0.758760764641E+03    0.37512E-04   -0.42013E-04  2984   0.499E-02
   1 F= -.75876076E+03 E0= -.75876076E+03  d E =-.466583E-06
```

VASP's list of core levels for the supercell without the hole has it at -56.5168 eV. So the hole adds (-758.761) − (-714.292) + (-56.517) + 0.391 = -100.595 eV to the level's depth.

A hole in Br1's 3d shell, on a 3×2×2 mesh. The settings with the hole are below, and then the last cycles without it and with it.

```
ENCUT = 450
LREAL = Auto
NBANDS = 202
ISMEAR = 0
SIGMA = 0.03
METAGGA = R2SCAN
ICORELEVEL = 2
CLNT = 5
CLN = 3
CLL = 2
CLZ = 1
NELECT = 384.0

       N       E                     dE             d eps       ncg     rms          rms(c)
DAV:   7    -0.714290750983E+03    0.71166E-04   -0.19534E-03  3296   0.105E-01    0.710E-02
DAV:   8    -0.714290775650E+03   -0.24667E-04   -0.22178E-04  2544   0.430E-02
   1 F= -.71429078E+03 E0= -.71429078E+03  d E =-.417343E-18
the core state eigenenergies are
  53-  1s -13387.2356  2s  -1752.7374  2p  -1549.7466  3s   -242.8545  3p   -177.5034
       3d    -68.9183

       N       E                     dE             d eps       ncg     rms          rms(c)
DAV:  15    -0.779910673895E+03   -0.67491E-04   -0.15436E-04  2352   0.346E-02    0.237E-02
DAV:  16    -0.779910730671E+03   -0.56776E-04   -0.19823E-04  2536   0.380E-02
   1 F= -.77991073E+03 E0= -.77991073E+03  d E =-.258790E-06
```

VASP's list of core levels for the supercell without the hole has it at -68.9183 eV. So the hole adds (-779.911) − (-714.291) + (-68.918) + 0.391 = -134.148 eV to the level's depth.

A hole in Br3's 3d shell, on a 3×2×2 mesh. The settings with the hole are below, and then the last cycles without it and with it.

```
ENCUT = 450
LREAL = Auto
NBANDS = 202
ISMEAR = 0
SIGMA = 0.03
METAGGA = R2SCAN
ICORELEVEL = 2
CLNT = 5
CLN = 3
CLL = 2
CLZ = 1
NELECT = 384.0

       N       E                     dE             d eps       ncg     rms          rms(c)
DAV:   7    -0.714290513945E+03    0.68436E-04   -0.19465E-03  3296   0.105E-01    0.711E-02
DAV:   8    -0.714290538091E+03   -0.24146E-04   -0.21983E-04  2544   0.429E-02
   1 F= -.71429054E+03 E0= -.71429054E+03  d E =-.207866E-18
the core state eigenenergies are
  53-  1s -13387.4486  2s  -1752.9517  2p  -1549.9608  3s   -243.0698  3p   -177.7187
       3d    -69.1338

       N       E                     dE             d eps       ncg     rms          rms(c)
DAV:  14    -0.779813165794E+03   -0.30128E-03   -0.68698E-04  3512   0.733E-02    0.415E-02
DAV:  15    -0.779813203199E+03   -0.37405E-04   -0.19620E-04  2584   0.406E-02
   1 F= -.77981320E+03 E0= -.77981314E+03  d E =-.127806E-03
```

VASP's list of core levels for the supercell without the hole has it at -69.1338 eV. So the hole adds (-779.813) − (-714.291) + (-69.134) + 0.391 = -134.266 eV to the level's depth.

A hole in Br5's 3d shell, on a 3×2×2 mesh. The settings with the hole are below, and then the last cycles without it and with it.

```
ENCUT = 450
LREAL = Auto
NBANDS = 202
ISMEAR = 0
SIGMA = 0.03
METAGGA = R2SCAN
ICORELEVEL = 2
CLNT = 5
CLN = 3
CLL = 2
CLZ = 1
NELECT = 384.0

       N       E                     dE             d eps       ncg     rms          rms(c)
DAV:   7    -0.714291456564E+03    0.55823E-04   -0.19559E-03  3296   0.106E-01    0.685E-02
DAV:   8    -0.714291476121E+03   -0.19558E-04   -0.20735E-04  2496   0.429E-02
   1 F= -.71429148E+03 E0= -.71429148E+03  d E =-.350463E-18
the core state eigenenergies are
  53-  1s -13388.0189  2s  -1753.5048  2p  -1550.5158  3s   -243.6074  3p   -178.2556
       3d    -69.6674

       N       E                     dE             d eps       ncg     rms          rms(c)
DAV:  15    -0.779362256071E+03   -0.37251E-03   -0.44715E-04  3144   0.557E-02    0.283E-02
DAV:  16    -0.779362298698E+03   -0.42627E-04   -0.13197E-04  2064   0.349E-02
   1 F= -.77936230E+03 E0= -.77936230E+03  d E =-.985141E-11
```

VASP's list of core levels for the supercell without the hole has it at -69.6674 eV. So the hole adds (-779.362) − (-714.291) + (-69.667) + 0.391 = -134.348 eV to the level's depth.

A hole in Br6's 3d shell, on a 3×2×2 mesh. The settings with the hole are below, and then the last cycles without it and with it.

```
ENCUT = 450
LREAL = Auto
NBANDS = 202
ISMEAR = 0
SIGMA = 0.03
METAGGA = R2SCAN
ICORELEVEL = 2
CLNT = 5
CLN = 3
CLL = 2
CLZ = 1
NELECT = 384.0

       N       E                     dE             d eps       ncg     rms          rms(c)
DAV:   7    -0.714291271258E+03    0.62510E-04   -0.19204E-03  3296   0.105E-01    0.712E-02
DAV:   8    -0.714291294467E+03   -0.23208E-04   -0.21560E-04  2528   0.431E-02
   1 F= -.71429129E+03 E0= -.71429129E+03  d E =-.336962E-18
the core state eigenenergies are
  53-  1s -13388.1140  2s  -1753.6112  2p  -1550.6210  3s   -243.7279  3p   -178.3768
       3d    -69.7908

       N       E                     dE             d eps       ncg     rms          rms(c)
DAV:  14    -0.779450438241E+03    0.94274E-04   -0.15321E-03  4152   0.108E-01    0.712E-02
DAV:  15    -0.779450425355E+03    0.12886E-04   -0.38352E-04  3264   0.499E-02
   1 F= -.77945043E+03 E0= -.77945043E+03  d E =-.451467E-13
```

VASP's list of core levels for the supercell without the hole has it at -69.7908 eV. So the hole adds (-779.450) − (-714.291) + (-69.791) + 0.391 = -134.559 eV to the level's depth.

| Site | Depth (eV) | Hole taken from | What it adds (eV) | Sum (eV) |
| --- | --- | --- | --- | --- |
| N1 | 389.115 | N4 | -468.631 | -79.516 |
| N2 | 389.310 | N2 | -468.668 | -79.358 |
| N3 | 389.293 | N4 | -468.631 | -79.338 |
| N4 | 389.084 | N4 | -468.631 | -79.547 |
| N5 | 389.208 | N4 | -468.631 | -79.423 |
| N6 | 389.236 | N2 | -468.668 | -79.432 |
| N7 | 389.245 | N4 | -468.631 | -79.386 |
| N8 | 389.224 | N4 | -468.631 | -79.407 |
| O1 | 518.600 | O1 | -645.268 | -126.668 |
| O2 | 518.938 | O2 | -645.431 | -126.493 |
| O3 | 518.492 | O1 | -645.268 | -126.776 |
| O4 | 518.301 | O4 | -645.117 | -126.817 |
| O5 | 518.238 | O5 | -644.968 | -126.729 |
| O6 | 519.031 | O6 | -645.628 | -126.596 |
| K1 | 285.121 | K1 | -422.591 | -137.470 |
| K2 | 284.726 | K2 | -422.680 | -137.954 |
| Se1 | 55.708 | Se1 | -100.797 | -45.090 |
| Se2 | 57.875 | Se7 | -100.067 | -42.191 |
| Se3 | 55.925 | Se8 | -100.647 | -44.723 |
| Se4 | 55.953 | Se9 | -100.595 | -44.642 |
| Se5 | 58.026 | Se5 | -100.665 | -42.639 |
| Se6 | 55.652 | Se6 | -100.822 | -45.170 |
| Se7 | 57.732 | Se7 | -100.067 | -42.335 |
| Se8 | 55.980 | Se8 | -100.647 | -44.667 |
| Se9 | 56.055 | Se9 | -100.595 | -44.540 |
| Se10 | 57.985 | Se5 | -100.665 | -42.680 |
| Br1 | 68.453 | Br1 | -134.148 | -65.694 |
| Br2 | 69.150 | Br5 | -134.348 | -65.198 |
| Br3 | 68.670 | Br3 | -134.266 | -65.596 |
| Br4 | 69.287 | Br6 | -134.559 | -65.272 |
| Br5 | 69.203 | Br5 | -134.348 | -65.145 |
| Br6 | 69.330 | Br6 | -134.559 | -65.229 |

### SeO2, a competing phase

Within 0.02 Å its space group is P42/mbc, and its cell of 24 atoms has these vectors in Å, which fix x, y and z: a₁ = (0.0000, 0.0000, 5.0601); a₂ = (8.2897, 0.0000, 0.0000); a₃ = (0.0000, 8.2897, 0.0000). Each atom's number in VASP's tables for this cell (a supercell has its own), its site and its fractional coordinates are:

(This output is printed above, under “NMR shieldings of KSe5Br3N4O3, polymorph S44”.)

(This table is printed above, under “NMR shieldings of KSe5Br3N4O3, polymorph S44”.)

The ground state in r²SCAN, on a 5×3×3 mesh, where the highest filled level is at 1.4333 and the lowest empty one at 5.5489 eV. Its core levels, by atom, are:

```
       N       E                     dE             d eps       ncg     rms          rms(c)
DAV:   8    -0.227825250542E+03   -0.63919E-06   -0.13571E-05  1296   0.280E-02
   1 F= -.22782525E+03 E0= -.22782525E+03  d E =-.472052E-11

the core state eigenenergies are
   1-  1s   -515.9373
   2-  1s   -515.9373
   3-  1s   -515.9373
   4-  1s   -515.9373
   5-  1s   -515.9373
   6-  1s   -515.9373
   7-  1s   -515.9373
   8-  1s   -515.9373
   9-  1s   -516.9104
  10-  1s   -516.9104
  11-  1s   -516.9104
  12-  1s   -516.9104
  13-  1s   -516.9104
  14-  1s   -516.9104
  15-  1s   -516.9104
  16-  1s   -516.9104
  17-  1s -12573.1327  2s  -1626.9395  2p  -1434.8549  3s   -218.9820  3p   -157.6670
       3d    -55.8809
  18-  1s -12573.1327  2s  -1626.9395  2p  -1434.8549  3s   -218.9820  3p   -157.6670
       3d    -55.8809
  19-  1s -12573.1327  2s  -1626.9395  2p  -1434.8549  3s   -218.9820  3p   -157.6670
       3d    -55.8810
  20-  1s -12573.1327  2s  -1626.9395  2p  -1434.8549  3s   -218.9820  3p   -157.6670
       3d    -55.8809
  21-  1s -12573.1327  2s  -1626.9395  2p  -1434.8549  3s   -218.9820  3p   -157.6670
       3d    -55.8810
  22-  1s -12573.1327  2s  -1626.9395  2p  -1434.8549  3s   -218.9820  3p   -157.6670
       3d    -55.8809
  23-  1s -12573.1327  2s  -1626.9395  2p  -1434.8549  3s   -218.9820  3p   -157.6670
       3d    -55.8809
  24-  1s -12573.1327  2s  -1626.9395  2p  -1434.8549  3s   -218.9820  3p   -157.6670
       3d    -55.8809
```

The ground state in LAK, on a 5×3×3 mesh, where the highest filled level is at 1.5454 and the lowest empty one at 5.8687 eV. Its core levels, by atom, are:

```
       N       E                     dE             d eps       ncg     rms          rms(c)
DAV:  10     0.257962030729E+02    0.20255E-05   -0.10948E-06  1080   0.814E-03
   1 F= 0.25796203E+02 E0= 0.25796203E+02  d E =-.311434E-18

the core state eigenenergies are
   1-  1s   -516.5140
   2-  1s   -516.5140
   3-  1s   -516.5140
   4-  1s   -516.5140
   5-  1s   -516.5140
   6-  1s   -516.5140
   7-  1s   -516.5140
   8-  1s   -516.5140
   9-  1s   -517.5391
  10-  1s   -517.5391
  11-  1s   -517.5391
  12-  1s   -517.5391
  13-  1s   -517.5391
  14-  1s   -517.5391
  15-  1s   -517.5391
  16-  1s   -517.5391
  17-  1s -12587.3370  2s  -1634.1558  2p  -1442.8824  3s   -222.4194  3p   -160.8053
       3d    -58.2574
  18-  1s -12587.3368  2s  -1634.1557  2p  -1442.8822  3s   -222.4192  3p   -160.8051
       3d    -58.2572
  19-  1s -12587.3368  2s  -1634.1557  2p  -1442.8822  3s   -222.4192  3p   -160.8051
       3d    -58.2572
  20-  1s -12587.3370  2s  -1634.1558  2p  -1442.8824  3s   -222.4194  3p   -160.8053
       3d    -58.2574
  21-  1s -12587.3368  2s  -1634.1557  2p  -1442.8822  3s   -222.4192  3p   -160.8051
       3d    -58.2572
  22-  1s -12587.3368  2s  -1634.1557  2p  -1442.8822  3s   -222.4192  3p   -160.8051
       3d    -58.2572
  23-  1s -12587.3370  2s  -1634.1558  2p  -1442.8824  3s   -222.4194  3p   -160.8053
       3d    -58.2574
  24-  1s -12587.3370  2s  -1634.1558  2p  -1442.8824  3s   -222.4194  3p   -160.8053
       3d    -58.2574
```

A level's depth is the highest filled level less its own energy:

| Site | Shell | Depth in r²SCAN (eV) | Depth in LAK (eV) |
| --- | --- | --- | --- |
| O1 | 1s | 517.371 | 518.059 |
| O2 | 1s | 518.344 | 519.084 |
| Se1 | 3d | 57.314 | 59.803 |

Its holes are made in a supercell of 48 atoms, in which a hole's images lie at least 9.7 Å away. The electron leaves the cell, whose charge a uniform background cancels.

The charge's images are screened by the electrons' permittivity, which r²SCAN gives, for independent particles and at zero frequency, as:

```
  frequency dependent      REAL DIELECTRIC FUNCTION (independent particle, no local field effects) density-density
     E(ev)        X           Y           Z          XY          YZ          ZX
  --------------------------------------------------------------------------------------------------------------
    0.000000    4.140621    4.140621    4.607748    0.000000   -0.000000   -0.000000
```

With it, Ewald's sum for a point charge in this supercell gives 0.546 eV, which the images have taken off the hole's energy and is added back.

A hole in O1's 1s shell, on a 2×2×2 mesh. The settings with the hole are below, and then the last cycles without it and with it.

```
ENCUT = 450
LREAL = Auto
NBANDS = 152
ISMEAR = 0
SIGMA = 0.03
METAGGA = R2SCAN
ICORELEVEL = 2
CLNT = 1
CLN = 1
CLL = 0
CLZ = 1
NELECT = 288.0

       N       E                     dE             d eps       ncg     rms          rms(c)
DAV:   6    -0.454309286041E+03   -0.78841E-04   -0.14046E-03  2808   0.156E-01    0.610E-02
DAV:   7    -0.454309280157E+03    0.58845E-05   -0.19661E-04  1784   0.602E-02
   1 F= -.45430928E+03 E0= -.45430928E+03  d E =-.335184E-14
the core state eigenenergies are
   1-  1s   -516.5937

       N       E                     dE             d eps       ncg     rms          rms(c)
DAV:  12    -0.583330688022E+03    0.37436E-04   -0.60885E-04  2432   0.111E-01    0.400E-02
DAV:  13    -0.583330709746E+03   -0.21724E-04   -0.35648E-04  2232   0.862E-02
   1 F= -.58333071E+03 E0= -.58333071E+03  d E =-.360571E-12
```

VASP's list of core levels for the supercell without the hole has it at -516.5937 eV. So the hole adds (-583.331) − (-454.309) + (-516.594) + 0.546 = -645.069 eV to the level's depth.

A hole in O2's 1s shell, on a 2×2×2 mesh. The settings with the hole are below, and then the last cycles without it and with it.

```
ENCUT = 450
LREAL = Auto
NBANDS = 152
ISMEAR = 0
SIGMA = 0.03
METAGGA = R2SCAN
ICORELEVEL = 2
CLNT = 1
CLN = 1
CLL = 0
CLZ = 1
NELECT = 288.0

       N       E                     dE             d eps       ncg     rms          rms(c)
DAV:   6    -0.454301131185E+03   -0.49088E-04   -0.11047E-03  2512   0.119E-01    0.657E-02
DAV:   7    -0.454301109462E+03    0.21723E-04   -0.18661E-04  1488   0.545E-02
   1 F= -.45430111E+03 E0= -.45430111E+03  d E =-.138165E-21
the core state eigenenergies are
   1-  1s   -517.5596

       N       E                     dE             d eps       ncg     rms          rms(c)
DAV:  15    -0.582545491805E+03   -0.87449E-04   -0.66441E-05  1104   0.381E-02    0.128E-02
DAV:  16    -0.582545512174E+03   -0.20368E-04   -0.19708E-05  1056   0.208E-02
   1 F= -.58254551E+03 E0= -.58254551E+03  d E =-.384879E-16
```

VASP's list of core levels for the supercell without the hole has it at -517.5596 eV. So the hole adds (-582.546) − (-454.301) + (-517.560) + 0.546 = -645.258 eV to the level's depth.

A hole in Se1's 3d shell, on a 2×2×2 mesh. The settings with the hole are below, and then the last cycles without it and with it.

```
ENCUT = 450
LREAL = Auto
NBANDS = 152
ISMEAR = 0
SIGMA = 0.03
METAGGA = R2SCAN
ICORELEVEL = 2
CLNT = 2
CLN = 3
CLL = 2
CLZ = 1
NELECT = 288.0

       N       E                     dE             d eps       ncg     rms          rms(c)
DAV:   5    -0.454304762741E+03   -0.70031E-03   -0.21363E-03  2240   0.166E-01    0.646E-02
DAV:   6    -0.454304807356E+03   -0.44614E-04   -0.26247E-04  1640   0.523E-02
   1 F= -.45430481E+03 E0= -.45430481E+03  d E =-.225856E-15
the core state eigenenergies are
  33-  1s -12573.6811  2s  -1627.4881  2p  -1435.4034  3s   -219.5320  3p   -158.2171
       3d    -56.4311

       N       E                     dE             d eps       ncg     rms          rms(c)
DAV:  10    -0.498355082085E+03    0.11346E-03   -0.13389E-03  2392   0.134E-01    0.634E-02
DAV:  11    -0.498355087372E+03   -0.52866E-05   -0.25398E-04  1752   0.515E-02
   1 F= -.49835509E+03 E0= -.49835509E+03  d E =-.232333E-12
```

VASP's list of core levels for the supercell without the hole has it at -56.4311 eV. So the hole adds (-498.355) − (-454.305) + (-56.431) + 0.546 = -99.935 eV to the level's depth.

| Site | Depth (eV) | Hole taken from | What it adds (eV) | Sum (eV) |
| --- | --- | --- | --- | --- |
| O1 | 517.371 | O1 | -645.069 | -127.698 |
| O2 | 518.344 | O2 | -645.258 | -126.914 |
| Se1 | 57.314 | Se1 | -99.935 | -42.621 |

### K2SeBr6, a competing phase

Within 0.02 Å its space group is P21/c, and its cell of 18 atoms has these vectors in Å, which fix x, y and z: a₁ = (7.2612, 0.0000, 0.0027); a₂ = (0.0000, 7.3160, 0.0000); a₃ = (0.0844, 0.0000, 10.4520). Each atom's number in VASP's tables for this cell (a supercell has its own), its site and its fractional coordinates are:

(This output is printed above, under “NMR shieldings of KSe5Br3N4O3, polymorph S44”.)

(This table is printed above, under “NMR shieldings of KSe5Br3N4O3, polymorph S44”.)

The ground state in r²SCAN, on a 3×3×3 mesh, where the highest filled level is at 0.1232 and the lowest empty one at 2.3915 eV. Its core levels, by atom, are:

```
       N       E                     dE             d eps       ncg     rms          rms(c)
DAV:  18    -0.239872563159E+03   -0.15451E-06   -0.50327E-06  1144   0.115E-02
   1 F= -.23987256E+03 E0= -.23987256E+03  d E =-.216468E-17

the core state eigenenergies are
   1-  1s  -3553.2603  2s   -357.7529  2p   -284.7081
   2-  1s  -3553.2603  2s   -357.7529  2p   -284.7081
   3-  1s  -3553.2603  2s   -357.7529  2p   -284.7081
   4-  1s  -3553.2603  2s   -357.7529  2p   -284.7081
   5-  1s -12574.8930  2s  -1628.7261  2p  -1436.6478  3s   -220.5447  3p   -159.2281
       3d    -57.4479
   6-  1s -12574.8930  2s  -1628.7261  2p  -1436.6478  3s   -220.5447  3p   -159.2281
       3d    -57.4479
   7-  1s -13386.1975  2s  -1751.6977  2p  -1548.7071  3s   -241.8151  3p   -176.4639
       3d    -67.8785
   8-  1s -13386.1975  2s  -1751.6977  2p  -1548.7071  3s   -241.8151  3p   -176.4639
       3d    -67.8785
   9-  1s -13386.2028  2s  -1751.7032  2p  -1548.7125  3s   -241.8208  3p   -176.4697
       3d    -67.8843
  10-  1s -13386.1975  2s  -1751.6977  2p  -1548.7071  3s   -241.8151  3p   -176.4639
       3d    -67.8785
  11-  1s -13386.2028  2s  -1751.7032  2p  -1548.7125  3s   -241.8208  3p   -176.4697
       3d    -67.8843
  12-  1s -13386.2028  2s  -1751.7032  2p  -1548.7125  3s   -241.8208  3p   -176.4697
       3d    -67.8843
  13-  1s -13386.1858  2s  -1751.6859  2p  -1548.6953  3s   -241.8031  3p   -176.4519
       3d    -67.8665
  14-  1s -13386.1858  2s  -1751.6859  2p  -1548.6953  3s   -241.8031  3p   -176.4519
       3d    -67.8665
  15-  1s -13386.1858  2s  -1751.6859  2p  -1548.6953  3s   -241.8031  3p   -176.4519
       3d    -67.8665
  16-  1s -13386.1858  2s  -1751.6859  2p  -1548.6953  3s   -241.8031  3p   -176.4519
       3d    -67.8665
  17-  1s -13386.2028  2s  -1751.7032  2p  -1548.7125  3s   -241.8208  3p   -176.4697
       3d    -67.8843
  18-  1s -13386.1975  2s  -1751.6977  2p  -1548.7071  3s   -241.8151  3p   -176.4639
       3d    -67.8785
```

The ground state in LAK, on a 3×3×3 mesh, where the highest filled level is at 0.2865 and the lowest empty one at 2.6049 eV. Its core levels, by atom, are:

```
       N       E                     dE             d eps       ncg     rms          rms(c)
DAV:   9     0.221601079748E+03   -0.35261E-06   -0.93733E-07  1160   0.114E-02
   1 F= 0.22160108E+03 E0= 0.22160108E+03  d E =-.158206E-12

the core state eigenenergies are
   1-  1s  -3559.2775  2s   -360.7250  2p   -287.7225
   2-  1s  -3559.2775  2s   -360.7250  2p   -287.7225
   3-  1s  -3559.2775  2s   -360.7250  2p   -287.7225
   4-  1s  -3559.2775  2s   -360.7250  2p   -287.7225
   5-  1s -12589.0973  2s  -1635.9518  2p  -1444.6853  3s   -224.0377  3p   -162.4282
       3d    -59.8909
   6-  1s -12589.0973  2s  -1635.9518  2p  -1444.6853  3s   -224.0377  3p   -162.4282
       3d    -59.8909
   7-  1s -13401.2094  2s  -1759.4566  2p  -1557.3031  3s   -245.5427  3p   -179.9086
       3d    -70.6259
   8-  1s -13401.2094  2s  -1759.4566  2p  -1557.3031  3s   -245.5427  3p   -179.9086
       3d    -70.6259
   9-  1s -13401.2127  2s  -1759.4602  2p  -1557.3066  3s   -245.5467  3p   -179.9125
       3d    -70.6299
  10-  1s -13401.2094  2s  -1759.4566  2p  -1557.3031  3s   -245.5427  3p   -179.9086
       3d    -70.6259
  11-  1s -13401.2127  2s  -1759.4602  2p  -1557.3066  3s   -245.5467  3p   -179.9125
       3d    -70.6299
  12-  1s -13401.2127  2s  -1759.4602  2p  -1557.3066  3s   -245.5467  3p   -179.9125
       3d    -70.6299
  13-  1s -13401.1979  2s  -1759.4448  2p  -1557.2914  3s   -245.5303  3p   -179.8961
       3d    -70.6134
  14-  1s -13401.1979  2s  -1759.4448  2p  -1557.2914  3s   -245.5303  3p   -179.8961
       3d    -70.6134
  15-  1s -13401.1979  2s  -1759.4448  2p  -1557.2914  3s   -245.5303  3p   -179.8961
       3d    -70.6134
  16-  1s -13401.1979  2s  -1759.4448  2p  -1557.2914  3s   -245.5303  3p   -179.8961
       3d    -70.6134
  17-  1s -13401.2127  2s  -1759.4602  2p  -1557.3066  3s   -245.5467  3p   -179.9125
       3d    -70.6299
  18-  1s -13401.2094  2s  -1759.4566  2p  -1557.3031  3s   -245.5427  3p   -179.9086
       3d    -70.6259
```

A level's depth is the highest filled level less its own energy:

| Site | Shell | Depth in r²SCAN (eV) | Depth in LAK (eV) |
| --- | --- | --- | --- |
| K1 | 2p | 284.831 | 288.009 |
| Se1 | 3d | 57.571 | 60.177 |
| Br1 | 3d | 68.002 | 70.912 |
| Br2 | 3d | 68.007 | 70.916 |
| Br3 | 3d | 67.990 | 70.900 |

Its holes are made in a supercell of 36 atoms, in which a hole's images lie at least 10.3 Å away. The electron leaves the cell, whose charge a uniform background cancels.

The charge's images are screened by the electrons' permittivity, which r²SCAN gives, for independent particles and at zero frequency, as:

```
  frequency dependent      REAL DIELECTRIC FUNCTION (independent particle, no local field effects) density-density
     E(ev)        X           Y           Z          XY          YZ          ZX
  --------------------------------------------------------------------------------------------------------------
    0.000000    5.885860    5.930689    5.895868    0.000000    0.000000   -0.006966
```

With it, Ewald's sum for a point charge in this supercell gives 0.337 eV, which the images have taken off the hole's energy and is added back.

A hole in K1's 2p shell, on a 2×2×2 mesh. The settings with the hole are below, and then the last cycles without it and with it.

```
ENCUT = 450
LREAL = Auto
NBANDS = 133
ISMEAR = 0
SIGMA = 0.03
NELECT = 250.0
METAGGA = R2SCAN
ICORELEVEL = 2
CLNT = 1
CLN = 2
CLL = 1
CLZ = 1

       N       E                     dE             d eps       ncg     rms          rms(c)
DAV:   6    -0.462118155982E+03   -0.14963E-04   -0.80790E-04  3040   0.911E-02    0.591E-02
DAV:   7    -0.462118156282E+03   -0.30038E-06   -0.12542E-04  1705   0.385E-02
   1 F= -.46211816E+03 E0= -.46211816E+03  d E =-.142857E-20
the core state eigenenergies are
   1-  1s  -3554.2596  2s   -358.7588  2p   -285.7133

       N       E                     dE             d eps       ncg     rms          rms(c)
DAV:  15    -0.599552767940E+03   -0.12287E-03   -0.13667E-03  2278   0.931E-02    0.813E-02
DAV:  16    -0.599552741287E+03    0.26653E-04   -0.26182E-04  2344   0.557E-02
   1 F= -.59955274E+03 E0= -.59955274E+03  d E =-.113243E-26
```

VASP's list of core levels for the supercell without the hole has it at -285.7133 eV. So the hole adds (-599.553) − (-462.118) + (-285.713) + 0.337 = -422.811 eV to the level's depth.

A hole in Se1's 3d shell, on a 2×2×2 mesh. The settings with the hole are below, and then the last cycles without it and with it.

```
ENCUT = 450
LREAL = Auto
NBANDS = 132
ISMEAR = 0
SIGMA = 0.03
METAGGA = R2SCAN
ICORELEVEL = 2
CLNT = 2
CLN = 3
CLL = 2
CLZ = 1
NELECT = 248.0

       N       E                     dE             d eps       ncg     rms          rms(c)
DAV:   5    -0.459638118891E+03   -0.51738E-03   -0.90590E-04  2392   0.846E-02    0.567E-02
DAV:   6    -0.459638150457E+03   -0.31566E-04   -0.87808E-05  1548   0.251E-02
   1 F= -.45963815E+03 E0= -.45963815E+03  d E =-.869153E-19
the core state eigenenergies are
   9-  1s -12576.0594  2s  -1629.8914  2p  -1437.8132  3s   -221.7082  3p   -160.3916
       3d    -58.6112

       N       E                     dE             d eps       ncg     rms          rms(c)
DAV:  17    -0.502437781156E+03   -0.57797E-04   -0.11616E-03  2268   0.835E-02    0.194E-01
DAV:  18    -0.502437747724E+03    0.33432E-04   -0.47301E-05  1380   0.217E-02
   1 F= -.50243775E+03 E0= -.50243775E+03  d E =-.915363E-13
```

VASP's list of core levels for the supercell without the hole has it at -58.6112 eV. So the hole adds (-502.438) − (-459.638) + (-58.611) + 0.337 = -101.073 eV to the level's depth.

A hole in Br1's 3d shell, on a 2×2×2 mesh. The settings with the hole are below, and then the last cycles without it and with it.

```
ENCUT = 450
LREAL = Auto
NBANDS = 132
ISMEAR = 0
SIGMA = 0.03
METAGGA = R2SCAN
ICORELEVEL = 2
CLNT = 3
CLN = 3
CLL = 2
CLZ = 1
NELECT = 248.0

       N       E                     dE             d eps       ncg     rms          rms(c)
DAV:   6    -0.459628788824E+03   -0.45704E-04   -0.71809E-05  1468   0.241E-02    0.251E-02
DAV:   7    -0.459628815783E+03   -0.26959E-04   -0.35266E-05  1360   0.165E-02
   1 F= -.45962882E+03 E0= -.45962882E+03  d E =-.146946E-18
the core state eigenenergies are
  13-  1s -13387.3566  2s  -1752.8570  2p  -1549.8664  3s   -242.9747  3p   -177.6236
       3d    -69.0382

       N       E                     dE             d eps       ncg     rms          rms(c)
DAV:  12    -0.525518603205E+03   -0.21545E-03   -0.40391E-04  2304   0.616E-02    0.311E-02
DAV:  13    -0.525518631755E+03   -0.28550E-04   -0.68708E-05  1488   0.281E-02
   1 F= -.52551863E+03 E0= -.52551863E+03  d E =-.288809E-14
```

VASP's list of core levels for the supercell without the hole has it at -69.0382 eV. So the hole adds (-525.519) − (-459.629) + (-69.038) + 0.337 = -134.591 eV to the level's depth.

A hole in Br3's 3d shell, on a 2×2×2 mesh. The settings with the hole are below, and then the last cycles without it and with it.

```
ENCUT = 450
LREAL = Auto
NBANDS = 132
ISMEAR = 0
SIGMA = 0.03
METAGGA = R2SCAN
ICORELEVEL = 2
CLNT = 3
CLN = 3
CLL = 2
CLZ = 1
NELECT = 248.0

       N       E                     dE             d eps       ncg     rms          rms(c)
DAV:   6    -0.459628597163E+03   -0.45627E-04   -0.70770E-05  1436   0.241E-02    0.243E-02
DAV:   7    -0.459628624436E+03   -0.27273E-04   -0.40076E-05  1392   0.168E-02
   1 F= -.45962862E+03 E0= -.45962862E+03  d E =-.156701E-18
the core state eigenenergies are
  13-  1s -13387.3484  2s  -1752.8484  2p  -1549.8578  3s   -242.9653  3p   -177.6141
       3d    -69.0286

       N       E                     dE             d eps       ncg     rms          rms(c)
DAV:  12    -0.525521001629E+03   -0.84836E-04   -0.44645E-04  2384   0.572E-02    0.367E-02
DAV:  13    -0.525521013995E+03   -0.12366E-04   -0.11148E-04  1776   0.384E-02
   1 F= -.52552101E+03 E0= -.52552101E+03  d E =-.170949E-19
```

VASP's list of core levels for the supercell without the hole has it at -69.0286 eV. So the hole adds (-525.521) − (-459.629) + (-69.029) + 0.337 = -134.584 eV to the level's depth.

| Site | Depth (eV) | Hole taken from | What it adds (eV) | Sum (eV) |
| --- | --- | --- | --- | --- |
| K1 | 284.831 | K1 | -422.811 | -137.979 |
| Se1 | 57.571 | Se1 | -101.073 | -43.502 |
| Br1 | 68.002 | Br1 | -134.591 | -66.589 |
| Br2 | 68.007 | Br3 | -134.584 | -66.576 |
| Br3 | 67.990 | Br3 | -134.584 | -66.594 |

### N2, a competing phase

Within 0.02 Å its space group is Pa-3, and its cell of 8 atoms has these vectors in Å, which fix x, y and z: a₁ = (5.4777, 0.0000, 0.0000); a₂ = (0.0000, 5.4777, 0.0000); a₃ = (0.0000, 0.0000, 5.4777). Each atom's number in VASP's tables for this cell (a supercell has its own), its site and its fractional coordinates are:

```
  1 N1    0.55780 0.55780 0.55780
  2 N1    0.94220 0.44220 0.05780
  3 N1    0.05780 0.94220 0.44220
  4 N1    0.44220 0.05780 0.94220
  5 N1    0.44220 0.44220 0.44220
  6 N1    0.05780 0.55780 0.94220
  7 N1    0.94220 0.05780 0.55780
  8 N1    0.55780 0.94220 0.05780
```

| Site | Atoms in the cell | Neighbours (within 1.2 times either atom's nearest, as they are or scaled by covalent radii, with no atom but hydrogen between; a cation among anions lists only those) |
| --- | --- | --- |
| N1 | 8 | 1 N at 1.10 Å |

The ground state in r²SCAN, on a 4×4×4 mesh, where the highest filled level is at -6.0394 and the lowest empty one at 1.9380 eV. Its core levels, by atom, are:

```
       N       E                     dE             d eps       ncg     rms          rms(c)
DAV:  10    -0.736230268469E+02   -0.34583E-07   -0.86319E-09   472   0.106E-03
   1 F= -.73623027E+02 E0= -.73623027E+02  d E =-.723730E-13

the core state eigenenergies are
   1-  1s   -390.4470
   2-  1s   -390.4470
   3-  1s   -390.4470
   4-  1s   -390.4470
   5-  1s   -390.4470
   6-  1s   -390.4470
   7-  1s   -390.4470
   8-  1s   -390.4470
```

The ground state in LAK, on a 4×4×4 mesh, where the highest filled level is at -6.1268 and the lowest empty one at 1.8896 eV. Its core levels, by atom, are:

```
       N       E                     dE             d eps       ncg     rms          rms(c)
DAV:  10    -0.671883691255E+02    0.13961E-05   -0.86535E-08   496   0.445E-03
   1 F= -.67188369E+02 E0= -.67188369E+02  d E =-.255770E-19

the core state eigenenergies are
   1-  1s   -391.0358
   2-  1s   -391.0358
   3-  1s   -391.0358
   4-  1s   -391.0358
   5-  1s   -391.0358
   6-  1s   -391.0358
   7-  1s   -391.0358
   8-  1s   -391.0358
```

A level's depth is the highest filled level less its own energy:

| Site | Shell | Depth in r²SCAN (eV) | Depth in LAK (eV) |
| --- | --- | --- | --- |
| N1 | 1s | 384.408 | 384.909 |

Its holes are made in a supercell of 32 atoms, in which a hole's images lie at least 9.5 Å away. The electron leaves the cell, whose charge a uniform background cancels.

The charge's images are screened by the electrons' permittivity, which r²SCAN gives, for independent particles and at zero frequency, as:

```
  frequency dependent      REAL DIELECTRIC FUNCTION (independent particle, no local field effects) density-density
     E(ev)        X           Y           Z          XY          YZ          ZX
  --------------------------------------------------------------------------------------------------------------
    0.000000    1.914095    1.914095    1.914095   -0.000000    0.000000   -0.000000
```

With it, Ewald's sum for a point charge in this supercell gives 1.250 eV, which the images have taken off the hole's energy and is added back.

A hole in N1's 1s shell, on a 2×2×2 mesh. The settings with the hole are below, and then the last cycles without it and with it.

```
ENCUT = 450
LREAL = Auto
NBANDS = 88
ISMEAR = 0
SIGMA = 0.03
METAGGA = R2SCAN
ICORELEVEL = 2
CLNT = 1
CLN = 1
CLL = 0
CLZ = 1
NELECT = 160.0

       N       E                     dE             d eps       ncg     rms          rms(c)
DAV:   5    -0.291370569983E+03   -0.42094E-03   -0.18079E-04   680   0.681E-02    0.119E-02
DAV:   6    -0.291370562292E+03    0.76905E-05   -0.21317E-05   448   0.222E-02
   1 F= -.29137056E+03 E0= -.29137056E+03  d E =-.429359E-23
the core state eigenenergies are
   1-  1s   -391.1586

       N       E                     dE             d eps       ncg     rms          rms(c)
DAV:  13    -0.367953188501E+03   -0.71426E-04   -0.27560E-04   736   0.886E-02    0.386E-02
DAV:  14    -0.367953172991E+03    0.15510E-04   -0.12050E-04   616   0.519E-02
   1 F= -.36795317E+03 E0= -.36795317E+03  d E =-.238594E-16
```

VASP's list of core levels for the supercell without the hole has it at -391.1586 eV. So the hole adds (-367.953) − (-291.371) + (-391.159) + 1.250 = -466.492 eV to the level's depth.

| Site | Depth (eV) | Hole taken from | What it adds (eV) | Sum (eV) |
| --- | --- | --- | --- | --- |
| N1 | 384.408 | N1 | -466.492 | -82.084 |

### Se, a competing phase

Within 0.02 Å its space group is P3221, and its cell of 3 atoms has these vectors in Å, which fix x, y and z: a₁ = (4.3044, 0.0000, 0.0000); a₂ = (-2.1522, 3.7277, 0.0000); a₃ = (0.0000, 0.0000, 5.0352). Each atom's number in VASP's tables for this cell (a supercell has its own), its site and its fractional coordinates are:

```
  1 Se1   0.22775 0.00000 0.66667
  2 Se1   0.00000 0.22775 0.33333
  3 Se1   0.77225 0.77225 0.00000
```

| Site | Atoms in the cell | Neighbours (within 1.2 times either atom's nearest, as they are or scaled by covalent radii, with no atom but hydrogen between; a cation among anions lists only those) |
| --- | --- | --- |
| Se1 | 3 | 2 Se at 2.39 Å |

The ground state in r²SCAN, on a 6×6×5 mesh, where the highest filled level is at 2.3936 and the lowest empty one at 3.8988 eV. Its core levels, by atom, are:

```
       N       E                     dE             d eps       ncg     rms          rms(c)
DAV:   6    -0.429232296486E+02    0.54998E-06   -0.18877E-06  1240   0.850E-03
   1 F= -.42923230E+02 E0= -.42923230E+02  d E =-.235991E-21

the core state eigenenergies are
   1-  1s -12570.9549  2s  -1624.9322  2p  -1432.8365  3s   -216.8916  3p   -155.5793
       3d    -53.8242
   2-  1s -12570.9549  2s  -1624.9322  2p  -1432.8365  3s   -216.8916  3p   -155.5793
       3d    -53.8242
   3-  1s -12570.9549  2s  -1624.9322  2p  -1432.8365  3s   -216.8916  3p   -155.5793
       3d    -53.8242
```

The ground state in LAK, on a 6×6×5 mesh, where the highest filled level is at 2.5732 and the lowest empty one at 4.2516 eV. Its core levels, by atom, are:

```
       N       E                     dE             d eps       ncg     rms          rms(c)
DAV:   6     0.450336216762E+02   -0.46945E-06   -0.15087E-06  1232   0.978E-03
   1 F= 0.45033622E+02 E0= 0.45033622E+02  d E =-.198707E-18

the core state eigenenergies are
   1-  1s -12585.0522  2s  -1632.0222  2p  -1440.7444  3s   -220.2124  3p   -158.6030
       3d    -56.0884
   2-  1s -12585.0522  2s  -1632.0222  2p  -1440.7444  3s   -220.2124  3p   -158.6030
       3d    -56.0884
   3-  1s -12585.0522  2s  -1632.0222  2p  -1440.7444  3s   -220.2124  3p   -158.6030
       3d    -56.0884
```

A level's depth is the highest filled level less its own energy:

| Site | Shell | Depth in r²SCAN (eV) | Depth in LAK (eV) |
| --- | --- | --- | --- |
| Se1 | 3d | 56.218 | 58.662 |

Its holes are made in a supercell of 36 atoms, in which a hole's images lie at least 10.0 Å away. The electron leaves the cell, whose charge a uniform background cancels.

The charge's images are screened by the electrons' permittivity, which r²SCAN gives, for independent particles and at zero frequency, as:

```
  frequency dependent      REAL DIELECTRIC FUNCTION (independent particle, no local field effects) density-density
     E(ev)        X           Y           Z
  ------------------------------------------------
    0.000000    9.902698    9.902698   14.633236
```

Only the diagonal is shown and used.

With it, Ewald's sum for a point charge in this supercell gives 0.184 eV, which the images have taken off the hole's energy and is added back.

A hole in Se1's 3d shell, on a 3×3×2 mesh. The settings with the hole are below, and then the last cycles without it and with it.

```
ENCUT = 450
LREAL = Auto
NBANDS = 116
ISMEAR = 0
SIGMA = 0.03
METAGGA = R2SCAN
ICORELEVEL = 2
CLNT = 1
CLN = 3
CLL = 2
CLZ = 1
NELECT = 216.0

       N       E                     dE             d eps       ncg     rms          rms(c)
DAV:   5    -0.514890149565E+03    0.70121E-04   -0.18593E-04  2224   0.343E-02    0.757E-02
DAV:   6    -0.514890177634E+03   -0.28069E-04   -0.22384E-04  2480   0.433E-02
   1 F= -.51489018E+03 E0= -.51489018E+03  d E =-.529835E-20
the core state eigenenergies are
   1-  1s -12570.9524  2s  -1624.9294  2p  -1432.8338  3s   -216.8885  3p   -155.5762
       3d    -53.8210

       N       E                     dE             d eps       ncg     rms          rms(c)
DAV:  12    -0.562549426398E+03    0.49285E-04   -0.67701E-04  2888   0.743E-02    0.440E-02
DAV:  13    -0.562549444585E+03   -0.18187E-04   -0.19741E-04  2528   0.401E-02
   1 F= -.56254944E+03 E0= -.56254944E+03  d E =-.120870E-15
```

VASP's list of core levels for the supercell without the hole has it at -53.8210 eV. So the hole adds (-562.549) − (-514.890) + (-53.821) + 0.184 = -101.296 eV to the level's depth.

| Site | Depth (eV) | Hole taken from | What it adds (eV) | Sum (eV) |
| --- | --- | --- | --- | --- |
| Se1 | 56.218 | Se1 | -101.296 | -45.078 |

### Shifts

The mean of N's sums in N2, weighted by atoms, is -82.084 eV. So N1's line lies at -79.516 − (-82.084) = +2.57 eV from it. The column without the hole is the same difference of the depths alone, and the error bar is how much that changes in LAK.

| Element | Reference | Mean of its sums (eV) |
| --- | --- | --- |
| N | N2 | -82.084 |
| O | SeO2 | -127.306 |
| K | K2SeBr6 | -137.979 |
| Se | SeO2 | -42.621 |
| Br | K2SeBr6 | -66.586 |

| Line | Phase | Site | Atoms | Reference | Shift (eV) | That shell's level, without the hole (eV) | Own hole |
| --- | --- | --- | --- | --- | --- | --- | --- |
| N 1s | S44 | N1 | 1 | N2 | +2.57 ± 0.41 | +4.71 | no |
| N 1s | S44 | N2 | 1 | N2 | +2.73 ± 0.42 | +4.90 | yes |
| N 1s | S44 | N3 | 1 | N2 | +2.75 ± 0.40 | +4.89 | no |
| N 1s | S44 | N4 | 1 | N2 | +2.54 ± 0.40 | +4.68 | yes |
| N 1s | S44 | N5 | 1 | N2 | +2.66 ± 0.42 | +4.80 | no |
| N 1s | S44 | N6 | 1 | N2 | +2.65 ± 0.41 | +4.83 | no |
| N 1s | S44 | N7 | 1 | N2 | +2.70 ± 0.40 | +4.84 | no |
| N 1s | S44 | N8 | 1 | N2 | +2.68 ± 0.41 | +4.82 | no |
| O 1s | S44 | O1 | 1 | SeO2 | +0.64 ± 0.43 | +0.74 | yes |
| O 1s | S44 | O2 | 1 | SeO2 | +0.81 ± 0.41 | +1.08 | yes |
| O 1s | S44 | O3 | 1 | SeO2 | +0.53 ± 0.42 | +0.64 | no |
| O 1s | S44 | O4 | 1 | SeO2 | +0.49 ± 0.45 | +0.44 | yes |
| O 1s | S44 | O5 | 1 | SeO2 | +0.58 ± 0.40 | +0.38 | yes |
| O 1s | S44 | O6 | 1 | SeO2 | +0.71 ± 0.47 | +1.17 | yes |
| O 1s | SeO2 | O1 | 8 | SeO2 | -0.39 ± 0.03 | -0.49 | yes |
| O 1s | SeO2 | O2 | 8 | SeO2 | +0.39 ± 0.03 | +0.49 | yes |
| K 2p | S44 | K1 | 1 | K2SeBr6 | +0.51 ± 0.15 | +0.29 | yes |
| K 2p | S44 | K2 | 1 | K2SeBr6 | +0.03 ± 0.14 | -0.11 | yes |
| Se 3d | S44 | Se1 | 1 | SeO2 | -2.47 ± 0.39 | -1.61 | yes |
| Se 3d | S44 | Se2 | 1 | SeO2 | +0.43 ± 0.45 | +0.56 | no |
| Se 3d | S44 | Se3 | 1 | SeO2 | -2.10 ± 0.44 | -1.39 | no |
| Se 3d | S44 | Se4 | 1 | SeO2 | -2.02 ± 0.43 | -1.36 | no |
| Se 3d | S44 | Se5 | 1 | SeO2 | -0.02 ± 0.43 | +0.71 | yes |
| Se 3d | S44 | Se6 | 1 | SeO2 | -2.55 ± 0.40 | -1.66 | yes |
| Se 3d | S44 | Se7 | 1 | SeO2 | +0.29 ± 0.45 | +0.42 | yes |
| Se 3d | S44 | Se8 | 1 | SeO2 | -2.05 ± 0.42 | -1.33 | yes |
| Se 3d | S44 | Se9 | 1 | SeO2 | -1.92 ± 0.42 | -1.26 | yes |
| Se 3d | S44 | Se10 | 1 | SeO2 | -0.06 ± 0.44 | +0.67 | no |
| Se 3d | K2SeBr6 | Se1 | 2 | SeO2 | -0.88 ± 0.12 | +0.26 | yes |
| Se 3d | Se | Se1 | 3 | SeO2 | -2.46 ± 0.04 | -1.10 | yes |
| Br 3d | S44 | Br1 | 1 | K2SeBr6 | +0.89 ± 0.06 | +0.45 | yes |
| Br 3d | S44 | Br2 | 1 | K2SeBr6 | +1.39 ± 0.08 | +1.15 | no |
| Br 3d | S44 | Br3 | 1 | K2SeBr6 | +0.99 ± 0.08 | +0.67 | yes |
| Br 3d | S44 | Br4 | 1 | K2SeBr6 | +1.31 ± 0.06 | +1.29 | no |
| Br 3d | S44 | Br5 | 1 | K2SeBr6 | +1.44 ± 0.05 | +1.20 | yes |
| Br 3d | S44 | Br6 | 1 | K2SeBr6 | +1.36 ± 0.08 | +1.33 | yes |
| Br 3d | K2SeBr6 | Br1 | 4 | K2SeBr6 | +0.00 ± <0.01 | +0.00 | yes |
| Br 3d | K2SeBr6 | Br2 | 4 | K2SeBr6 | +0.01 ± <0.01 | +0.01 | no |
| Br 3d | K2SeBr6 | Br3 | 4 | K2SeBr6 | -0.01 ± <0.01 | -0.01 | yes |

Where a hole closes the gap in one of two crystals that are compared, that crystal's correction for images is added to the ± of that line's shifts and spacings, and where it does in both, the difference between their corrections is.

The spacing of two elements' lines needs no valence top, and no correction for images while both holes stay compact, so its change from a competing phase is the surer mark. Its error bar is how much the same change, taken from the depths alone, differs in LAK.

| Lines | Phase | Competing phase | Difference of the mean sums (eV) | The same in the competing phase (eV) | Change (eV) |
| --- | --- | --- | --- | --- | --- |
| Se 3d − O 1s | S44 | SeO2 | 82.812 | 84.685 | -1.87 ± 0.40 |
| Se 3d − K 2p | S44 | K2SeBr6 | 93.844 | 94.477 | -0.63 ± 0.40 |
| Br 3d − K 2p | S44 | K2SeBr6 | 72.356 | 71.393 | +0.96 ± 0.08 |
| Br 3d − Se 3d | S44 | K2SeBr6 | -21.488 | -23.084 | +1.60 ± 0.47 |

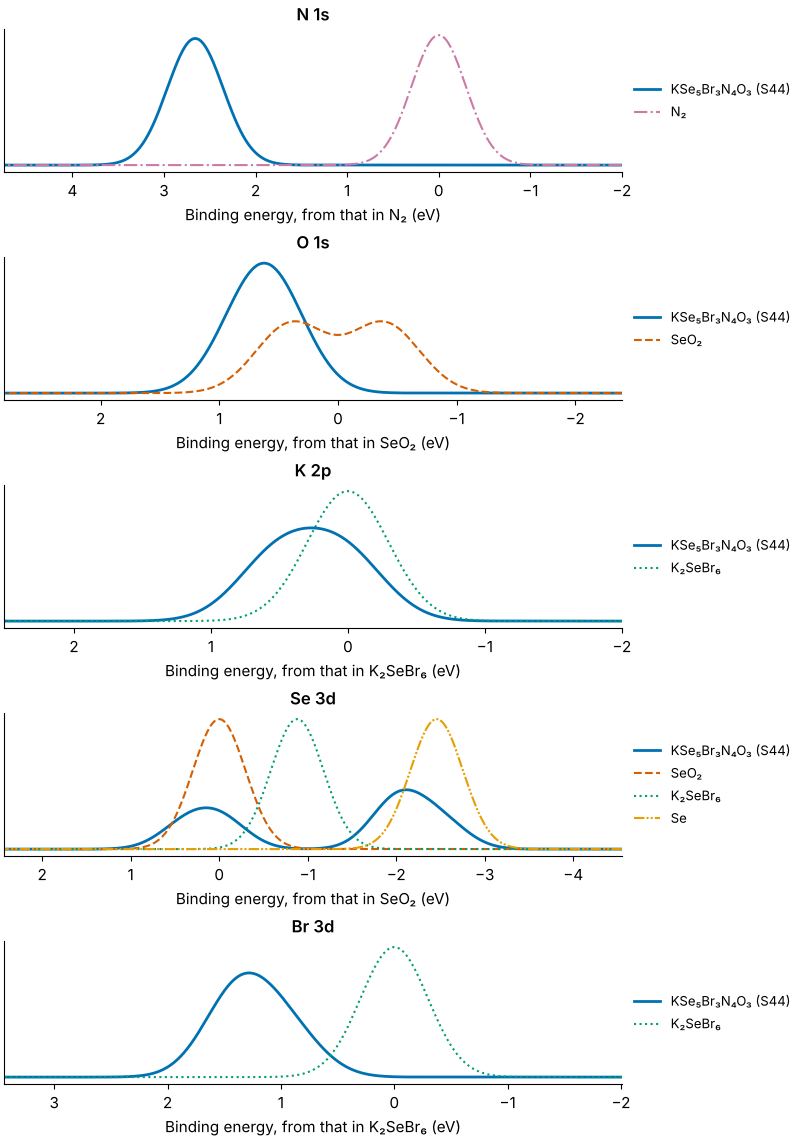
The core-level photoemission lines of KSe5Br3N4O3 (S44) and of its competing phases, with a core hole, in r²SCAN. Each crystal's energies are counted from its own valence top, or Fermi level if it has no gap, so unless both are metals, an offset between two crystals' lines includes the difference between those zeros. Each panel's zero is the mean line of the phase that its axis names. Lines are drawn 0.7 eV wide, without spin–orbit partners or satellites.


Each is the whole time from the start to the converged result. Like runs can differ several times over from one machine to another.

```
```

## Valence photoemission of KSe5Br3N4O3, polymorph S44

An X-ray ejects a valence electron from close to a nucleus, where its orbital is much as in the free atom. So the spectrum is the density of filled states, with each element's s, p, d and f parts weighted by that atomic shell's cross-section: I(E) = Σ (σ/s) × D(E), with s the share that is explained below. The weights fall at different rates as the photons harden, so two photon energies tell the orbitals apart.

The states are from r²SCAN, at a cutoff of 500 eV, on the structure that r²SCAN+rVV10 relaxed, and are repeated in LAK, a meta-GGA of another design, for an error bar. Their energies are Kohn–Sham levels, which put localised bands at too small a binding energy. Spin–orbit splitting, satellites, lifetimes and the angle of emission are left out. Spectra are broadened to 0.6 eV at half height.

A cross-section is for a whole electron, while D(E) counts only the part of each state that lies inside the atoms' spheres. So each cross-section is divided by the share of the free atom's orbital that lies inside the same sphere. That is rough where the share is small, as for a cation's empty outer shells.

Nothing bound by more than 34 eV is shown.

Polymorph S44 has the space group P1 and 32 atoms in its cell.

For reference, SeO2, K2SeBr6, N2 and Se are relaxed in the same way and put through the same calculation. They made up the lowest mixture of competing phases at 0 K in the learned potential of the structure search. DFT may favour another mixture, so a sample that split could hold other phases, with other spectra.

The cross-sections are calculated for free atoms in their ground configurations, in the Hartree–Fock–Slater model, without relativity. For each electron of a shell l they are σ = (4π²αω/3)[l R(l − 1)² + (l + 1) R(l + 1)²]/(2l + 1), with R the radial dipole integral to the continuum. Each orbital is given the cross-section of the element's outermost shell of that kind. Where the filled s or p shell beneath is in the valence too, states within 6 eV of that deep band's peak are given the deep shell's cross-section instead. A d or f part with no such shell in the valence is mostly the neighbours' tails, and gets no weight.

| Shell | Level in the free atom (eV) | Barns per electron at 1.5 keV | Barns per electron at 6 keV | Radius set for the sphere (Å) | Share inside it |
| --- | --- | --- | --- | --- | --- |
| N 2s | -23.1 | 576 | 10.3 | 0.85 | 0.757 |
| N 2p | -11.5 | 28.1 | 0.124 | 0.85 | 0.681 |
| O 2s | -29.2 | 934 | 18.3 | 0.85 | 0.85 |
| O 2p | -14.2 | 63.5 | 0.31 | 0.85 | 0.778 |
| K 4s | -4.2 | 92.7 | 3.65 | 1.45 | 0.0918 |
| K 3s | -40.2 | 1890 | 75.2 | 1.45 | 0.992 |
| K 4p | -2.7 | 19.1 | 0.226 | 1.45 | 0.0236 |
| K 3p | -23.6 | 799 | 9.34 | 1.45 | 0.975 |
| Se 4s | -20.4 | 1070 | 63.6 | 1.2 | 0.805 |
| Se 4p | -9.6 | 695 | 18 | 1.2 | 0.602 |
| Br 4s | -23.4 | 1240 | 75.1 | 1.2 | 0.854 |
| Br 4p | -11.2 | 868 | 23.5 | 1.2 | 0.684 |
| K 3d | -1.8 | 2.96 | 0.00784 | 1.45 | 0.185 |

### KSe5Br3N4O3, polymorph S44

In r²SCAN, on a 5×3×2 mesh, the highest filled level is at 0.1497 eV. The settings and the last cycles are below, and then, as a sample of VASP's projections, those of the highest filled band at the first k-point. The atoms are 8 N, 6 O, 2 K, 10 Se, 6 Br, in that order.

```
ENCUT = 500
ISMEAR = 0
SIGMA = 0.03
METAGGA = R2SCAN
LORBIT = 1
RWIGS = 0.85 0.85 1.45 1.2 1.2

       N       E                     dE             d eps       ncg     rms          rms(c)
DAV:   8    -0.363355419473E+03    0.19373E-03   -0.35092E-04  5368   0.961E-02    0.268E-02
DAV:   9    -0.363355394512E+03    0.24961E-04   -0.24880E-04  5496   0.664E-02
   1 F= -.36335539E+03 E0= -.36335539E+03  d E =-.105385E-26

band    98 # energy    0.14791632 # occ.  2.00000000
ion      s     py     pz     px    dxy    dyz    dz2    dxz  x2-y2    tot
    1  0.000  0.000  0.000  0.000  0.000  0.000  0.000  0.000  0.000  0.000
    2  0.000  0.000  0.000  0.000  0.000  0.000  0.000  0.000  0.000  0.000
    3  0.000  0.000  0.000  0.000  0.000  0.000  0.000  0.000  0.000  0.000
    4  0.000  0.000  0.000  0.000  0.000  0.000  0.000  0.000  0.000  0.000
    5  0.000  0.000  0.000  0.000  0.000  0.000  0.000  0.000  0.000  0.000
    6  0.000  0.000  0.000  0.000  0.000  0.000  0.000  0.000  0.000  0.000
    7  0.000  0.000  0.000  0.000  0.000  0.000  0.000  0.000  0.000  0.000
    8  0.000  0.000  0.000  0.000  0.000  0.000  0.000  0.000  0.000  0.000
    9  0.000  0.000  0.001  0.000  0.000  0.000  0.000  0.000  0.000  0.002
   10  0.000  0.000  0.002  0.000  0.000  0.000  0.000  0.000  0.000  0.002
   11  0.000  0.000  0.001  0.000  0.000  0.000  0.000  0.000  0.000  0.001
   12  0.000  0.000  0.000  0.000  0.000  0.000  0.000  0.000  0.000  0.001
   13  0.000  0.000  0.000  0.000  0.000  0.000  0.000  0.000  0.000  0.000
   14  0.001  0.000  0.000  0.000  0.000  0.000  0.000  0.000  0.000  0.001
   15  0.000  0.000  0.000  0.000  0.000  0.000  0.000  0.000  0.000  0.000
   16  0.000  0.000  0.000  0.000  0.000  0.000  0.000  0.000  0.000  0.000
   17  0.000  0.003  0.012  0.011  0.000  0.000  0.000  0.000  0.000  0.027
   18  0.000  0.000  0.001  0.000  0.000  0.000  0.000  0.000  0.000  0.001
   19  0.001  0.019  0.002  0.002  0.001  0.000  0.000  0.002  0.000  0.027
   20  0.001  0.118  0.109  0.000  0.000  0.000  0.000  0.000  0.000  0.229
   21  0.000  0.000  0.000  0.001  0.000  0.000  0.000  0.000  0.000  0.002
   22  0.000  0.033  0.010  0.065  0.000  0.000  0.000  0.000  0.000  0.109
   23  0.000  0.000  0.000  0.000  0.000  0.000  0.000  0.000  0.000  0.000
   24  0.003  0.006  0.006  0.006  0.000  0.000  0.000  0.000  0.001  0.023
   25  0.001  0.002  0.000  0.033  0.000  0.000  0.000  0.000  0.000  0.038
   26  0.000  0.002  0.003  0.001  0.000  0.000  0.000  0.000  0.000  0.006
   27  0.000  0.000  0.000  0.000  0.000  0.000  0.000  0.000  0.000  0.000
   28  0.000  0.072  0.034  0.004  0.000  0.000  0.001  0.000  0.000  0.111
   29  0.000  0.000  0.000  0.000  0.000  0.000  0.000  0.000  0.000  0.001
   30  0.000  0.011  0.000  0.000  0.000  0.000  0.000  0.000  0.000  0.011
   31  0.000  0.003  0.000  0.001  0.000  0.000  0.000  0.000  0.000  0.004
   32  0.000  0.000  0.000  0.000  0.000  0.000  0.000  0.000  0.000  0.001
tot    0.009  0.271  0.182  0.127  0.002  0.001  0.002  0.003  0.002  0.598
```

In LAK, on a 5×3×2 mesh, the highest filled level is at 0.1728 eV. The settings and the last cycles are below, and then, as a sample of VASP's projections, those of the highest filled band at the first k-point. The atoms are 8 N, 6 O, 2 K, 10 Se, 6 Br, in that order.

```
ENCUT = 500
ISMEAR = 0
SIGMA = 0.03
METAGGA = LAK
LORBIT = 1
RWIGS = 0.85 0.85 1.45 1.2 1.2

       N       E                     dE             d eps       ncg     rms          rms(c)
DAV:   9     0.144306603913E+03   -0.55295E-04   -0.15916E-04  4640   0.630E-02    0.122E-02
DAV:  10     0.144306596545E+03   -0.73688E-05   -0.32273E-05  2840   0.411E-02
   1 F= 0.14430660E+03 E0= 0.14430660E+03  d E =-.132711E-14

band    98 # energy    0.17100391 # occ.  2.00000000
ion      s     py     pz     px    dxy    dyz    dz2    dxz  x2-y2    tot
    1  0.000  0.000  0.000  0.000  0.000  0.000  0.000  0.000  0.000  0.000
    2  0.000  0.000  0.000  0.000  0.000  0.000  0.000  0.000  0.000  0.000
    3  0.000  0.000  0.000  0.000  0.000  0.000  0.000  0.000  0.000  0.000
    4  0.000  0.000  0.000  0.000  0.000  0.000  0.000  0.000  0.000  0.000
    5  0.000  0.000  0.000  0.000  0.000  0.000  0.000  0.000  0.000  0.000
    6  0.000  0.000  0.000  0.000  0.000  0.000  0.000  0.000  0.000  0.000
    7  0.000  0.000  0.000  0.000  0.000  0.000  0.000  0.000  0.000  0.000
    8  0.000  0.000  0.000  0.000  0.000  0.000  0.000  0.000  0.000  0.000
    9  0.000  0.000  0.002  0.000  0.000  0.000  0.000  0.000  0.000  0.002
   10  0.000  0.000  0.002  0.000  0.000  0.000  0.000  0.000  0.000  0.002
   11  0.000  0.000  0.001  0.000  0.000  0.000  0.000  0.000  0.000  0.001
   12  0.000  0.000  0.000  0.000  0.000  0.000  0.000  0.000  0.000  0.001
   13  0.000  0.000  0.000  0.000  0.000  0.000  0.000  0.000  0.000  0.000
   14  0.001  0.000  0.000  0.000  0.000  0.000  0.000  0.000  0.000  0.001
   15  0.000  0.000  0.000  0.000  0.000  0.000  0.000  0.000  0.000  0.000
   16  0.000  0.000  0.000  0.000  0.000  0.000  0.000  0.000  0.000  0.000
   17  0.000  0.003  0.012  0.009  0.000  0.000  0.000  0.000  0.000  0.025
   18  0.000  0.000  0.001  0.000  0.000  0.000  0.000  0.000  0.000  0.001
   19  0.002  0.023  0.002  0.002  0.002  0.000  0.000  0.002  0.000  0.031
   20  0.001  0.121  0.109  0.000  0.000  0.000  0.000  0.000  0.000  0.231
   21  0.001  0.000  0.000  0.001  0.000  0.000  0.000  0.000  0.000  0.002
   22  0.000  0.033  0.010  0.063  0.000  0.000  0.000  0.000  0.000  0.105
   23  0.000  0.000  0.000  0.000  0.000  0.000  0.000  0.000  0.000  0.000
   24  0.004  0.006  0.007  0.006  0.000  0.000  0.001  0.000  0.001  0.024
   25  0.002  0.002  0.000  0.032  0.000  0.000  0.000  0.000  0.000  0.036
   26  0.000  0.002  0.003  0.001  0.000  0.000  0.000  0.000  0.000  0.006
   27  0.000  0.000  0.000  0.000  0.000  0.000  0.000  0.000  0.000  0.000
   28  0.000  0.069  0.032  0.004  0.000  0.000  0.001  0.000  0.000  0.107
   29  0.000  0.000  0.000  0.000  0.000  0.000  0.000  0.000  0.000  0.001
   30  0.000  0.010  0.000  0.000  0.000  0.000  0.000  0.000  0.000  0.011
   31  0.000  0.002  0.000  0.001  0.000  0.000  0.000  0.000  0.000  0.004
   32  0.000  0.000  0.000  0.000  0.000  0.000  0.000  0.000  0.000  0.001
tot    0.009  0.273  0.180  0.121  0.003  0.001  0.002  0.003  0.002  0.594
```

The filled states of r²SCAN, per eV and atom, summed from VASP's projections with a Gaussian of standard deviation 0.15 eV, and the two spectra in barns per eV and atom, are below. Rows with next to no filled states are left out.

| Binding energy (eV) | N s | N p | N d | O s | O p | K s | K p | Se s | Se p | Se d | Br s | Br p | At 1.5 keV | At 6 keV |
| --- | --- | --- | --- | --- | --- | --- | --- | --- | --- | --- | --- | --- | --- | --- |
| -0.4 | 0.000 | 0.000 | 0.000 | 0.000 | 0.000 | 0.000 | 0.000 | 0.000 | 0.001 | 0.000 | 0.000 | 0.000 | 14.8 | 0.395 |
| -0.2 | 0.000 | 0.000 | 0.000 | 0.000 | 0.000 | 0.000 | 0.000 | 0.000 | 0.017 | 0.000 | 0.000 | 0.006 | 49.4 | 1.32 |
| 0.0 | 0.000 | 0.000 | 0.000 | 0.000 | 0.002 | 0.000 | 0.000 | 0.001 | 0.072 | 0.001 | 0.000 | 0.025 | 102 | 2.71 |
| 0.2 | 0.000 | 0.000 | 0.000 | 0.000 | 0.003 | 0.000 | 0.000 | 0.002 | 0.101 | 0.002 | 0.000 | 0.036 | 144 | 3.84 |
| 0.4 | 0.000 | 0.000 | 0.000 | 0.000 | 0.006 | 0.000 | 0.000 | 0.002 | 0.100 | 0.002 | 0.000 | 0.032 | 166 | 4.44 |
| 0.6 | 0.000 | 0.000 | 0.000 | 0.000 | 0.015 | 0.000 | 0.000 | 0.002 | 0.117 | 0.003 | 0.000 | 0.035 | 184 | 4.92 |
| 0.8 | 0.000 | 0.001 | 0.000 | 0.000 | 0.029 | 0.000 | 0.000 | 0.004 | 0.117 | 0.004 | 0.000 | 0.043 | 210 | 5.68 |
| 1.0 | 0.000 | 0.001 | 0.000 | 0.000 | 0.052 | 0.000 | 0.000 | 0.007 | 0.102 | 0.005 | 0.000 | 0.074 | 264 | 7.21 |
| 1.2 | 0.000 | 0.002 | 0.000 | 0.000 | 0.100 | 0.000 | 0.001 | 0.010 | 0.097 | 0.007 | 0.000 | 0.178 | 350 | 9.56 |
| 1.4 | 0.000 | 0.002 | 0.000 | 0.000 | 0.120 | 0.000 | 0.001 | 0.009 | 0.070 | 0.007 | 0.000 | 0.278 | 431 | 11.7 |
| 1.6 | 0.000 | 0.002 | 0.000 | 0.000 | 0.130 | 0.000 | 0.001 | 0.009 | 0.072 | 0.007 | 0.000 | 0.308 | 473 | 12.8 |
| 1.8 | 0.001 | 0.003 | 0.000 | 0.000 | 0.195 | 0.000 | 0.002 | 0.008 | 0.067 | 0.010 | 0.000 | 0.301 | 474 | 12.7 |
| 2.0 | 0.001 | 0.003 | 0.000 | 0.000 | 0.236 | 0.000 | 0.002 | 0.007 | 0.056 | 0.013 | 0.000 | 0.275 | 454 | 12.1 |
| 2.2 | 0.000 | 0.002 | 0.000 | 0.000 | 0.227 | 0.000 | 0.002 | 0.006 | 0.060 | 0.015 | 0.000 | 0.267 | 429 | 11.4 |
| 2.4 | 0.001 | 0.002 | 0.000 | 0.000 | 0.270 | 0.001 | 0.002 | 0.006 | 0.072 | 0.018 | 0.000 | 0.234 | 385 | 10.1 |
| 2.6 | 0.000 | 0.002 | 0.000 | 0.000 | 0.253 | 0.001 | 0.002 | 0.004 | 0.063 | 0.017 | 0.000 | 0.177 | 304 | 7.92 |
| 2.8 | 0.000 | 0.001 | 0.000 | 0.000 | 0.155 | 0.001 | 0.001 | 0.002 | 0.035 | 0.010 | 0.000 | 0.099 | 197 | 5.11 |
| 3.0 | 0.000 | 0.000 | 0.000 | 0.000 | 0.053 | 0.000 | 0.000 | 0.001 | 0.014 | 0.004 | 0.000 | 0.035 | 109 | 2.85 |
| 3.2 | 0.000 | 0.001 | 0.000 | 0.000 | 0.008 | 0.000 | 0.000 | 0.002 | 0.022 | 0.001 | 0.000 | 0.009 | 78.2 | 2.13 |
| 3.4 | 0.000 | 0.002 | 0.000 | 0.000 | 0.007 | 0.000 | 0.000 | 0.005 | 0.064 | 0.001 | 0.000 | 0.016 | 96.1 | 2.7 |
| 3.6 | 0.001 | 0.003 | 0.000 | 0.000 | 0.011 | 0.000 | 0.000 | 0.007 | 0.089 | 0.002 | 0.000 | 0.018 | 122 | 3.45 |
| 3.8 | 0.001 | 0.004 | 0.000 | 0.000 | 0.010 | 0.000 | 0.000 | 0.006 | 0.077 | 0.002 | 0.001 | 0.018 | 141 | 3.98 |
| 4.0 | 0.001 | 0.008 | 0.000 | 0.001 | 0.013 | 0.000 | 0.000 | 0.007 | 0.098 | 0.002 | 0.001 | 0.039 | 160 | 4.51 |
| 4.2 | 0.001 | 0.007 | 0.000 | 0.001 | 0.014 | 0.000 | 0.000 | 0.007 | 0.095 | 0.002 | 0.001 | 0.041 | 173 | 4.83 |
| 4.4 | 0.001 | 0.009 | 0.000 | 0.002 | 0.033 | 0.000 | 0.000 | 0.006 | 0.090 | 0.002 | 0.001 | 0.030 | 187 | 5.17 |
| 4.6 | 0.005 | 0.041 | 0.001 | 0.004 | 0.067 | 0.000 | 0.001 | 0.009 | 0.135 | 0.004 | 0.002 | 0.038 | 215 | 5.81 |
| 4.8 | 0.016 | 0.147 | 0.003 | 0.006 | 0.090 | 0.000 | 0.001 | 0.008 | 0.135 | 0.004 | 0.002 | 0.036 | 236 | 6.17 |
| 5.0 | 0.024 | 0.233 | 0.005 | 0.008 | 0.114 | 0.000 | 0.002 | 0.006 | 0.126 | 0.004 | 0.002 | 0.026 | 243 | 6.18 |
| 5.2 | 0.019 | 0.194 | 0.004 | 0.008 | 0.125 | 0.000 | 0.002 | 0.004 | 0.136 | 0.004 | 0.003 | 0.031 | 248 | 6.24 |
| 5.4 | 0.012 | 0.131 | 0.003 | 0.010 | 0.137 | 0.000 | 0.002 | 0.003 | 0.146 | 0.004 | 0.004 | 0.036 | 249 | 6.29 |
| 5.6 | 0.005 | 0.064 | 0.001 | 0.011 | 0.135 | 0.000 | 0.002 | 0.002 | 0.140 | 0.004 | 0.003 | 0.033 | 237 | 6.01 |
| 5.8 | 0.001 | 0.046 | 0.001 | 0.011 | 0.126 | 0.000 | 0.002 | 0.002 | 0.124 | 0.003 | 0.003 | 0.027 | 214 | 5.42 |
| 6.0 | 0.001 | 0.230 | 0.009 | 0.008 | 0.110 | 0.000 | 0.002 | 0.003 | 0.108 | 0.003 | 0.003 | 0.022 | 189 | 4.67 |
| 6.2 | 0.001 | 0.555 | 0.021 | 0.006 | 0.089 | 0.000 | 0.001 | 0.002 | 0.092 | 0.002 | 0.003 | 0.020 | 152 | 3.61 |
| 6.4 | 0.001 | 0.551 | 0.021 | 0.003 | 0.038 | 0.000 | 0.001 | 0.001 | 0.040 | 0.001 | 0.001 | 0.009 | 96.5 | 2.16 |
| 6.6 | 0.001 | 0.233 | 0.009 | 0.001 | 0.007 | 0.000 | 0.000 | 0.000 | 0.008 | 0.000 | 0.000 | 0.002 | 43.2 | 0.895 |
| 6.8 | 0.000 | 0.030 | 0.001 | 0.000 | 0.001 | 0.000 | 0.000 | 0.000 | 0.001 | 0.000 | 0.000 | 0.000 | 13 | 0.246 |
| 7.0 | 0.000 | 0.001 | 0.000 | 0.000 | 0.000 | 0.000 | 0.000 | 0.000 | 0.000 | 0.000 | 0.000 | 0.000 | 2.51 | 0.0436 |
| 8.2 | 0.014 | 0.004 | 0.000 | 0.000 | 0.000 | 0.000 | 0.000 | 0.000 | 0.000 | 0.000 | 0.000 | 0.000 | 39.6 | 0.705 |
| 8.4 | 0.117 | 0.038 | 0.001 | 0.000 | 0.000 | 0.000 | 0.000 | 0.000 | 0.000 | 0.000 | 0.000 | 0.000 | 98.1 | 1.75 |
| 8.6 | 0.270 | 0.087 | 0.002 | 0.000 | 0.000 | 0.000 | 0.001 | 0.001 | 0.000 | 0.000 | 0.000 | 0.000 | 142 | 2.53 |
| 8.8 | 0.188 | 0.060 | 0.002 | 0.000 | 0.000 | 0.000 | 0.001 | 0.000 | 0.000 | 0.000 | 0.000 | 0.000 | 121 | 2.15 |
| 9.0 | 0.035 | 0.011 | 0.000 | 0.000 | 0.000 | 0.000 | 0.000 | 0.000 | 0.000 | 0.000 | 0.000 | 0.000 | 59.6 | 1.06 |
| 9.2 | 0.001 | 0.000 | 0.000 | 0.000 | 0.000 | 0.000 | 0.000 | 0.000 | 0.000 | 0.000 | 0.000 | 0.000 | 17 | 0.303 |
| 10.0 | 0.000 | 0.000 | 0.000 | 0.000 | 0.000 | 0.000 | 0.000 | 0.001 | 0.000 | 0.000 | 0.000 | 0.000 | 19.9 | 1.13 |
| 10.2 | 0.000 | 0.000 | 0.000 | 0.001 | 0.000 | 0.000 | 0.000 | 0.019 | 0.001 | 0.000 | 0.001 | 0.000 | 74 | 4.19 |
| 10.4 | 0.000 | 0.000 | 0.000 | 0.004 | 0.002 | 0.000 | 0.001 | 0.123 | 0.005 | 0.000 | 0.006 | 0.002 | 159 | 8.95 |
| 10.6 | 0.000 | 0.000 | 0.000 | 0.007 | 0.004 | 0.000 | 0.002 | 0.188 | 0.008 | 0.001 | 0.009 | 0.004 | 208 | 11.4 |
| 10.8 | 0.000 | 0.000 | 0.000 | 0.016 | 0.006 | 0.000 | 0.008 | 0.092 | 0.004 | 0.000 | 0.006 | 0.002 | 195 | 10.1 |
| 11.0 | 0.000 | 0.000 | 0.000 | 0.034 | 0.012 | 0.000 | 0.016 | 0.073 | 0.004 | 0.000 | 0.008 | 0.002 | 171 | 8.18 |
| 11.2 | 0.000 | 0.000 | 0.000 | 0.040 | 0.014 | 0.000 | 0.015 | 0.076 | 0.003 | 0.000 | 0.008 | 0.001 | 153 | 6.96 |
| 11.4 | 0.000 | 0.000 | 0.000 | 0.027 | 0.010 | 0.000 | 0.009 | 0.051 | 0.002 | 0.000 | 0.006 | 0.001 | 129 | 5.84 |
| 11.6 | 0.000 | 0.000 | 0.000 | 0.007 | 0.002 | 0.000 | 0.006 | 0.027 | 0.002 | 0.000 | 0.004 | 0.001 | 149 | 6.49 |
| 11.8 | 0.000 | 0.000 | 0.000 | 0.014 | 0.003 | 0.000 | 0.051 | 0.103 | 0.007 | 0.001 | 0.019 | 0.002 | 260 | 9.84 |
| 12.0 | 0.000 | 0.000 | 0.000 | 0.018 | 0.006 | 0.000 | 0.275 | 0.137 | 0.010 | 0.001 | 0.024 | 0.003 | 394 | 12.1 |
| 12.2 | 0.000 | 0.000 | 0.000 | 0.008 | 0.006 | 0.000 | 0.482 | 0.057 | 0.004 | 0.000 | 0.010 | 0.001 | 446 | 10.6 |
| 12.4 | 0.000 | 0.000 | 0.000 | 0.003 | 0.005 | 0.000 | 0.476 | 0.024 | 0.001 | 0.000 | 0.005 | 0.000 | 392 | 7.41 |
| 12.6 | 0.000 | 0.000 | 0.000 | 0.002 | 0.003 | 0.000 | 0.318 | 0.016 | 0.001 | 0.000 | 0.003 | 0.000 | 264 | 4.52 |
| 12.8 | 0.000 | 0.000 | 0.000 | 0.000 | 0.001 | 0.000 | 0.050 | 0.003 | 0.000 | 0.000 | 0.001 | 0.000 | 134 | 2.83 |
| 13.0 | 0.000 | 0.000 | 0.000 | 0.001 | 0.000 | 0.000 | 0.002 | 0.012 | 0.001 | 0.000 | 0.004 | 0.000 | 95.2 | 4.06 |
| 13.2 | 0.000 | 0.000 | 0.000 | 0.007 | 0.001 | 0.000 | 0.002 | 0.075 | 0.007 | 0.001 | 0.028 | 0.001 | 144 | 7.78 |
| 13.4 | 0.000 | 0.000 | 0.000 | 0.011 | 0.002 | 0.000 | 0.003 | 0.125 | 0.011 | 0.002 | 0.047 | 0.001 | 176 | 9.74 |
| 13.6 | 0.000 | 0.000 | 0.000 | 0.006 | 0.001 | 0.000 | 0.002 | 0.064 | 0.006 | 0.001 | 0.024 | 0.000 | 130 | 7.22 |
| 13.8 | 0.000 | 0.000 | 0.000 | 0.001 | 0.000 | 0.000 | 0.000 | 0.008 | 0.001 | 0.000 | 0.003 | 0.000 | 61 | 3.4 |
| 14.0 | 0.000 | 0.000 | 0.000 | 0.000 | 0.000 | 0.000 | 0.000 | 0.000 | 0.000 | 0.000 | 0.002 | 0.000 | 45.5 | 2.64 |
| 14.2 | 0.000 | 0.000 | 0.000 | 0.001 | 0.000 | 0.000 | 0.000 | 0.001 | 0.001 | 0.000 | 0.037 | 0.000 | 111 | 6.5 |
| 14.4 | 0.000 | 0.000 | 0.000 | 0.004 | 0.000 | 0.000 | 0.001 | 0.008 | 0.003 | 0.000 | 0.155 | 0.000 | 232 | 13.7 |
| 14.6 | 0.000 | 0.000 | 0.000 | 0.005 | 0.000 | 0.000 | 0.002 | 0.055 | 0.007 | 0.001 | 0.216 | 0.000 | 328 | 19.3 |
| 14.8 | 0.000 | 0.000 | 0.000 | 0.002 | 0.000 | 0.000 | 0.001 | 0.120 | 0.011 | 0.002 | 0.160 | 0.000 | 313 | 18.3 |
| 15.0 | 0.000 | 0.000 | 0.000 | 0.000 | 0.000 | 0.000 | 0.000 | 0.055 | 0.005 | 0.001 | 0.052 | 0.000 | 214 | 12.5 |
| 15.2 | 0.000 | 0.000 | 0.000 | 0.002 | 0.000 | 0.000 | 0.000 | 0.009 | 0.001 | 0.000 | 0.027 | 0.000 | 168 | 9.69 |
| 15.4 | 0.000 | 0.000 | 0.000 | 0.010 | 0.000 | 0.000 | 0.000 | 0.027 | 0.005 | 0.001 | 0.135 | 0.001 | 224 | 12.9 |
| 15.6 | 0.000 | 0.000 | 0.000 | 0.012 | 0.000 | 0.000 | 0.000 | 0.049 | 0.007 | 0.001 | 0.172 | 0.002 | 288 | 16.6 |
| 15.8 | 0.000 | 0.000 | 0.000 | 0.004 | 0.000 | 0.000 | 0.000 | 0.095 | 0.007 | 0.001 | 0.118 | 0.002 | 283 | 16.4 |
| 16.0 | 0.000 | 0.000 | 0.000 | 0.002 | 0.000 | 0.000 | 0.000 | 0.089 | 0.005 | 0.001 | 0.085 | 0.002 | 209 | 12.1 |
| 16.2 | 0.000 | 0.000 | 0.000 | 0.000 | 0.000 | 0.000 | 0.000 | 0.020 | 0.001 | 0.000 | 0.018 | 0.000 | 104 | 6.04 |
| 16.4 | 0.000 | 0.000 | 0.000 | 0.000 | 0.000 | 0.000 | 0.000 | 0.001 | 0.000 | 0.000 | 0.001 | 0.000 | 31.1 | 1.81 |
| 19.0 | 0.000 | 0.000 | 0.000 | 0.004 | 0.000 | 0.000 | 0.000 | 0.000 | 0.001 | 0.000 | 0.000 | 0.000 | 35.7 | 0.726 |
| 19.2 | 0.000 | 0.000 | 0.000 | 0.060 | 0.002 | 0.000 | 0.000 | 0.000 | 0.009 | 0.003 | 0.000 | 0.000 | 99.8 | 2.03 |
| 19.4 | 0.000 | 0.000 | 0.000 | 0.186 | 0.006 | 0.000 | 0.001 | 0.000 | 0.027 | 0.008 | 0.000 | 0.000 | 159 | 3.24 |
| 19.6 | 0.000 | 0.000 | 0.000 | 0.150 | 0.005 | 0.000 | 0.000 | 0.000 | 0.022 | 0.007 | 0.000 | 0.000 | 145 | 2.95 |
| 19.8 | 0.000 | 0.000 | 0.000 | 0.030 | 0.001 | 0.000 | 0.000 | 0.000 | 0.004 | 0.001 | 0.000 | 0.000 | 75.5 | 1.54 |
| 20.0 | 0.000 | 0.000 | 0.000 | 0.001 | 0.000 | 0.000 | 0.000 | 0.000 | 0.000 | 0.000 | 0.000 | 0.000 | 22.3 | 0.455 |
| 20.8 | 0.000 | 0.000 | 0.000 | 0.011 | 0.001 | 0.000 | 0.000 | 0.004 | 0.001 | 0.000 | 0.000 | 0.000 | 61.1 | 1.86 |
| 21.0 | 0.000 | 0.000 | 0.000 | 0.090 | 0.006 | 0.000 | 0.000 | 0.028 | 0.009 | 0.003 | 0.000 | 0.000 | 145 | 4.45 |
| 21.2 | 0.000 | 0.000 | 0.000 | 0.168 | 0.011 | 0.000 | 0.000 | 0.056 | 0.017 | 0.005 | 0.001 | 0.000 | 219 | 6.81 |
| 21.4 | 0.000 | 0.000 | 0.000 | 0.134 | 0.010 | 0.000 | 0.000 | 0.054 | 0.012 | 0.003 | 0.001 | 0.000 | 240 | 7.71 |
| 21.6 | 0.000 | 0.000 | 0.000 | 0.140 | 0.012 | 0.000 | 0.000 | 0.066 | 0.010 | 0.003 | 0.000 | 0.000 | 217 | 7.18 |
| 21.8 | 0.000 | 0.000 | 0.000 | 0.094 | 0.008 | 0.000 | 0.000 | 0.046 | 0.007 | 0.002 | 0.000 | 0.000 | 153 | 5.13 |
| 22.0 | 0.000 | 0.000 | 0.000 | 0.018 | 0.002 | 0.000 | 0.000 | 0.009 | 0.001 | 0.000 | 0.000 | 0.000 | 71.8 | 2.42 |
| 22.2 | 0.000 | 0.000 | 0.000 | 0.001 | 0.000 | 0.000 | 0.000 | 0.000 | 0.000 | 0.000 | 0.000 | 0.000 | 20.3 | 0.687 |
| 23.4 | 0.002 | 0.001 | 0.000 | 0.000 | 0.000 | 0.000 | 0.000 | 0.000 | 0.000 | 0.000 | 0.000 | 0.000 | 26.4 | 0.463 |
| 23.6 | 0.052 | 0.021 | 0.003 | 0.000 | 0.000 | 0.000 | 0.000 | 0.000 | 0.000 | 0.000 | 0.000 | 0.000 | 94.6 | 1.66 |
| 23.8 | 0.312 | 0.128 | 0.015 | 0.000 | 0.000 | 0.000 | 0.000 | 0.000 | 0.000 | 0.000 | 0.000 | 0.000 | 190 | 3.34 |
| 24.0 | 0.427 | 0.175 | 0.021 | 0.000 | 0.000 | 0.000 | 0.000 | 0.000 | 0.000 | 0.000 | 0.000 | 0.000 | 215 | 3.77 |
| 24.2 | 0.132 | 0.054 | 0.006 | 0.000 | 0.000 | 0.000 | 0.000 | 0.000 | 0.000 | 0.000 | 0.000 | 0.000 | 136 | 2.39 |
| 24.4 | 0.009 | 0.003 | 0.000 | 0.000 | 0.000 | 0.000 | 0.000 | 0.000 | 0.000 | 0.000 | 0.000 | 0.000 | 48.2 | 0.845 |
| 29.0 | 0.000 | 0.000 | 0.000 | 0.000 | 0.000 | 0.010 | 0.000 | 0.000 | 0.000 | 0.000 | 0.000 | 0.000 | 72.2 | 2.87 |
| 29.2 | 0.000 | 0.000 | 0.000 | 0.000 | 0.000 | 0.095 | 0.000 | 0.000 | 0.000 | 0.000 | 0.000 | 0.000 | 174 | 6.92 |
| 29.4 | 0.000 | 0.000 | 0.000 | 0.000 | 0.000 | 0.171 | 0.000 | 0.000 | 0.000 | 0.000 | 0.000 | 0.000 | 263 | 10.4 |
| 29.6 | 0.000 | 0.000 | 0.000 | 0.000 | 0.000 | 0.168 | 0.000 | 0.000 | 0.000 | 0.000 | 0.000 | 0.000 | 274 | 10.9 |
| 29.8 | 0.000 | 0.000 | 0.000 | 0.000 | 0.000 | 0.125 | 0.000 | 0.000 | 0.000 | 0.000 | 0.000 | 0.000 | 200 | 7.94 |
| 30.0 | 0.000 | 0.000 | 0.000 | 0.000 | 0.000 | 0.020 | 0.000 | 0.000 | 0.000 | 0.000 | 0.000 | 0.000 | 93.4 | 3.71 |
| 30.2 | 0.000 | 0.000 | 0.000 | 0.000 | 0.000 | 0.001 | 0.000 | 0.000 | 0.000 | 0.000 | 0.000 | 0.000 | 25.6 | 1.02 |

The peaks at 1.5 keV are below. A peak's place in LAK is the energy that has the same share of the electrons above it.

| Phase | Binding energy (eV) | In LAK (eV) | Height (b/eV per atom) | Made of |
| --- | --- | --- | --- | --- |
| S44 | 1.7 ± <0.1 | 1.7 | 478 | Br p 78%, Se p 16% |
| S44 | 5.3 ± <0.1 | 5.3 | 250 | Se p 64%, Br p 16% |
| S44 | 8.6 ± 0.2 | 8.8 | 142 | N s 97% |
| S44 | 10.6 ± 0.1 | 10.5 | 208 | Se s 84% |
| S44 | 12.2 ± 0.1 | 12.3 | 446 | K p 72%, Se s 20% |
| S44 | 13.4 ± <0.1 | 13.4 | 176 | Se s 63%, Br s 26% |
| S44 | 14.7 ± <0.1 | 14.7 | 336 | Br s 69%, Se s 27% |
| S44 | 15.7 ± <0.1 | 15.7 | 295 | Br s 64%, Se s 30% |
| S44 | 19.5 ± 0.5 | 20.0 | 163 | O s 86%, Se p 13% |
| S44 | 21.4 ± 0.4 | 21.8 | 240 | O s 63%, Se s 30% |
| S44 | 23.9 ± 0.4 | 24.3 | 217 | N s 98% |
| S44 | 29.5 ± 0.4 | 29.9 | 280 | K s 100% |

### SeO2, a competing phase

In r²SCAN, on a 6×4×4 mesh, the highest filled level is at 1.4670 eV. The settings and the last cycles are below, and then, as a sample of VASP's projections, those of the highest filled band at the first k-point. The atoms are 16 O, 8 Se, in that order.

```
ENCUT = 500
ISMEAR = 0
SIGMA = 0.03
METAGGA = R2SCAN
LORBIT = 1
RWIGS = 0.85 1.2

       N       E                     dE             d eps       ncg     rms          rms(c)
DAV:   6    -0.227823429142E+03   -0.91568E-04   -0.43693E-04  6344   0.941E-02    0.307E-02
DAV:   7    -0.227823440551E+03   -0.11409E-04   -0.24749E-05  3008   0.796E-02
   1 F= -.22782344E+03 E0= -.22782344E+03  d E =-.460062E-19

band    72 # energy    1.18471649 # occ.  2.00000000
ion      s     py     pz     px    dxy    dyz    dz2    dxz  x2-y2    tot
    1  0.000  0.002  0.000  0.020  0.000  0.000  0.000  0.000  0.000  0.022
    2  0.000  0.002  0.000  0.020  0.000  0.000  0.000  0.000  0.000  0.022
    3  0.000  0.084  0.000  0.028  0.000  0.000  0.000  0.000  0.000  0.113
    4  0.000  0.084  0.000  0.028  0.000  0.000  0.000  0.000  0.000  0.113
    5  0.000  0.084  0.000  0.028  0.000  0.000  0.000  0.000  0.000  0.113
    6  0.000  0.002  0.000  0.020  0.000  0.000  0.000  0.000  0.000  0.022
    7  0.000  0.002  0.000  0.020  0.000  0.000  0.000  0.000  0.000  0.022
    8  0.000  0.084  0.000  0.028  0.000  0.000  0.000  0.000  0.000  0.113
    9  0.000  0.011  0.001  0.000  0.000  0.000  0.000  0.000  0.000  0.012
   10  0.000  0.011  0.001  0.000  0.000  0.000  0.000  0.000  0.000  0.012
   11  0.000  0.011  0.001  0.000  0.000  0.000  0.000  0.000  0.000  0.012
   12  0.000  0.011  0.001  0.000  0.000  0.000  0.000  0.000  0.000  0.012
   13  0.000  0.011  0.001  0.000  0.000  0.000  0.000  0.000  0.000  0.012
   14  0.000  0.011  0.001  0.000  0.000  0.000  0.000  0.000  0.000  0.012
   15  0.000  0.011  0.001  0.000  0.000  0.000  0.000  0.000  0.000  0.012
   16  0.000  0.011  0.001  0.000  0.000  0.000  0.000  0.000  0.000  0.012
   17  0.000  0.000  0.000  0.000  0.000  0.000  0.000  0.000  0.001  0.002
   18  0.000  0.000  0.000  0.000  0.000  0.000  0.000  0.000  0.001  0.002
   19  0.006  0.004  0.000  0.010  0.004  0.000  0.000  0.000  0.000  0.024
   20  0.006  0.004  0.000  0.010  0.004  0.000  0.000  0.000  0.000  0.024
   21  0.006  0.004  0.000  0.010  0.004  0.000  0.000  0.000  0.000  0.024
   22  0.000  0.000  0.000  0.000  0.000  0.000  0.000  0.000  0.001  0.002
   23  0.000  0.000  0.000  0.000  0.000  0.000  0.000  0.000  0.001  0.002
   24  0.006  0.004  0.000  0.010  0.004  0.000  0.000  0.000  0.000  0.024
tot    0.028  0.449  0.007  0.232  0.018  0.000  0.001  0.000  0.004  0.740
```

In LAK, on a 6×4×4 mesh, the highest filled level is at 1.5799 eV. The settings and the last cycles are below, and then, as a sample of VASP's projections, those of the highest filled band at the first k-point. The atoms are 16 O, 8 Se, in that order.

```
ENCUT = 500
ISMEAR = 0
SIGMA = 0.03
METAGGA = LAK
LORBIT = 1
RWIGS = 0.85 1.2

       N       E                     dE             d eps       ncg     rms          rms(c)
DAV:   8     0.257976509465E+02   -0.33953E-04   -0.44963E-05  3056   0.325E-02    0.579E-03
DAV:   9     0.257976436271E+02   -0.73194E-05   -0.84212E-06  2952   0.295E-02
   1 F= 0.25797644E+02 E0= 0.25797644E+02  d E =-.423063E-23

band    72 # energy    1.29423991 # occ.  2.00000000
ion      s     py     pz     px    dxy    dyz    dz2    dxz  x2-y2    tot
    1  0.000  0.028  0.000  0.084  0.000  0.000  0.000  0.000  0.000  0.112
    2  0.000  0.028  0.000  0.084  0.000  0.000  0.000  0.000  0.000  0.112
    3  0.000  0.019  0.000  0.001  0.000  0.000  0.000  0.000  0.000  0.020
    4  0.000  0.019  0.000  0.001  0.000  0.000  0.000  0.000  0.000  0.020
    5  0.000  0.019  0.000  0.001  0.000  0.000  0.000  0.000  0.000  0.020
    6  0.000  0.028  0.000  0.084  0.000  0.000  0.000  0.000  0.000  0.112
    7  0.000  0.028  0.000  0.084  0.000  0.000  0.000  0.000  0.000  0.112
    8  0.000  0.019  0.000  0.001  0.000  0.000  0.000  0.000  0.000  0.020
    9  0.000  0.000  0.001  0.011  0.000  0.000  0.000  0.000  0.000  0.012
   10  0.000  0.000  0.001  0.011  0.000  0.000  0.000  0.000  0.000  0.012
   11  0.000  0.000  0.001  0.011  0.000  0.000  0.000  0.000  0.000  0.012
   12  0.000  0.000  0.001  0.011  0.000  0.000  0.000  0.000  0.000  0.012
   13  0.000  0.000  0.001  0.011  0.000  0.000  0.000  0.000  0.000  0.012
   14  0.000  0.000  0.001  0.011  0.000  0.000  0.000  0.000  0.000  0.012
   15  0.000  0.000  0.001  0.011  0.000  0.000  0.000  0.000  0.000  0.012
   16  0.000  0.000  0.001  0.011  0.000  0.000  0.000  0.000  0.000  0.012
   17  0.007  0.010  0.000  0.004  0.005  0.000  0.000  0.000  0.000  0.026
   18  0.007  0.010  0.000  0.004  0.005  0.000  0.000  0.000  0.000  0.026
   19  0.000  0.000  0.000  0.000  0.000  0.000  0.000  0.000  0.001  0.002
   20  0.000  0.000  0.000  0.000  0.000  0.000  0.000  0.000  0.001  0.002
   21  0.000  0.000  0.000  0.000  0.000  0.000  0.000  0.000  0.001  0.002
   22  0.007  0.010  0.000  0.004  0.005  0.000  0.000  0.000  0.000  0.026
   23  0.007  0.010  0.000  0.004  0.005  0.000  0.000  0.000  0.000  0.026
   24  0.000  0.000  0.000  0.000  0.000  0.000  0.000  0.000  0.001  0.002
tot    0.029  0.230  0.007  0.447  0.019  0.000  0.001  0.000  0.004  0.737
```

The filled states of r²SCAN, per eV and atom, summed from VASP's projections with a Gaussian of standard deviation 0.15 eV, and the two spectra in barns per eV and atom, are below. Rows with next to no filled states are left out.

| Binding energy (eV) | O s | O p | Se s | Se p | Se d | At 1.5 keV | At 6 keV |
| --- | --- | --- | --- | --- | --- | --- | --- |
| -0.2 | 0.000 | 0.008 | 0.000 | 0.001 | 0.000 | 11.1 | 0.33 |
| 0.0 | 0.000 | 0.071 | 0.005 | 0.008 | 0.002 | 34.9 | 1.03 |
| 0.2 | 0.000 | 0.254 | 0.017 | 0.028 | 0.009 | 72.7 | 2.08 |
| 0.4 | 0.001 | 0.472 | 0.025 | 0.043 | 0.015 | 107 | 2.91 |
| 0.6 | 0.001 | 0.668 | 0.022 | 0.041 | 0.017 | 124 | 3.13 |
| 0.8 | 0.001 | 0.734 | 0.019 | 0.038 | 0.020 | 123 | 2.93 |
| 1.0 | 0.001 | 0.591 | 0.016 | 0.036 | 0.020 | 110 | 2.53 |
| 1.2 | 0.001 | 0.470 | 0.011 | 0.029 | 0.019 | 93.2 | 2.05 |
| 1.4 | 0.002 | 0.419 | 0.006 | 0.024 | 0.018 | 82.9 | 1.7 |
| 1.6 | 0.003 | 0.469 | 0.005 | 0.029 | 0.022 | 84.9 | 1.66 |
| 1.8 | 0.004 | 0.478 | 0.005 | 0.038 | 0.023 | 95.5 | 1.88 |
| 2.0 | 0.005 | 0.451 | 0.005 | 0.050 | 0.021 | 110 | 2.26 |
| 2.2 | 0.008 | 0.451 | 0.006 | 0.066 | 0.021 | 125 | 2.66 |
| 2.4 | 0.010 | 0.443 | 0.006 | 0.074 | 0.021 | 134 | 2.9 |
| 2.6 | 0.011 | 0.409 | 0.006 | 0.072 | 0.019 | 132 | 2.87 |
| 2.8 | 0.012 | 0.388 | 0.005 | 0.066 | 0.019 | 120 | 2.61 |
| 3.0 | 0.010 | 0.276 | 0.003 | 0.050 | 0.013 | 107 | 2.35 |
| 3.2 | 0.011 | 0.201 | 0.003 | 0.054 | 0.008 | 106 | 2.42 |
| 3.4 | 0.014 | 0.197 | 0.004 | 0.073 | 0.006 | 120 | 2.83 |
| 3.6 | 0.018 | 0.210 | 0.005 | 0.088 | 0.006 | 135 | 3.22 |
| 3.8 | 0.020 | 0.199 | 0.004 | 0.086 | 0.006 | 142 | 3.38 |
| 4.0 | 0.024 | 0.204 | 0.004 | 0.086 | 0.006 | 141 | 3.34 |
| 4.2 | 0.022 | 0.185 | 0.004 | 0.080 | 0.005 | 132 | 3.14 |
| 4.4 | 0.017 | 0.148 | 0.004 | 0.067 | 0.005 | 121 | 2.92 |
| 4.6 | 0.016 | 0.133 | 0.005 | 0.064 | 0.004 | 116 | 2.87 |
| 4.8 | 0.019 | 0.148 | 0.006 | 0.075 | 0.004 | 116 | 2.91 |
| 5.0 | 0.015 | 0.123 | 0.006 | 0.065 | 0.004 | 110 | 2.8 |
| 5.2 | 0.012 | 0.098 | 0.005 | 0.055 | 0.003 | 107 | 2.73 |
| 5.4 | 0.016 | 0.136 | 0.006 | 0.076 | 0.004 | 112 | 2.82 |
| 5.6 | 0.016 | 0.133 | 0.004 | 0.074 | 0.004 | 111 | 2.82 |
| 5.8 | 0.010 | 0.090 | 0.004 | 0.053 | 0.003 | 113 | 3.01 |
| 6.0 | 0.009 | 0.105 | 0.014 | 0.073 | 0.004 | 145 | 4.07 |
| 6.2 | 0.013 | 0.191 | 0.023 | 0.133 | 0.008 | 205 | 5.75 |
| 6.4 | 0.013 | 0.265 | 0.023 | 0.180 | 0.012 | 260 | 7.12 |
| 6.6 | 0.011 | 0.327 | 0.018 | 0.221 | 0.015 | 276 | 7.35 |
| 6.8 | 0.008 | 0.287 | 0.011 | 0.199 | 0.014 | 225 | 5.89 |
| 7.0 | 0.002 | 0.099 | 0.004 | 0.070 | 0.005 | 127 | 3.28 |
| 7.2 | 0.000 | 0.009 | 0.000 | 0.006 | 0.000 | 44.9 | 1.16 |
| 8.8 | 0.000 | 0.000 | 0.001 | 0.000 | 0.000 | 4.6 | 0.209 |
| 9.0 | 0.002 | 0.001 | 0.004 | 0.001 | 0.000 | 13.6 | 0.619 |
| 9.2 | 0.007 | 0.003 | 0.013 | 0.002 | 0.000 | 29.4 | 1.34 |
| 9.4 | 0.012 | 0.006 | 0.024 | 0.003 | 0.000 | 50.8 | 2.31 |
| 9.6 | 0.018 | 0.009 | 0.035 | 0.004 | 0.000 | 78.4 | 3.57 |
| 9.8 | 0.028 | 0.014 | 0.054 | 0.006 | 0.001 | 113 | 5.15 |
| 10.0 | 0.039 | 0.020 | 0.076 | 0.009 | 0.001 | 148 | 6.76 |
| 10.2 | 0.045 | 0.024 | 0.089 | 0.010 | 0.001 | 173 | 7.91 |
| 10.4 | 0.048 | 0.027 | 0.095 | 0.010 | 0.001 | 180 | 8.27 |
| 10.6 | 0.044 | 0.025 | 0.088 | 0.009 | 0.001 | 170 | 7.8 |
| 10.8 | 0.035 | 0.021 | 0.070 | 0.007 | 0.001 | 153 | 7.02 |
| 11.0 | 0.034 | 0.024 | 0.068 | 0.007 | 0.002 | 144 | 6.61 |
| 11.2 | 0.039 | 0.027 | 0.076 | 0.008 | 0.002 | 137 | 6.28 |
| 11.4 | 0.033 | 0.022 | 0.064 | 0.006 | 0.002 | 115 | 5.24 |
| 11.6 | 0.012 | 0.008 | 0.023 | 0.002 | 0.001 | 95.6 | 4.38 |
| 11.8 | 0.023 | 0.019 | 0.047 | 0.005 | 0.001 | 116 | 5.32 |
| 12.0 | 0.051 | 0.042 | 0.105 | 0.012 | 0.003 | 143 | 6.57 |
| 12.2 | 0.028 | 0.022 | 0.058 | 0.006 | 0.002 | 135 | 6.22 |
| 12.4 | 0.017 | 0.015 | 0.036 | 0.004 | 0.001 | 139 | 6.42 |
| 12.6 | 0.052 | 0.047 | 0.114 | 0.014 | 0.003 | 178 | 8.21 |
| 12.8 | 0.052 | 0.049 | 0.117 | 0.015 | 0.004 | 180 | 8.31 |
| 13.0 | 0.025 | 0.024 | 0.056 | 0.007 | 0.002 | 119 | 5.5 |
| 13.2 | 0.004 | 0.004 | 0.009 | 0.001 | 0.000 | 49.7 | 2.3 |
| 13.4 | 0.000 | 0.000 | 0.000 | 0.000 | 0.000 | 12.8 | 0.592 |
| 18.2 | 0.000 | 0.000 | 0.000 | 0.000 | 0.000 | 32.7 | 0.689 |
| 18.4 | 0.024 | 0.001 | 0.000 | 0.003 | 0.001 | 151 | 3.17 |
| 18.6 | 0.268 | 0.010 | 0.005 | 0.034 | 0.012 | 406 | 8.54 |
| 18.8 | 0.685 | 0.024 | 0.013 | 0.086 | 0.031 | 671 | 14.1 |
| 19.0 | 0.693 | 0.023 | 0.013 | 0.085 | 0.030 | 728 | 15.2 |
| 19.2 | 0.482 | 0.014 | 0.006 | 0.055 | 0.019 | 541 | 11.3 |
| 19.4 | 0.135 | 0.003 | 0.001 | 0.014 | 0.005 | 274 | 5.71 |
| 19.6 | 0.011 | 0.000 | 0.001 | 0.001 | 0.000 | 106 | 2.4 |
| 19.8 | 0.022 | 0.002 | 0.008 | 0.002 | 0.001 | 84.2 | 2.46 |
| 20.0 | 0.083 | 0.008 | 0.031 | 0.009 | 0.002 | 150 | 4.68 |
| 20.2 | 0.165 | 0.014 | 0.060 | 0.017 | 0.004 | 217 | 6.79 |
| 20.4 | 0.145 | 0.012 | 0.053 | 0.015 | 0.004 | 228 | 7.14 |
| 20.6 | 0.094 | 0.007 | 0.035 | 0.008 | 0.002 | 212 | 6.68 |
| 20.8 | 0.152 | 0.011 | 0.058 | 0.013 | 0.003 | 205 | 6.49 |
| 21.0 | 0.090 | 0.006 | 0.035 | 0.007 | 0.002 | 194 | 6.18 |
| 21.2 | 0.108 | 0.007 | 0.044 | 0.008 | 0.001 | 198 | 6.36 |
| 21.4 | 0.134 | 0.008 | 0.055 | 0.010 | 0.001 | 223 | 7.25 |
| 21.6 | 0.131 | 0.008 | 0.056 | 0.009 | 0.001 | 263 | 8.61 |
| 21.8 | 0.191 | 0.010 | 0.084 | 0.012 | 0.001 | 312 | 10.3 |
| 22.0 | 0.222 | 0.011 | 0.100 | 0.014 | 0.001 | 317 | 10.5 |
| 22.2 | 0.148 | 0.007 | 0.068 | 0.009 | 0.000 | 236 | 7.85 |
| 22.4 | 0.039 | 0.002 | 0.018 | 0.002 | 0.000 | 118 | 3.92 |
| 22.6 | 0.003 | 0.000 | 0.002 | 0.000 | 0.000 | 37 | 1.24 |

The peaks at 1.5 keV are below. A peak's place in LAK is the energy that has the same share of the electrons above it.

| Phase | Binding energy (eV) | In LAK (eV) | Height (b/eV per atom) | Made of |
| --- | --- | --- | --- | --- |
| SeO2 | 0.7 ± <0.1 | 0.7 | 126 | O p 42%, Se p 36%, Se s 22% |
| SeO2 | 2.5 ± <0.1 | 2.5 | 134 | Se p 60%, O p 26% |
| SeO2 | 3.9 ± 0.1 | 4.0 | 143 | Se p 69%, O s 16%, O p 11% |
| SeO2 | 6.6 ± <0.1 | 6.6 | 276 | Se p 80% |
| SeO2 | 10.4 ± 0.1 | 10.5 | 180 | Se s 66%, O s 27% |
| SeO2 | 12.0 ± 0.1 | 12.1 | 143 | Se s 66%, O s 26% |
| SeO2 | 12.7 ± 0.1 | 12.8 | 188 | Se s 66%, O s 25% |
| SeO2 | 18.9 ± 0.5 | 19.4 | 734 | O s 87%, Se p 11% |
| SeO2 | 20.3 ± 0.4 | 20.7 | 230 | O s 64%, Se s 29% |
| SeO2 | 21.9 ± 0.4 | 22.3 | 324 | O s 62%, Se s 33% |

### K2SeBr6, a competing phase

In r²SCAN, on a 4×4×3 mesh, the highest filled level is at 0.1322 eV. The settings and the last cycles are below, and then, as a sample of VASP's projections, those of the highest filled band at the first k-point. The atoms are 4 K, 2 Se, 12 Br, in that order.

```
ENCUT = 500
ISMEAR = 0
SIGMA = 0.03
METAGGA = R2SCAN
LORBIT = 1
RWIGS = 1.45 1.2 1.2

       N       E                     dE             d eps       ncg     rms          rms(c)
DAV:   8    -0.239873171142E+03    0.26606E-04   -0.31503E-05  2756   0.302E-02    0.139E-01
DAV:   9    -0.239873168823E+03    0.23191E-05   -0.13782E-05  2500   0.309E-02
   1 F= -.23987317E+03 E0= -.23987317E+03  d E =-.282082E-18

band    66 # energy    0.12272341 # occ.  2.00000000
ion      s     py     pz     px    dxy    dyz    dz2    dxz  x2-y2    tot
    1  0.000  0.000  0.000  0.000  0.000  0.000  0.000  0.000  0.000  0.000
    2  0.000  0.000  0.000  0.000  0.000  0.000  0.000  0.000  0.000  0.000
    3  0.000  0.000  0.000  0.000  0.000  0.000  0.000  0.000  0.000  0.000
    4  0.000  0.000  0.000  0.000  0.000  0.000  0.000  0.000  0.000  0.000
    5  0.029  0.000  0.000  0.000  0.000  0.000  0.000  0.000  0.000  0.030
    6  0.029  0.000  0.000  0.000  0.000  0.000  0.000  0.000  0.000  0.030
    7  0.000  0.023  0.048  0.000  0.000  0.000  0.000  0.000  0.000  0.071
    8  0.000  0.023  0.048  0.000  0.000  0.000  0.000  0.000  0.000  0.071
    9  0.000  0.001  0.007  0.021  0.000  0.000  0.000  0.000  0.000  0.029
   10  0.000  0.023  0.048  0.000  0.000  0.000  0.000  0.000  0.000  0.071
   11  0.000  0.001  0.007  0.021  0.000  0.000  0.000  0.000  0.000  0.029
   12  0.000  0.001  0.007  0.021  0.000  0.000  0.000  0.000  0.000  0.029
   13  0.000  0.027  0.018  0.005  0.000  0.000  0.000  0.000  0.000  0.050
   14  0.000  0.027  0.018  0.005  0.000  0.000  0.000  0.000  0.000  0.050
   15  0.000  0.027  0.018  0.005  0.000  0.000  0.000  0.000  0.000  0.050
   16  0.000  0.027  0.018  0.005  0.000  0.000  0.000  0.000  0.000  0.050
   17  0.000  0.001  0.007  0.021  0.000  0.000  0.000  0.000  0.000  0.029
   18  0.000  0.023  0.048  0.000  0.000  0.000  0.000  0.000  0.000  0.071
tot    0.060  0.202  0.292  0.105  0.001  0.000  0.001  0.000  0.001  0.662
```

In LAK, on a 4×4×3 mesh, the highest filled level is at 0.2903 eV. The settings and the last cycles are below, and then, as a sample of VASP's projections, those of the highest filled band at the first k-point. The atoms are 4 K, 2 Se, 12 Br, in that order.

```
ENCUT = 500
ISMEAR = 0
SIGMA = 0.03
METAGGA = LAK
LORBIT = 1
RWIGS = 1.45 1.2 1.2

       N       E                     dE             d eps       ncg     rms          rms(c)
DAV:   7     0.221600606166E+03   -0.24031E-04   -0.24524E-05  2404   0.266E-02    0.672E-03
DAV:   8     0.221600613699E+03    0.75336E-05   -0.55010E-06  2436   0.264E-02
   1 F= 0.22160061E+03 E0= 0.22160061E+03  d E =-.844208E-15

band    66 # energy    0.28669678 # occ.  2.00000000
ion      s     py     pz     px    dxy    dyz    dz2    dxz  x2-y2    tot
    1  0.000  0.000  0.000  0.000  0.000  0.000  0.000  0.000  0.000  0.000
    2  0.000  0.000  0.000  0.000  0.000  0.000  0.000  0.000  0.000  0.000
    3  0.000  0.000  0.000  0.000  0.000  0.000  0.000  0.000  0.000  0.000
    4  0.000  0.000  0.000  0.000  0.000  0.000  0.000  0.000  0.000  0.000
    5  0.041  0.000  0.000  0.000  0.000  0.000  0.000  0.000  0.000  0.041
    6  0.041  0.000  0.000  0.000  0.000  0.000  0.000  0.000  0.000  0.041
    7  0.000  0.004  0.067  0.001  0.000  0.000  0.000  0.000  0.000  0.073
    8  0.000  0.004  0.067  0.001  0.000  0.000  0.000  0.000  0.000  0.073
    9  0.000  0.004  0.000  0.026  0.000  0.000  0.000  0.000  0.000  0.031
   10  0.000  0.004  0.067  0.001  0.000  0.000  0.000  0.000  0.000  0.073
   11  0.000  0.004  0.000  0.026  0.000  0.000  0.000  0.000  0.000  0.031
   12  0.000  0.004  0.000  0.026  0.000  0.000  0.000  0.000  0.000  0.031
   13  0.000  0.029  0.005  0.007  0.000  0.000  0.000  0.000  0.000  0.041
   14  0.000  0.029  0.005  0.007  0.000  0.000  0.000  0.000  0.000  0.041
   15  0.000  0.029  0.005  0.007  0.000  0.000  0.000  0.000  0.000  0.041
   16  0.000  0.029  0.005  0.007  0.000  0.000  0.000  0.000  0.000  0.041
   17  0.000  0.004  0.000  0.026  0.000  0.000  0.000  0.000  0.000  0.031
   18  0.000  0.004  0.067  0.001  0.000  0.000  0.000  0.000  0.000  0.073
tot    0.083  0.151  0.290  0.138  0.000  0.000  0.001  0.000  0.001  0.665
```

The filled states of r²SCAN, per eV and atom, summed from VASP's projections with a Gaussian of standard deviation 0.15 eV, and the two spectra in barns per eV and atom, are below. Rows with next to no filled states are left out.

| Binding energy (eV) | K s | K p | K d | Se s | Se p | Se d | Br s | Br p | Br d | At 1.5 keV | At 6 keV |
| --- | --- | --- | --- | --- | --- | --- | --- | --- | --- | --- | --- |
| -0.4 | 0.000 | 0.000 | 0.000 | 0.000 | 0.000 | 0.000 | 0.000 | 0.002 | 0.000 | 50.4 | 1.47 |
| -0.2 | 0.000 | 0.000 | 0.000 | 0.004 | 0.000 | 0.000 | 0.000 | 0.047 | 0.000 | 210 | 6.05 |
| 0.0 | 0.000 | 0.001 | 0.001 | 0.021 | 0.001 | 0.000 | 0.000 | 0.345 | 0.000 | 541 | 15.4 |
| 0.2 | 0.000 | 0.002 | 0.002 | 0.032 | 0.002 | 0.001 | 0.001 | 0.811 | 0.000 | 939 | 26.4 |
| 0.4 | 0.001 | 0.003 | 0.003 | 0.015 | 0.006 | 0.002 | 0.001 | 0.986 | 0.001 | 1230 | 34.1 |
| 0.6 | 0.001 | 0.004 | 0.004 | 0.005 | 0.014 | 0.004 | 0.002 | 1.133 | 0.001 | 1370 | 37.4 |
| 0.8 | 0.001 | 0.004 | 0.004 | 0.003 | 0.015 | 0.005 | 0.002 | 1.117 | 0.001 | 1330 | 36.3 |
| 1.0 | 0.001 | 0.004 | 0.004 | 0.003 | 0.010 | 0.006 | 0.001 | 0.866 | 0.001 | 1180 | 32.1 |
| 1.2 | 0.001 | 0.004 | 0.003 | 0.004 | 0.007 | 0.007 | 0.002 | 0.762 | 0.001 | 1040 | 28.3 |
| 1.4 | 0.001 | 0.005 | 0.003 | 0.006 | 0.006 | 0.008 | 0.003 | 0.760 | 0.001 | 929 | 25.4 |
| 1.6 | 0.001 | 0.004 | 0.002 | 0.003 | 0.004 | 0.008 | 0.003 | 0.607 | 0.001 | 812 | 22.2 |
| 1.8 | 0.001 | 0.004 | 0.001 | 0.001 | 0.003 | 0.008 | 0.002 | 0.505 | 0.001 | 719 | 19.6 |
| 2.0 | 0.002 | 0.006 | 0.001 | 0.001 | 0.002 | 0.007 | 0.002 | 0.547 | 0.001 | 664 | 18.1 |
| 2.2 | 0.003 | 0.005 | 0.001 | 0.001 | 0.001 | 0.006 | 0.002 | 0.507 | 0.000 | 558 | 15.2 |
| 2.4 | 0.003 | 0.003 | 0.001 | 0.000 | 0.000 | 0.003 | 0.001 | 0.273 | 0.000 | 360 | 9.79 |
| 2.6 | 0.001 | 0.000 | 0.000 | 0.000 | 0.000 | 0.001 | 0.000 | 0.060 | 0.000 | 159 | 4.33 |
| 2.8 | 0.000 | 0.000 | 0.000 | 0.000 | 0.000 | 0.000 | 0.000 | 0.004 | 0.000 | 45.4 | 1.23 |
| 4.0 | 0.000 | 0.000 | 0.000 | 0.000 | 0.002 | 0.000 | 0.000 | 0.002 | 0.000 | 74.3 | 2.14 |
| 4.2 | 0.000 | 0.000 | 0.000 | 0.000 | 0.045 | 0.000 | 0.006 | 0.048 | 0.001 | 260 | 7.46 |
| 4.4 | 0.000 | 0.001 | 0.000 | 0.000 | 0.237 | 0.000 | 0.028 | 0.259 | 0.006 | 528 | 15.1 |
| 4.6 | 0.000 | 0.001 | 0.000 | 0.000 | 0.329 | 0.000 | 0.037 | 0.373 | 0.008 | 639 | 18.2 |
| 4.8 | 0.000 | 0.000 | 0.000 | 0.000 | 0.173 | 0.000 | 0.017 | 0.207 | 0.004 | 473 | 13.4 |
| 5.0 | 0.000 | 0.000 | 0.000 | 0.000 | 0.037 | 0.000 | 0.003 | 0.046 | 0.001 | 218 | 6.16 |
| 5.2 | 0.000 | 0.000 | 0.000 | 0.000 | 0.002 | 0.000 | 0.000 | 0.003 | 0.000 | 62 | 1.75 |
| 11.2 | 0.000 | 0.000 | 0.000 | 0.000 | 0.000 | 0.000 | 0.000 | 0.000 | 0.000 | 40.1 | 1.82 |
| 11.4 | 0.000 | 0.012 | 0.000 | 0.011 | 0.000 | 0.000 | 0.015 | 0.001 | 0.000 | 182 | 7.3 |
| 11.6 | 0.000 | 0.114 | 0.000 | 0.081 | 0.000 | 0.000 | 0.113 | 0.004 | 0.000 | 557 | 17.8 |
| 11.8 | 0.000 | 0.720 | 0.000 | 0.122 | 0.000 | 0.000 | 0.173 | 0.007 | 0.001 | 1200 | 28.8 |
| 12.0 | 0.000 | 2.669 | 0.000 | 0.073 | 0.000 | 0.000 | 0.110 | 0.005 | 0.000 | 1730 | 33.5 |
| 12.2 | 0.000 | 2.222 | 0.000 | 0.070 | 0.000 | 0.000 | 0.082 | 0.004 | 0.001 | 1540 | 27.1 |
| 12.4 | 0.000 | 0.380 | 0.000 | 0.024 | 0.000 | 0.000 | 0.023 | 0.001 | 0.000 | 793 | 13.9 |
| 12.6 | 0.000 | 0.014 | 0.000 | 0.001 | 0.000 | 0.000 | 0.001 | 0.000 | 0.000 | 232 | 4.26 |
| 13.2 | 0.000 | 0.000 | 0.000 | 0.000 | 0.000 | 0.000 | 0.025 | 0.000 | 0.000 | 228 | 13.6 |
| 13.4 | 0.000 | 0.003 | 0.000 | 0.000 | 0.000 | 0.001 | 0.332 | 0.000 | 0.000 | 665 | 39.8 |
| 13.6 | 0.000 | 0.011 | 0.000 | 0.000 | 0.003 | 0.003 | 0.976 | 0.001 | 0.000 | 1230 | 73.4 |
| 13.8 | 0.000 | 0.016 | 0.000 | 0.000 | 0.016 | 0.001 | 1.258 | 0.002 | 0.000 | 1530 | 91.4 |
| 14.0 | 0.000 | 0.017 | 0.000 | 0.000 | 0.019 | 0.000 | 1.108 | 0.002 | 0.000 | 1310 | 77.8 |
| 14.2 | 0.000 | 0.006 | 0.000 | 0.000 | 0.006 | 0.000 | 0.341 | 0.001 | 0.000 | 726 | 43.1 |
| 14.4 | 0.000 | 0.001 | 0.000 | 0.000 | 0.000 | 0.000 | 0.027 | 0.000 | 0.000 | 247 | 14.7 |
| 15.4 | 0.000 | 0.000 | 0.000 | 0.003 | 0.000 | 0.000 | 0.004 | 0.000 | 0.000 | 81.2 | 4.8 |
| 15.6 | 0.000 | 0.000 | 0.000 | 0.062 | 0.000 | 0.000 | 0.063 | 0.003 | 0.000 | 222 | 13.1 |
| 15.8 | 0.000 | 0.001 | 0.000 | 0.192 | 0.000 | 0.000 | 0.194 | 0.009 | 0.001 | 329 | 19.4 |
| 16.0 | 0.000 | 0.001 | 0.000 | 0.101 | 0.000 | 0.000 | 0.103 | 0.005 | 0.001 | 263 | 15.6 |
| 16.2 | 0.000 | 0.000 | 0.000 | 0.009 | 0.000 | 0.000 | 0.009 | 0.000 | 0.000 | 114 | 6.74 |
| 28.8 | 0.001 | 0.000 | 0.000 | 0.000 | 0.000 | 0.000 | 0.000 | 0.000 | 0.000 | 108 | 4.28 |
| 29.0 | 0.058 | 0.000 | 0.000 | 0.000 | 0.000 | 0.000 | 0.000 | 0.000 | 0.000 | 450 | 17.9 |
| 29.2 | 0.611 | 0.000 | 0.000 | 0.000 | 0.000 | 0.000 | 0.000 | 0.000 | 0.000 | 1020 | 40.5 |
| 29.4 | 1.087 | 0.000 | 0.000 | 0.000 | 0.000 | 0.000 | 0.000 | 0.000 | 0.000 | 1240 | 49.4 |
| 29.6 | 0.327 | 0.000 | 0.000 | 0.000 | 0.000 | 0.000 | 0.000 | 0.000 | 0.000 | 819 | 32.6 |
| 29.8 | 0.017 | 0.000 | 0.000 | 0.000 | 0.000 | 0.000 | 0.000 | 0.000 | 0.000 | 291 | 11.6 |

The peaks at 1.5 keV are below. A peak's place in LAK is the energy that has the same share of the electrons above it.

| Phase | Binding energy (eV) | In LAK (eV) | Height (b/eV per atom) | Made of |
| --- | --- | --- | --- | --- |
| K2SeBr6 | 0.7 ± 0.1 | 0.8 | 1370 | Br p 98% |
| K2SeBr6 | 4.6 ± 0.1 | 4.7 | 639 | Br p 52%, Se p 42% |
| K2SeBr6 | 12.1 ± 0.2 | 12.3 | 1740 | K p 86% |
| K2SeBr6 | 13.8 ± 0.1 | 13.9 | 1530 | Br s 98% |
| K2SeBr6 | 15.8 ± 0.1 | 15.9 | 329 | Br s 51%, Se s 46% |
| K2SeBr6 | 29.4 ± 0.5 | 29.9 | 1240 | K s 100% |

### N2, a competing phase

In r²SCAN, on a 5×5×5 mesh, the highest filled level is at -6.0423 eV. The settings and the last cycles are below, and then, as a sample of VASP's projections, those of the highest filled band at the first k-point. The atoms are 8 N, in that order.

```
ENCUT = 500
ISMEAR = 0
SIGMA = 0.03
METAGGA = R2SCAN
LORBIT = 1
RWIGS = 0.85

       N       E                     dE             d eps       ncg     rms          rms(c)
DAV:   7    -0.736227862640E+02    0.10964E-04   -0.84475E-07   592   0.994E-03    0.618E-04
DAV:   8    -0.736227837373E+02    0.25267E-05   -0.21380E-07   528   0.653E-03
   1 F= -.73622784E+02 E0= -.73622784E+02  d E =-.905385E-28

band    20 # energy   -6.07401412 # occ.  2.00000000
ion      s     py     pz     px    dxy    dyz    dz2    dxz  x2-y2    tot
    1  0.010  0.030  0.029  0.027  0.000  0.001  0.000  0.001  0.000  0.097
    2  0.010  0.029  0.028  0.027  0.000  0.001  0.000  0.001  0.000  0.096
    3  0.010  0.029  0.028  0.027  0.000  0.001  0.000  0.001  0.000  0.096
    4  0.010  0.029  0.028  0.027  0.000  0.001  0.000  0.001  0.000  0.095
    5  0.010  0.030  0.029  0.027  0.000  0.001  0.000  0.001  0.000  0.097
    6  0.010  0.029  0.028  0.027  0.000  0.001  0.000  0.001  0.000  0.096
    7  0.010  0.029  0.028  0.027  0.000  0.001  0.000  0.001  0.000  0.096
    8  0.010  0.029  0.028  0.027  0.000  0.001  0.000  0.001  0.000  0.095
tot    0.078  0.235  0.227  0.216  0.004  0.005  0.000  0.004  0.000  0.769
```

In LAK, on a 5×5×5 mesh, the highest filled level is at -6.1302 eV. The settings and the last cycles are below, and then, as a sample of VASP's projections, those of the highest filled band at the first k-point. The atoms are 8 N, in that order.

```
ENCUT = 500
ISMEAR = 0
SIGMA = 0.03
METAGGA = LAK
LORBIT = 1
RWIGS = 0.85

       N       E                     dE             d eps       ncg     rms          rms(c)
DAV:   9    -0.671880169018E+02    0.18999E-04   -0.39210E-07   472   0.706E-03    0.829E-04
DAV:  10    -0.671880247802E+02   -0.78784E-05   -0.21080E-07   472   0.511E-03
   1 F= -.67188025E+02 E0= -.67188025E+02  d E =-.354216E-14

band    20 # energy   -6.16487315 # occ.  2.00000000
ion      s     py     pz     px    dxy    dyz    dz2    dxz  x2-y2    tot
    1  0.010  0.027  0.029  0.028  0.001  0.000  0.000  0.001  0.000  0.096
    2  0.010  0.027  0.029  0.028  0.001  0.000  0.000  0.001  0.000  0.096
    3  0.010  0.027  0.029  0.028  0.001  0.000  0.000  0.001  0.000  0.096
    4  0.010  0.027  0.029  0.028  0.001  0.000  0.000  0.001  0.000  0.096
    5  0.010  0.027  0.029  0.028  0.001  0.000  0.000  0.001  0.000  0.096
    6  0.010  0.027  0.029  0.028  0.001  0.000  0.000  0.001  0.000  0.096
    7  0.010  0.027  0.029  0.028  0.001  0.000  0.000  0.001  0.000  0.096
    8  0.010  0.027  0.029  0.028  0.001  0.000  0.000  0.001  0.000  0.096
tot    0.076  0.217  0.235  0.228  0.004  0.004  0.000  0.005  0.000  0.769
```

The filled states of r²SCAN, per eV and atom, summed from VASP's projections with a Gaussian of standard deviation 0.15 eV, and the two spectra in barns per eV and atom, are below. Rows with next to no filled states are left out.

| Binding energy (eV) | N s | N p | N d | At 1.5 keV | At 6 keV |
| --- | --- | --- | --- | --- | --- |
| -0.4 | 0.001 | 0.010 | 0.000 | 15.9 | 0.212 |
| -0.2 | 0.025 | 0.231 | 0.005 | 51.8 | 0.688 |
| 0.0 | 0.113 | 1.060 | 0.021 | 97.1 | 1.28 |
| 0.2 | 0.127 | 1.257 | 0.027 | 107 | 1.41 |
| 0.4 | 0.054 | 0.585 | 0.013 | 73.7 | 0.958 |
| 0.6 | 0.014 | 0.183 | 0.005 | 34.8 | 0.436 |
| 0.8 | 0.004 | 0.067 | 0.002 | 18.2 | 0.179 |
| 1.0 | 0.002 | 0.259 | 0.010 | 27.4 | 0.171 |
| 1.2 | 0.005 | 1.308 | 0.052 | 53.7 | 0.312 |
| 1.4 | 0.013 | 1.961 | 0.076 | 76 | 0.469 |
| 1.6 | 0.023 | 1.825 | 0.069 | 76 | 0.504 |
| 1.8 | 0.016 | 1.087 | 0.040 | 52.8 | 0.367 |
| 2.0 | 0.003 | 0.201 | 0.007 | 23.8 | 0.169 |
| 2.2 | 0.000 | 0.008 | 0.000 | 6.54 | 0.0466 |
| 3.2 | 0.000 | 0.000 | 0.000 | 29.5 | 0.518 |
| 3.4 | 0.029 | 0.009 | 0.000 | 144 | 2.54 |
| 3.6 | 0.407 | 0.135 | 0.004 | 392 | 6.91 |
| 3.8 | 1.236 | 0.412 | 0.011 | 589 | 10.4 |
| 4.0 | 0.738 | 0.247 | 0.006 | 487 | 8.56 |
| 4.2 | 0.081 | 0.027 | 0.001 | 220 | 3.88 |
| 4.4 | 0.002 | 0.001 | 0.000 | 54.6 | 0.96 |
| 18.6 | 0.002 | 0.001 | 0.000 | 86.6 | 1.52 |
| 18.8 | 0.127 | 0.052 | 0.006 | 348 | 6.11 |
| 19.0 | 1.178 | 0.485 | 0.057 | 757 | 13.3 |
| 19.2 | 1.882 | 0.773 | 0.091 | 892 | 15.6 |
| 19.4 | 0.520 | 0.214 | 0.025 | 569 | 9.98 |
| 19.6 | 0.025 | 0.010 | 0.001 | 197 | 3.45 |

The peaks at 1.5 keV are below. A peak's place in LAK is the energy that has the same share of the electrons above it.

| Phase | Binding energy (eV) | In LAK (eV) | Height (b/eV per atom) | Made of |
| --- | --- | --- | --- | --- |
| N2 | 0.1 ± <0.1 | 0.1 | 109 | N s 65%, N p 35% |
| N2 | 1.5 ± <0.1 | 1.5 | 79.3 | N p 85%, N s 15% |
| N2 | 3.8 ± 0.2 | 4.0 | 589 | N s 98% |
| N2 | 19.2 ± 0.4 | 19.6 | 892 | N s 98% |

### Se, a competing phase

In r²SCAN, on a 7×7×6 mesh, the highest filled level is at 2.4989 eV. The settings and the last cycles are below, and then, as a sample of VASP's projections, those of the highest filled band at the first k-point. The atoms are 3 Se, in that order.

```
ENCUT = 500
ISMEAR = 0
SIGMA = 0.03
METAGGA = R2SCAN
LORBIT = 1
RWIGS = 1.2

       N       E                     dE             d eps       ncg     rms          rms(c)
DAV:   5    -0.429235862975E+02   -0.62157E-05   -0.18311E-05  1448   0.355E-02    0.323E-03
DAV:   6    -0.429235856726E+02    0.62487E-06   -0.17569E-06  1144   0.850E-03
   1 F= -.42923586E+02 E0= -.42923586E+02  d E =-.208115E-20

band     9 # energy    2.04878976 # occ.  2.00000000
ion      s     py     pz     px    dxy    dyz    dz2    dxz  x2-y2    tot
    1  0.000  0.145  0.051  0.000  0.000  0.000  0.000  0.000  0.000  0.196
    2  0.000  0.036  0.051  0.108  0.000  0.000  0.000  0.000  0.000  0.196
    3  0.000  0.036  0.051  0.108  0.000  0.000  0.000  0.000  0.000  0.196
tot    0.000  0.217  0.154  0.217  0.000  0.000  0.000  0.000  0.000  0.589
```

In LAK, on a 7×7×6 mesh, the highest filled level is at 2.6882 eV. The settings and the last cycles are below, and then, as a sample of VASP's projections, those of the highest filled band at the first k-point. The atoms are 3 Se, in that order.

```
ENCUT = 500
ISMEAR = 0
SIGMA = 0.03
METAGGA = LAK
LORBIT = 1
RWIGS = 1.2

       N       E                     dE             d eps       ncg     rms          rms(c)
DAV:   5     0.450334062620E+02   -0.28279E-04   -0.45282E-05  1424   0.530E-02    0.373E-03
DAV:   6     0.450334058604E+02   -0.40154E-06   -0.13299E-06  1248   0.959E-03
   1 F= 0.45033406E+02 E0= 0.45033406E+02  d E =-.852220E-18

band     9 # energy    2.18122754 # occ.  2.00000000
ion      s     py     pz     px    dxy    dyz    dz2    dxz  x2-y2    tot
    1  0.000  0.144  0.051  0.000  0.000  0.000  0.000  0.000  0.000  0.195
    2  0.000  0.036  0.051  0.108  0.000  0.000  0.000  0.000  0.000  0.195
    3  0.000  0.036  0.051  0.108  0.000  0.000  0.000  0.000  0.000  0.195
tot    0.000  0.217  0.152  0.217  0.000  0.000  0.000  0.000  0.000  0.585
```

The filled states of r²SCAN, per eV and atom, summed from VASP's projections with a Gaussian of standard deviation 0.15 eV, and the two spectra in barns per eV and atom, are below. Rows with next to no filled states are left out.

| Binding energy (eV) | Se s | Se p | Se d | At 1.5 keV | At 6 keV |
| --- | --- | --- | --- | --- | --- |
| -0.4 | 0.000 | 0.001 | 0.000 | 9.13 | 0.259 |
| -0.2 | 0.001 | 0.011 | 0.000 | 37.4 | 1.06 |
| 0.0 | 0.004 | 0.059 | 0.001 | 103 | 2.88 |
| 0.2 | 0.010 | 0.174 | 0.004 | 195 | 5.44 |
| 0.4 | 0.013 | 0.238 | 0.006 | 285 | 7.88 |
| 0.6 | 0.011 | 0.281 | 0.006 | 376 | 10.3 |
| 0.8 | 0.014 | 0.433 | 0.009 | 466 | 12.7 |
| 1.0 | 0.014 | 0.454 | 0.010 | 520 | 14.1 |
| 1.2 | 0.013 | 0.428 | 0.010 | 548 | 14.8 |
| 1.4 | 0.016 | 0.502 | 0.013 | 585 | 15.9 |
| 1.6 | 0.020 | 0.511 | 0.013 | 624 | 17.1 |
| 1.8 | 0.026 | 0.555 | 0.016 | 641 | 17.7 |
| 2.0 | 0.028 | 0.554 | 0.017 | 588 | 16.3 |
| 2.2 | 0.018 | 0.369 | 0.012 | 446 | 12.4 |
| 2.4 | 0.010 | 0.174 | 0.005 | 294 | 8.22 |
| 2.6 | 0.012 | 0.152 | 0.004 | 210 | 5.96 |
| 2.8 | 0.012 | 0.144 | 0.004 | 175 | 5.06 |
| 3.0 | 0.010 | 0.104 | 0.003 | 171 | 4.95 |
| 3.2 | 0.009 | 0.109 | 0.002 | 242 | 6.94 |
| 3.4 | 0.026 | 0.348 | 0.005 | 385 | 11 |
| 3.6 | 0.035 | 0.492 | 0.007 | 468 | 13.3 |
| 3.8 | 0.021 | 0.311 | 0.004 | 426 | 12.1 |
| 4.0 | 0.021 | 0.267 | 0.004 | 355 | 10.1 |
| 4.2 | 0.019 | 0.233 | 0.004 | 326 | 9.34 |
| 4.4 | 0.019 | 0.250 | 0.004 | 351 | 10 |
| 4.6 | 0.025 | 0.343 | 0.007 | 421 | 11.9 |
| 4.8 | 0.023 | 0.383 | 0.008 | 520 | 14.5 |
| 5.0 | 0.026 | 0.568 | 0.012 | 618 | 17.1 |
| 5.2 | 0.022 | 0.603 | 0.013 | 629 | 17.2 |
| 5.4 | 0.014 | 0.447 | 0.009 | 520 | 14.1 |
| 5.6 | 0.008 | 0.268 | 0.006 | 373 | 10.1 |
| 5.8 | 0.005 | 0.222 | 0.005 | 256 | 6.87 |
| 6.0 | 0.002 | 0.133 | 0.003 | 158 | 4.22 |
| 6.2 | 0.000 | 0.041 | 0.001 | 74.9 | 1.99 |
| 6.4 | 0.000 | 0.004 | 0.000 | 24.2 | 0.639 |
| 9.6 | 0.005 | 0.000 | 0.000 | 13.5 | 0.789 |
| 9.8 | 0.020 | 0.001 | 0.000 | 34.7 | 2.03 |
| 10.0 | 0.044 | 0.001 | 0.000 | 69.2 | 4.04 |
| 10.2 | 0.083 | 0.004 | 0.000 | 115 | 6.69 |
| 10.4 | 0.119 | 0.005 | 0.000 | 168 | 9.76 |
| 10.6 | 0.154 | 0.007 | 0.001 | 235 | 13.6 |
| 10.8 | 0.227 | 0.011 | 0.001 | 323 | 18.7 |
| 11.0 | 0.333 | 0.018 | 0.001 | 396 | 22.9 |
| 11.2 | 0.313 | 0.018 | 0.002 | 404 | 23.3 |
| 11.4 | 0.238 | 0.016 | 0.002 | 362 | 20.9 |
| 11.6 | 0.250 | 0.016 | 0.002 | 304 | 17.5 |
| 11.8 | 0.134 | 0.009 | 0.001 | 245 | 14.1 |
| 12.0 | 0.127 | 0.010 | 0.001 | 236 | 13.5 |
| 12.2 | 0.234 | 0.018 | 0.003 | 263 | 15.1 |
| 12.4 | 0.190 | 0.015 | 0.002 | 250 | 14.3 |
| 12.6 | 0.140 | 0.011 | 0.001 | 189 | 10.8 |
| 12.8 | 0.050 | 0.004 | 0.000 | 150 | 8.58 |
| 13.0 | 0.076 | 0.006 | 0.001 | 211 | 12.1 |
| 13.2 | 0.337 | 0.026 | 0.004 | 315 | 18 |
| 13.4 | 0.276 | 0.021 | 0.003 | 293 | 16.8 |
| 13.6 | 0.041 | 0.003 | 0.000 | 179 | 10.2 |
| 13.8 | 0.036 | 0.002 | 0.000 | 162 | 9.28 |
| 14.0 | 0.221 | 0.015 | 0.002 | 259 | 14.9 |
| 14.2 | 0.316 | 0.022 | 0.003 | 307 | 17.7 |
| 14.4 | 0.137 | 0.010 | 0.001 | 253 | 14.5 |
| 14.6 | 0.089 | 0.006 | 0.001 | 224 | 12.9 |
| 14.8 | 0.232 | 0.014 | 0.002 | 276 | 15.9 |
| 15.0 | 0.256 | 0.015 | 0.002 | 322 | 18.6 |
| 15.2 | 0.208 | 0.012 | 0.002 | 346 | 20 |
| 15.4 | 0.282 | 0.015 | 0.002 | 403 | 23.3 |
| 15.6 | 0.353 | 0.017 | 0.002 | 487 | 28.3 |
| 15.8 | 0.459 | 0.021 | 0.003 | 525 | 30.5 |
| 16.0 | 0.361 | 0.015 | 0.002 | 449 | 26.1 |
| 16.2 | 0.197 | 0.007 | 0.001 | 292 | 17 |
| 16.4 | 0.077 | 0.003 | 0.000 | 143 | 8.36 |
| 16.6 | 0.013 | 0.000 | 0.000 | 51.3 | 2.99 |
| 16.8 | 0.001 | 0.000 | 0.000 | 12.4 | 0.723 |

The peaks at 1.5 keV are below. A peak's place in LAK is the energy that has the same share of the electrons above it.

| Phase | Binding energy (eV) | In LAK (eV) | Height (b/eV per atom) | Made of |
| --- | --- | --- | --- | --- |
| Se | 1.8 ± <0.1 | 1.8 | 641 | Se p 95% |
| Se | 3.6 ± <0.1 | 3.6 | 468 | Se p 92% |
| Se | 5.1 ± <0.1 | 5.1 | 639 | Se p 95% |
| Se | 11.1 ± 0.1 | 11.0 | 409 | Se s 95% |
| Se | 13.3 ± 0.1 | 13.2 | 325 | Se s 94% |
| Se | 14.2 ± 0.1 | 14.1 | 307 | Se s 94% |
| Se | 15.8 ± <0.1 | 15.8 | 525 | Se s 96% |

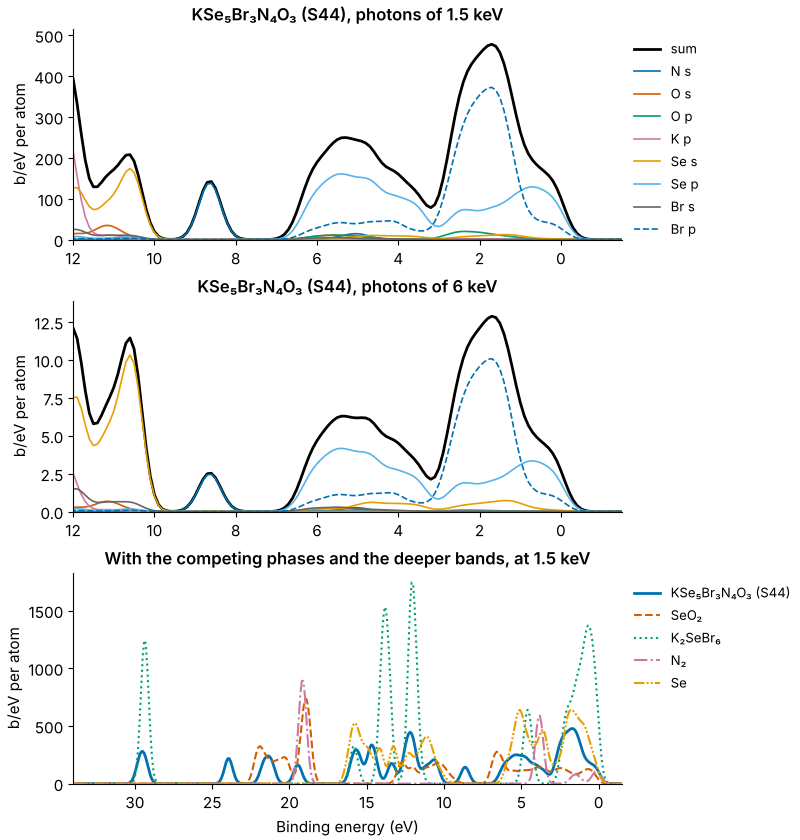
The valence photoemission of KSe5Br3N4O3 (S44) in r²SCAN without spin–orbit coupling, by orbital at two photon energies, and beside its competing phases. Each crystal's energies are counted from its own valence top, or Fermi level if it has no gap, and lines are drawn 0.6 eV wide. The first two panels are scaled to the upper band, so a deeper peak may run off them.


Each is the whole time from the start to the converged result. Like runs can differ several times over from one machine to another.

```
```

## X-ray absorption at the K edges of KSe5Br3N4O3, polymorph S44

At a K edge an X-ray lifts a 1s electron into the empty states that have p character at the same atom. The edge's place follows the atom's charge, and its shape the neighbours' arrangement, so it is a fingerprint of the site that needs no long-range order. An electron-loss spectrum at small angles has the same shape.

The hole pulls those states down, so it is put in. For each absorbing site a supercell is converged in r²SCAN at a cutoff of 450 eV, with the atoms held and one electron taken from that atom's 1s shell. With that density held, many more bands are found on a mesh at least as fine, and VASP sums the dipole transitions into the imaginary permittivity ε₂. It prints that multiplied by the factor CH_AMPLIFICATION, and the cross-section is σ = ωε₂V/c, with V the supercell's volume.

A transition's energy is the cost of making the hole, plus the empty level's own energy, which in a metal is counted from the Fermi level. That holds a constant of the absorber's PAW file, so only differences between crystals have meaning. The absorbing atom can have a fuller PAW file than the others, with its hole or without, so one supercell's energy and count of electrons can differ from one absorbing element to the next. The holes are made on sites that are picked to differ in the ground state's core levels and in neighbours, and each stands for the sites that are most like it in both. Quadrupole transitions, spin–orbit coupling, vibrations, multiplets and the hole's lifetime are left out.

Polymorph S44 has the space group P1 and 32 atoms in its cell.

For reference, SeO2, K2SeBr6, N2 and Se are relaxed in the same way and put through the same calculation. They made up the lowest mixture of competing phases at 0 K in the learned potential of the structure search. DFT may favour another mixture, so a sample that split could hold other phases, with other spectra.

### KSe5Br3N4O3, polymorph S44

Within 0.02 Å its space group is P1, and its cell of 32 atoms has these vectors in Å, which fix x, y and z: a₁ = (6.6420, -0.0060, -0.0338); a₂ = (3.1699, 9.6948, -0.0597); a₃ = (1.7856, 3.2053, 12.7149). Each atom's number in VASP's tables for this cell (a supercell has its own), its site and its fractional coordinates are:

(This output is printed above, under “Field gradients at the nuclei of KSe5Br3N4O3, polymorph S44”.)

(This table is printed above, under “NMR shieldings of KSe5Br3N4O3, polymorph S44”.)

Its holes are made in a supercell of 64 atoms, in which a hole's images lie at least 10.3 Å away. The electron leaves the cell, whose charge a uniform background cancels.

With this electronic permittivity, from r²SCAN for independent particles, the images' energy is 0.391 eV.

```
  frequency dependent      REAL DIELECTRIC FUNCTION (independent particle, no local field effects) density-density
     E(ev)        X           Y           Z
  ------------------------------------------------
    0.000000    4.825159    4.290975    4.068174
```

Only the diagonal is shown and used.

A hole in N2's 1s shell, on a 3×2×2 mesh. The hole pulls an empty level down to the valence top or below it, and the gap, which is negative if an empty level of one spin lies under a filled one of the other, goes from 1.40 to 0.05 eV. Electrons flow into that level, and the charge may spread. The settings with the hole are below, and then the last cycles without it and with it.

(This output is printed above, under “Core-level photoemission of KSe5Br3N4O3, polymorph S44”.)

The transitions use 1120 bands on a 3×2×2 mesh, and are amplified 6000 times. These are VASP's rows round the strongest, with the energy in eV on its own scale and ε₂ along xx, yy and zz, cut of the off-diagonal columns, which aren't used:

```
    384.043502555882      0.160589006643      0.105967534551      0.010325919063
    384.065233788776      0.573162758421      0.408789145395      0.044897270711
    384.086965021671      1.883826284839      1.439462082850      0.174157819120
    384.108696254565      5.313203181651      4.232091482346      0.538531447764
    384.130427487460     11.559246239908      9.403269576530      1.220432464525
    384.152158720355     18.276378016468     15.051601860545      1.960035420591
    384.173889953249     21.060277141778     17.567120168700      2.255213182883
    384.195621186144     19.529375905155     16.686078356582      2.029155026099
    384.217352419038     18.202155796206     16.145482107572      1.764287131027
    384.239083651933     18.703705311026     17.034070620056      1.700537305832
    384.260814884828     17.296171414954     15.872748960246      1.528595833817
    384.282546117722     12.031361165425     11.034842276681      1.052447288478
    384.304277350617      5.904410264456      5.398242475537      0.513773257744
```

In the strongest row the mean of xx, yy and zz is 13.6, so before any further broadening σ = 384.2 eV × (13.6/6000) × 1641 Å³/(ħc = 1973.3 eV Å) = 72.6 Mb, as 1 Å² is 100 Mb. The table's scale differs from the bands' by a constant, and on theirs that row is at -0.55 eV.

With the PAW file's arbitrary constant, the hole changes the energy by (-793.612) − (-714.374) = -79.238 eV, and the lowest empty level is at -0.566 eV. So on the scale with that constant, which isn't the photon's energy, the transitions begin at -79.804 eV. This site stands for N2, N6.

A hole in N4's 1s shell, on a 3×2×2 mesh. The hole pulls an empty level down to the valence top or below it, and the gap, which is negative if an empty level of one spin lies under a filled one of the other, goes from 1.40 to 0.03 eV. Electrons flow into that level, and the charge may spread. The settings with the hole are below, and then the last cycles without it and with it.

(This output is printed above, under “Core-level photoemission of KSe5Br3N4O3, polymorph S44”.)

The transitions use 1120 bands on a 3×2×2 mesh, and are amplified 6000 times. These are VASP's rows round the strongest, with the energy in eV on its own scale and ε₂ along xx, yy and zz, cut of the off-diagonal columns, which aren't used:

```
    384.092061297888      0.121497253621      0.295183892158      0.611143920392
    384.113807948891      0.429037998408      1.120490080192      1.016316184704
    384.135554599894      1.481779676305      3.969254714701      2.016958194975
    384.157301250898      3.979703285671     10.699986827118      5.199277328549
    384.179047901901      7.587116011662     20.357371445336     12.627494372896
    384.200794552904     10.028862397321     26.797330370046     23.427012944606
    384.222541203907      9.154672764236     24.301810113394     31.152701703047
    384.244287854911      5.784205176201     15.191069085075     29.206362515112
    384.266034505914      2.546332316714      6.567804235578     19.237298107605
    384.287781156917      0.790731797518      1.978296019311      8.908079458322
    384.309527807921      0.176838620805      0.420885080789      2.906125254450
    384.331274458924      0.029337043486      0.064750893769      0.669530505475
    384.353021109927      0.003725989397      0.007450703376      0.109140016411
```

In the strongest row the mean of xx, yy and zz is 21.5, so before any further broadening σ = 384.2 eV × (21.5/6000) × 1641 Å³/(ħc = 1973.3 eV Å) = 115 Mb, as 1 Å² is 100 Mb. The table's scale differs from the bands' by a constant, and on theirs that row is at -0.50 eV.

With the PAW file's arbitrary constant, the hole changes the energy by (-793.803) − (-714.376) = -79.427 eV, and the lowest empty level is at -0.550 eV. So on the scale with that constant, which isn't the photon's energy, the transitions begin at -79.977 eV. This site stands for N1, N3, N4, N5, N7, N8.

A hole in O1's 1s shell, on a 3×2×2 mesh. The hole pulls an empty level down to the valence top or below it, and the gap, which is negative if an empty level of one spin lies under a filled one of the other, goes from 1.40 to 0.06 eV. Electrons flow into that level, and the charge may spread. The settings with the hole are below, and then the last cycles without it and with it.

(This output is printed above, under “Core-level photoemission of KSe5Br3N4O3, polymorph S44”.)

The transitions use 1120 bands on a 3×2×2 mesh, and are amplified 10000 times. These are VASP's rows round the strongest, with the energy in eV on its own scale and ε₂ along xx, yy and zz, cut of the off-diagonal columns, which aren't used:

```
    516.798551767982      0.228280876303      0.190407474934      0.791851077733
    516.819977762398      0.289372368621      0.245546665902      0.962410887218
    516.841403756814      0.376058748670      0.330615299924      1.249917828204
    516.862829751230      0.521153510166      0.452876841323      1.793590552571
    516.884255745646      0.725138249245      0.607539299734      2.585643573146
    516.905681740061      0.909364121039      0.739275711632      3.317549465645
    516.927107734477      0.964236536687      0.769163268354      3.571426331059
    516.948533728893      0.851784036380      0.671439492329      3.195069297464
    516.969959723309      0.632541078170      0.494799071801      2.405588501653
    516.991385717725      0.406155863871      0.315679746034      1.579067630380
    517.012811712141      0.243480418669      0.187764045892      0.988903466022
    517.034237706556      0.156168392152      0.122152874138      0.674259025642
    517.055663700972      0.115230943412      0.098580908478      0.515921483081
```

In the strongest row the mean of xx, yy and zz is 1.77, so before any further broadening σ = 516.9 eV × (1.77/10000) × 1641 Å³/(ħc = 1973.3 eV Å) = 7.6 Mb, as 1 Å² is 100 Mb. The table's scale differs from the bands' by a constant, and on theirs that row is at 2.22 eV.

With the PAW file's arbitrary constant, the hole changes the energy by (-840.794) − (-714.311) = -126.482 eV, and the lowest empty level is at -0.261 eV. So on the scale with that constant, which isn't the photon's energy, the transitions begin at -126.743 eV. This site stands for O1, O3.

A hole in O2's 1s shell, on a 3×2×2 mesh. The settings with the hole are below, and then the last cycles without it and with it.

(This output is printed above, under “Core-level photoemission of KSe5Br3N4O3, polymorph S44”.)

The transitions use 1120 bands on a 3×2×2 mesh, and are amplified 10000 times. These are VASP's rows round the strongest, with the energy in eV on its own scale and ε₂ along xx, yy and zz, cut of the off-diagonal columns, which aren't used:

```
    516.000369523393      1.240091340140      0.200076712274      0.188376993981
    516.021793317057      2.021224525537      0.317035837043      0.294479913766
    516.043217110722      2.871201231121      0.450200582422      0.391923166872
    516.064640904386      3.587314598239      0.556568459483      0.458752773663
    516.086064698050      3.999736171102      0.592508719568      0.481411198362
    516.107488491714      4.217471075500      0.570532555340      0.477148362608
    516.128912285378      4.286603577073      0.526253661304      0.460741003418
    516.150336079043      3.799772837548      0.439478180762      0.397070424016
    516.171759872707      2.605344771779      0.293837377053      0.269002608504
    516.193183666371      1.305605552092      0.146367533579      0.133648182250
    516.214607460035      0.505575371623      0.057902891216      0.050349162251
    516.236031253700      0.229432680725      0.028999247805      0.021444632029
    516.257455047364      0.198742072210      0.027605525373      0.019302755336
```

In the strongest row the mean of xx, yy and zz is 1.76, so before any further broadening σ = 516.1 eV × (1.76/10000) × 1641 Å³/(ħc = 1973.3 eV Å) = 7.55 Mb, as 1 Å² is 100 Mb. The table's scale differs from the bands' by a constant, and on theirs that row is at 1.42 eV.

With the PAW file's arbitrary constant, the hole changes the energy by (-840.621) − (-714.315) = -126.307 eV, and the lowest empty level is at 0.169 eV. So on the scale with that constant, which isn't the photon's energy, the transitions begin at -126.137 eV. This site stands for O2.

A hole in O4's 1s shell, on a 3×2×2 mesh. The settings with the hole are below, and then the last cycles without it and with it.

(This output is printed above, under “Core-level photoemission of KSe5Br3N4O3, polymorph S44”.)

The transitions use 1120 bands on a 3×2×2 mesh, and are amplified 10000 times. These are VASP's rows round the strongest, with the energy in eV on its own scale and ε₂ along xx, yy and zz, cut of the off-diagonal columns, which aren't used:

```
    516.833940884499      0.143808186841      0.214561909306      0.545805788986
    516.855406793652      0.135139547598      0.213677911802      0.547706443164
    516.876872702806      0.168754624704      0.235336245808      0.817665261447
    516.898338611959      0.309975595321      0.344084032009      1.669094037574
    516.919804521112      0.569291989400      0.546552491796      3.130504499898
    516.941270430266      0.837168185193      0.753394564109      4.599685845187
    516.962736339419      0.937487433832      0.830538846223      5.131263799040
    516.984202248573      0.820593032611      0.751483374653      4.481141153234
    517.005668157726      0.638428816692      0.655230089270      3.499782761165
    517.027134066880      0.541345694523      0.658631553959      3.009924598652
    517.048599976033      0.501209160603      0.699111327377      2.837649961938
    517.070065885187      0.419043092976      0.662319485076      2.411631670262
    517.091531794340      0.288385690311      0.545045498406      1.683843413488
```

In the strongest row the mean of xx, yy and zz is 2.3, so before any further broadening σ = 517.0 eV × (2.3/10000) × 1641 Å³/(ħc = 1973.3 eV Å) = 9.89 Mb, as 1 Å² is 100 Mb. The table's scale differs from the bands' by a constant, and on theirs that row is at 2.26 eV.

With the PAW file's arbitrary constant, the hole changes the energy by (-840.943) − (-714.308) = -126.635 eV, and the lowest empty level is at -0.050 eV. So on the scale with that constant, which isn't the photon's energy, the transitions begin at -126.686 eV. This site stands for O4.

A hole in O5's 1s shell, on a 3×2×2 mesh. The settings with the hole are below, and then the last cycles without it and with it.

(This output is printed above, under “Core-level photoemission of KSe5Br3N4O3, polymorph S44”.)

The transitions use 1120 bands on a 3×2×2 mesh, and are amplified 10000 times. These are VASP's rows round the strongest, with the energy in eV on its own scale and ε₂ along xx, yy and zz, cut of the off-diagonal columns, which aren't used:

```
    516.504349732199      3.338433794853      0.781930004397      1.333109259213
    516.525855902568      3.559808146015      0.834247454264      1.393563030804
    516.547362072936      3.084001281416      0.708460843265      1.117438681394
    516.568868243305      2.755995608234      0.589863113207      0.786741316982
    516.590374413674      3.333576375541      0.646265673043      0.666060532845
    516.611880584043      4.633268791449      0.847301149032      0.760585782559
    516.633386754412      5.617442603701      0.999598056205      0.879369504829
    516.654892924781      5.362676625965      0.940430546941      0.845622078405
    516.676399095150      3.957394654577      0.690402134495      0.643492488220
    516.697905265519      2.295350755618      0.404415543836      0.390035798439
    516.719411435888      1.111564958210      0.203850457508      0.196389939517
    516.740917606257      0.527507949649      0.106088083688      0.090327961585
    516.762423776626      0.354087793562      0.081472400861      0.046404717763
```

In the strongest row the mean of xx, yy and zz is 2.5, so before any further broadening σ = 516.6 eV × (2.5/10000) × 1641 Å³/(ħc = 1973.3 eV Å) = 10.7 Mb, as 1 Å² is 100 Mb. The table's scale differs from the bands' by a constant, and on theirs that row is at 1.93 eV.

With the PAW file's arbitrary constant, the hole changes the energy by (-840.862) − (-714.311) = -126.551 eV, and the lowest empty level is at -0.053 eV. So on the scale with that constant, which isn't the photon's energy, the transitions begin at -126.605 eV. This site stands for O5.

A hole in O6's 1s shell, on a 3×2×2 mesh. The settings with the hole are below, and then the last cycles without it and with it.

(This output is printed above, under “Core-level photoemission of KSe5Br3N4O3, polymorph S44”.)

The transitions use 1120 bands on a 3×2×2 mesh, and are amplified 10000 times. These are VASP's rows round the strongest, with the energy in eV on its own scale and ε₂ along xx, yy and zz, cut of the off-diagonal columns, which aren't used:

```
    516.286597168116      1.204391107808      0.328923043764      0.396742903145
    516.307955071272      1.108752035141      0.307454355395      0.373727188144
    516.329312974428      0.970282157884      0.296108894510      0.338518826266
    516.350670877584      1.145556291005      0.431969556136      0.435123902412
    516.372028780740      1.761715380930      0.770426605864      0.738056580250
    516.393386683897      2.532417561752      1.178336106060      1.136151138988
    516.414744587053      2.943453530319      1.427879012526      1.390468728956
    516.436102490209      2.766933468859      1.440890177228      1.370705253133
    516.457460393365      2.251283365750      1.322679330283      1.162215933714
    516.478818296521      1.718865776573      1.152792010908      0.903085079982
    516.500176199677      1.255716040841      0.914318964829      0.649766920266
    516.521534102833      0.841199282549      0.618806510091      0.422223070635
    516.542892005989      0.512488528768      0.356208092123      0.252290117105
```

In the strongest row the mean of xx, yy and zz is 1.92, so before any further broadening σ = 516.4 eV × (1.92/10000) × 1641 Å³/(ħc = 1973.3 eV Å) = 8.25 Mb, as 1 Å² is 100 Mb. The table's scale differs from the bands' by a constant, and on theirs that row is at 1.71 eV.

With the PAW file's arbitrary constant, the hole changes the energy by (-840.714) − (-714.311) = -126.403 eV, and the lowest empty level is at 0.182 eV. So on the scale with that constant, which isn't the photon's energy, the transitions begin at -126.221 eV. This site stands for O6.

A hole in K1's 1s shell, on a 3×2×2 mesh. The settings with the hole are below, and then the last cycles without it and with it.

```
ENCUT = 450
LREAL = Auto
NBANDS = 203
ISMEAR = 0
SIGMA = 0.03
NELECT = 386.0
METAGGA = R2SCAN
ICORELEVEL = 2
CLNT = 3
CLN = 1
CLL = 0
CLZ = 1

       N       E                     dE             d eps       ncg     rms          rms(c)
DAV:   9    -0.716813571929E+03    0.77422E-04   -0.13525E-04  2072   0.469E-02    0.300E-02
DAV:  10    -0.716813553791E+03    0.18138E-04   -0.29514E-04  2784   0.525E-02
   1 F= -.71681355E+03 E0= -.71681355E+03  d E =-.279181E-18
the core state eigenenergies are
  29-  1s  -3553.9904  2s   -358.5063  2p   -285.4591

       N       E                     dE             d eps       ncg     rms          rms(c)
DAV:  15    -0.733266794116E+03   -0.55829E-04   -0.10673E-03  4016   0.961E-02    0.127E-01
DAV:  16    -0.733266815555E+03   -0.21440E-04   -0.33718E-04  3024   0.597E-02
   1 F= -.73326682E+03 E0= -.73326682E+03  d E =-.112537E-33
```

The transitions use 1120 bands on a 3×2×2 mesh, and are amplified 500000 times. These are VASP's rows round the strongest, with the energy in eV on its own scale and ε₂ along xx, yy and zz, cut of the off-diagonal columns, which aren't used:

```
   3529.973680263457      0.020923309429      0.027591922143      0.032835156683
   3529.998408166807      0.012116442547      0.009817449369      0.015967520613
   3530.023136070157      0.045450228406      0.010564633760      0.027378609618
   3530.047863973508      0.174257137374      0.034599711191      0.092165288924
   3530.072591876858      0.442688049915      0.087511836201      0.226356266993
   3530.097319780209      0.729085308169      0.144114251208      0.366467181154
   3530.122047683559      0.773591811578      0.152591912262      0.386301250399
   3530.146775586909      0.526588046627      0.103454010507      0.263221565743
   3530.171503490260      0.229176811846      0.044783122741      0.115226130784
   3530.196231393610      0.063543334515      0.012342107615      0.032216648313
   3530.220959296960      0.011178168754      0.002158019431      0.005719452728
   3530.245687200310      0.001241784470      0.000238396274      0.000640958123
   3530.270415103661      0.000088074775      0.000016796397      0.000045473281
```

In the strongest row the mean of xx, yy and zz is 0.437, so before any further broadening σ = 3530.1 eV × (0.437/500000) × 1641 Å³/(ħc = 1973.3 eV Å) = 0.257 Mb, as 1 Å² is 100 Mb. The table's scale differs from the bands' by a constant, and on theirs that row is at 5.91 eV.

With the PAW file's arbitrary constant, the hole changes the energy by (-733.267) − (-716.814) = -16.453 eV, and the lowest empty level is at 1.034 eV. So on the scale with that constant, which isn't the photon's energy, the transitions begin at -15.419 eV. This site stands for K1.

A hole in K2's 1s shell, on a 3×2×2 mesh. The settings with the hole are below, and then the last cycles without it and with it.

```
ENCUT = 450
LREAL = Auto
NBANDS = 203
ISMEAR = 0
SIGMA = 0.03
NELECT = 386.0
METAGGA = R2SCAN
ICORELEVEL = 2
CLNT = 3
CLN = 1
CLL = 0
CLZ = 1

       N       E                     dE             d eps       ncg     rms          rms(c)
DAV:   9    -0.716836357124E+03    0.69260E-04   -0.12605E-04  2000   0.441E-02    0.335E-02
DAV:  10    -0.716836337013E+03    0.20111E-04   -0.32513E-04  2808   0.533E-02
   1 F= -.71683634E+03 E0= -.71683634E+03  d E =-.176349E-24
the core state eigenenergies are
  29-  1s  -3553.5866  2s   -358.1148  2p   -285.0663

       N       E                     dE             d eps       ncg     rms          rms(c)
DAV:  17    -0.733774658068E+03   -0.58306E-04   -0.95784E-04  3904   0.769E-02    0.376E-01
DAV:  18    -0.733774635981E+03    0.22087E-04   -0.54355E-05  1916   0.243E-02
   1 F= -.73377464E+03 E0= -.73377464E+03  d E =-.111790E-16
```

The transitions use 1120 bands on a 3×2×2 mesh, and are amplified 500000 times. These are VASP's rows round the strongest, with the energy in eV on its own scale and ε₂ along xx, yy and zz, cut of the off-diagonal columns, which aren't used:

```
   3532.472658662864      0.060535497578      0.236113518037      0.213079022225
   3532.497351115690      0.054097399940      0.248432625122      0.204747069480
   3532.522043568516      0.057445486900      0.296208820855      0.213670033723
   3532.546736021342      0.065522494764      0.325987543615      0.229753881293
   3532.571428474168      0.084124966388      0.342254352486      0.264768185989
   3532.596120926994      0.113067992204      0.375791830500      0.334223978864
   3532.620813379820      0.136128349881      0.390299521836      0.408664425828
   3532.645505832646      0.139833394191      0.343269386497      0.425934439067
   3532.670198285472      0.133488711896      0.273666124532      0.376027520508
   3532.694890738298      0.138628875686      0.246078682723      0.325820821272
   3532.719583191124      0.153693561251      0.265671723833      0.319832441605
   3532.744275643950      0.156401432051      0.283908776324      0.327450467007
   3532.768968096776      0.146175549392      0.262262744807      0.306951803908
```

In the strongest row the mean of xx, yy and zz is 0.312, so before any further broadening σ = 3532.6 eV × (0.312/500000) × 1641 Å³/(ħc = 1973.3 eV Å) = 0.183 Mb, as 1 Å² is 100 Mb. The table's scale differs from the bands' by a constant, and on theirs that row is at 8.41 eV.

With the PAW file's arbitrary constant, the hole changes the energy by (-733.775) − (-716.836) = -16.938 eV, and the lowest empty level is at 0.933 eV. So on the scale with that constant, which isn't the photon's energy, the transitions begin at -16.005 eV. This site stands for K2.

A hole in Se1's 1s shell, on a 3×2×2 mesh. The settings with the hole are below, and then the last cycles without it and with it.

```
ENCUT = 450
LREAL = Auto
NBANDS = 202
ISMEAR = 0
SIGMA = 0.03
METAGGA = R2SCAN
ICORELEVEL = 2
CLNT = 4
CLN = 1
CLL = 0
CLZ = 1
NELECT = 384.0

       N       E                     dE             d eps       ncg     rms          rms(c)
DAV:   7    -0.714291568856E+03    0.58120E-04   -0.19193E-03  3304   0.104E-01    0.704E-02
DAV:   8    -0.714291588139E+03   -0.19284E-04   -0.20935E-04  2512   0.427E-02
   1 F= -.71429159E+03 E0= -.71429159E+03  d E =-.351971E-18
the core state eigenenergies are
  33-  1s -12573.2672  2s  -1627.2583  2p  -1435.1609  3s   -219.2325  3p   -157.9207
       3d    -56.1685

       N       E                     dE             d eps       ncg     rms          rms(c)
DAV:  13    -0.406536665529E+03    0.97762E-04   -0.14290E-03  4288   0.991E-02    0.717E-02
DAV:  14    -0.406536659652E+03    0.58767E-05   -0.43563E-04  3144   0.535E-02
   1 F= -.40653666E+03 E0= -.40653666E+03  d E =-.373545E-24
```

The transitions use 1120 bands on a 3×2×2 mesh, and are amplified 6e+06 times. These are VASP's rows round the strongest, with the energy in eV on its own scale and ε₂ along xx, yy and zz, cut of the off-diagonal columns, which aren't used:

```
  12503.734809852751      0.000036096098      0.002212291291      0.003091478038
  12503.759229836989      0.000433349832      0.026710400979      0.037217057428
  12503.783649821229      0.003243620354      0.201132157947      0.279387632225
  12503.808069805467      0.015138153910      0.944662792121      1.307968998378
  12503.832489789707      0.044054702107      2.767463825216      3.818864268273
  12503.856909773947      0.079946480222      5.057047039809      6.953831003368
  12503.881329758186      0.090469578223      5.763776685974      7.896949100632
  12503.905749742426      0.063905674460      4.097291626400      5.592671427655
  12503.930169726664      0.029361696394      1.818766659689      2.470108498165
  12503.954589710904      0.021910642477      0.529699764020      0.683263381403
  12503.979009695144      0.100207980139      0.278100580788      0.139204880467
  12504.003429679382      0.431705464566      0.841442344631      0.112735386698
  12504.027849663622      1.183105919754      2.272174869308      0.291423139769
```

In the strongest row the mean of xx, yy and zz is 4.58, so before any further broadening σ = 12503.9 eV × (4.58/6e+06) × 1641 Å³/(ħc = 1973.3 eV Å) = 0.794 Mb, as 1 Å² is 100 Mb. The table's scale differs from the bands' by a constant, and on theirs that row is at 0.34 eV.

With the PAW file's arbitrary constant, the hole changes the energy by (-406.537) − (-714.292) = 307.755 eV, and the lowest empty level is at 0.329 eV. So on the scale with that constant, which isn't the photon's energy, the transitions begin at 308.084 eV. This site stands for Se1.

A hole in Se5's 1s shell, on a 3×2×2 mesh. The settings with the hole are below, and then the last cycles without it and with it.

```
ENCUT = 450
LREAL = Auto
NBANDS = 202
ISMEAR = 0
SIGMA = 0.03
METAGGA = R2SCAN
ICORELEVEL = 2
CLNT = 4
CLN = 1
CLL = 0
CLZ = 1
NELECT = 384.0

       N       E                     dE             d eps       ncg     rms          rms(c)
DAV:   7    -0.714300259534E+03    0.63440E-04   -0.22037E-03  3336   0.112E-01    0.705E-02
DAV:   8    -0.714300275878E+03   -0.16344E-04   -0.24849E-04  2736   0.468E-02
   1 F= -.71430028E+03 E0= -.71430028E+03  d E =-.125035E-17
the core state eigenenergies are
  33-  1s -12575.6844  2s  -1629.5632  2p  -1437.4740  3s   -221.5765  3p   -160.2634
       3d    -58.4919

       N       E                     dE             d eps       ncg     rms          rms(c)
DAV:  24    -0.403859125576E+03    0.10609E-03   -0.17454E-04  2504   0.374E-02    0.334E-02
DAV:  25    -0.403859131430E+03   -0.58541E-05   -0.14656E-04  2456   0.283E-02
   1 F= -.40385913E+03 E0= -.40385913E+03  d E =-.114743E-04
```

The transitions use 1120 bands on a 3×2×2 mesh, and are amplified 6e+06 times. These are VASP's rows round the strongest, with the energy in eV on its own scale and ε₂ along xx, yy and zz, cut of the off-diagonal columns, which aren't used:

```
  12502.894480062390      0.024257596190      0.385532594180      0.046881040523
  12502.918894125514      0.019676074193      0.268197056716      0.021364379153
  12502.943308188636      0.072861707015      0.824941664488      0.021660972962
  12502.967722251758      0.300649971003      3.355085876483      0.072319493592
  12502.992136314881      0.811940664155      9.062775268193      0.193284321919
  12503.016550378003      1.395258853439     15.588597004310      0.332559175161
  12503.040964441125      1.522626887494     17.030525719215      0.364621517446
  12503.065378504247      1.053309237412     11.795471547919      0.254160380306
  12503.089792567369      0.460813979083      5.166968743892      0.112317323449
  12503.114206630491      0.127166889164      1.427730149137      0.031367275999
  12503.138620693613      0.022078867979      0.248204712797      0.005518411336
  12503.163034756737      0.002406004899      0.027082050986      0.000609802252
  12503.187448819859      0.000164220745      0.001850759654      0.000042219030
```

In the strongest row the mean of xx, yy and zz is 6.31, so before any further broadening σ = 12503.0 eV × (6.31/6e+06) × 1641 Å³/(ħc = 1973.3 eV Å) = 1.09 Mb, as 1 Å² is 100 Mb. The table's scale differs from the bands' by a constant, and on theirs that row is at -0.50 eV.

With the PAW file's arbitrary constant, the hole changes the energy by (-403.859) − (-714.300) = 310.441 eV, and the lowest empty level is at -0.519 eV. So on the scale with that constant, which isn't the photon's energy, the transitions begin at 309.922 eV. This site stands for Se5, Se10.

A hole in Se6's 1s shell, on a 3×2×2 mesh. The settings with the hole are below, and then the last cycles without it and with it.

```
ENCUT = 450
LREAL = Auto
NBANDS = 202
ISMEAR = 0
SIGMA = 0.03
METAGGA = R2SCAN
ICORELEVEL = 2
CLNT = 4
CLN = 1
CLL = 0
CLZ = 1
NELECT = 384.0

       N       E                     dE             d eps       ncg     rms          rms(c)
DAV:   7    -0.714291786607E+03    0.58295E-04   -0.18932E-03  3296   0.104E-01    0.712E-02
DAV:   8    -0.714291806053E+03   -0.19446E-04   -0.20775E-04  2504   0.424E-02
   1 F= -.71429181E+03 E0= -.71429181E+03  d E =-.125840E-18
the core state eigenenergies are
  33-  1s -12573.1959  2s  -1627.1940  2p  -1435.0958  3s   -219.1751  3p   -157.8636
       3d    -56.1128

       N       E                     dE             d eps       ncg     rms          rms(c)
DAV:  13    -0.406648595426E+03    0.21546E-03   -0.19977E-03  3952   0.126E-01    0.964E-02
DAV:  14    -0.406648547115E+03    0.48311E-04   -0.49387E-04  3168   0.546E-02
   1 F= -.40664855E+03 E0= -.40664855E+03  d E =-.336085E-20
```

The transitions use 1120 bands on a 3×2×2 mesh, and are amplified 6e+06 times. These are VASP's rows round the strongest, with the energy in eV on its own scale and ε₂ along xx, yy and zz, cut of the off-diagonal columns, which aren't used:

```
  12503.653847348029      0.000108657452      0.000029763630      0.001814276766
  12503.678266228117      0.001536856270      0.000431389832      0.025811566676
  12503.702685108203      0.013517088055      0.003889668223      0.228388423988
  12503.727103988291      0.073938333908      0.021821139652      1.257025122842
  12503.751522868377      0.251572863727      0.076186141778      4.304160551726
  12503.775941748465      0.532621649213      0.165788861861      9.170122410604
  12503.800360628553      0.703432961151      0.228375428308     12.158396793357
  12503.824779508639      0.595797553869      0.233111930968     10.034480762096
  12503.849198388727      0.423343455616      0.374282621229      5.160187637360
  12503.873617268813      0.604572884481      1.109319124297      1.669508635827
  12503.898036148901      1.308375941050      2.704206007913      0.376107509027
  12503.922455028989      2.143347627141      4.434196059886      0.109713671531
  12503.946873909075      2.480831982416      5.058803560788      0.066771756969
```

In the strongest row the mean of xx, yy and zz is 4.36, so before any further broadening σ = 12503.8 eV × (4.36/6e+06) × 1641 Å³/(ħc = 1973.3 eV Å) = 0.756 Mb, as 1 Å² is 100 Mb. The table's scale differs from the bands' by a constant, and on theirs that row is at 0.26 eV.

With the PAW file's arbitrary constant, the hole changes the energy by (-406.649) − (-714.292) = 307.643 eV, and the lowest empty level is at 0.258 eV. So on the scale with that constant, which isn't the photon's energy, the transitions begin at 307.901 eV. This site stands for Se6.

A hole in Se7's 1s shell, on a 3×2×2 mesh. The hole pulls an empty level down to the valence top or below it, and the gap, which is negative if an empty level of one spin lies under a filled one of the other, goes from 1.40 to 0.01 eV. Electrons flow into that level, and the charge may spread. The settings with the hole are below, and then the last cycles without it and with it.

```
ENCUT = 450
LREAL = Auto
NBANDS = 202
ISMEAR = 0
SIGMA = 0.03
METAGGA = R2SCAN
ICORELEVEL = 2
CLNT = 4
CLN = 1
CLL = 0
CLZ = 1
NELECT = 384.0

       N       E                     dE             d eps       ncg     rms          rms(c)
DAV:   7    -0.714304985201E+03    0.72887E-05   -0.16701E-03  3304   0.982E-02    0.689E-02
DAV:   8    -0.714304985956E+03   -0.75403E-06   -0.16125E-04  2312   0.422E-02
   1 F= -.71430499E+03 E0= -.71430499E+03  d E =-.449760E-18
the core state eigenenergies are
  33-  1s -12575.2977  2s  -1629.1483  2p  -1437.0568  3s   -221.2883  3p   -159.9764
       3d    -58.2008

       N       E                     dE             d eps       ncg     rms          rms(c)
DAV:  16    -0.403566913035E+03   -0.10319E-02   -0.20037E-03  4064   0.108E-01    0.134E-01
DAV:  17    -0.403566862819E+03    0.50216E-04   -0.34101E-04  3208   0.434E-02
   1 F= -.40356686E+03 E0= -.40356152E+03  d E =-.106847E-01
```

The transitions use 1120 bands on a 3×2×2 mesh, and are amplified 6e+06 times. These are VASP's rows round the strongest, with the energy in eV on its own scale and ε₂ along xx, yy and zz, cut of the off-diagonal columns, which aren't used:

```
  12502.917890024024      0.063268965595      0.219674313470      0.001861100015
  12502.942310746508      0.263312724973      0.907308734607      0.006469057521
  12502.966731468990      0.786246480126      2.692429725287      0.017150891473
  12502.991152191475      1.738941036588      5.927077329176      0.034638423229
  12503.015572913957      3.005561563703     10.215367941169      0.054962567746
  12503.039993636439      4.133033848304     14.042308807563      0.070441076188
  12503.064414358923      4.281802931255     14.567556769686      0.070080855837
  12503.088835081406      3.083134739808     10.507456458259      0.049648216911
  12503.113255803888      1.456808952502      4.971642300249      0.023349565534
  12503.137676526372      0.438439242724      1.497605120890      0.007021297022
  12503.162097248854      0.082912481127      0.283360010929      0.001327633546
  12503.186517971337      0.009793697633      0.033480161835      0.000156771394
  12503.210938693821      0.000720679553      0.002463974838      0.000011528297
```

In the strongest row the mean of xx, yy and zz is 6.31, so before any further broadening σ = 12503.1 eV × (6.31/6e+06) × 1641 Å³/(ħc = 1973.3 eV Å) = 1.09 Mb, as 1 Å² is 100 Mb. The table's scale differs from the bands' by a constant, and on theirs that row is at -0.48 eV.

With the PAW file's arbitrary constant, the hole changes the energy by (-403.562) − (-714.305) = 310.743 eV, and the lowest empty level is at -0.524 eV. So on the scale with that constant, which isn't the photon's energy, the transitions begin at 310.220 eV. This site stands for Se2, Se7.

A hole in Se8's 1s shell, on a 3×2×2 mesh. The settings with the hole are below, and then the last cycles without it and with it.

```
ENCUT = 450
LREAL = Auto
NBANDS = 202
ISMEAR = 0
SIGMA = 0.03
METAGGA = R2SCAN
ICORELEVEL = 2
CLNT = 4
CLN = 1
CLL = 0
CLZ = 1
NELECT = 384.0

       N       E                     dE             d eps       ncg     rms          rms(c)
DAV:   7    -0.714292132437E+03    0.51637E-04   -0.19084E-03  3296   0.104E-01    0.711E-02
DAV:   8    -0.714292150780E+03   -0.18343E-04   -0.20486E-04  2496   0.424E-02
   1 F= -.71429215E+03 E0= -.71429215E+03  d E =-.461722E-18
the core state eigenenergies are
  33-  1s -12573.5622  2s  -1627.5387  2p  -1435.4426  3s   -219.5091  3p   -158.1968
       3d    -56.4416

       N       E                     dE             d eps       ncg     rms          rms(c)
DAV:  13    -0.406040133090E+03    0.21029E-03   -0.13544E-03  3976   0.103E-01    0.764E-02
DAV:  14    -0.406040109470E+03    0.23620E-04   -0.30007E-04  2992   0.407E-02
   1 F= -.40604011E+03 E0= -.40604011E+03  d E =-.879439E-22
```

The transitions use 1120 bands on a 3×2×2 mesh, and are amplified 6e+06 times. These are VASP's rows round the strongest, with the energy in eV on its own scale and ε₂ along xx, yy and zz, cut of the off-diagonal columns, which aren't used:

```
  12503.511660592210      0.000577227642      0.008265672078      0.001284086696
  12503.536078126164      0.005622369009      0.080084789889      0.012441361920
  12503.560495660116      0.034698533838      0.491041032935      0.076281500191
  12503.584913194070      0.136596634847      1.919487002404      0.298128794327
  12503.609330728024      0.346589182960      4.844893198792      0.751989021070
  12503.633748261978      0.578310023733      8.108414804500      1.256007690321
  12503.658165795932      0.662554370215      9.521082282960      1.467514086113
  12503.682583329886      0.563856984541      8.598424411727      1.313390047497
  12503.707000863840      0.386547221655      6.382703816799      0.964983131247
  12503.731418397792      0.212653235900      3.736164132237      0.560894906245
  12503.755835931746      0.085851155320      1.557233279362      0.233024264048
  12503.780253465700      0.023334472397      0.428461637334      0.064046737587
  12503.804670999654      0.004073482244      0.075027168896      0.011213767877
```

In the strongest row the mean of xx, yy and zz is 3.88, so before any further broadening σ = 12503.7 eV × (3.88/6e+06) × 1641 Å³/(ħc = 1973.3 eV Å) = 0.673 Mb, as 1 Å² is 100 Mb. The table's scale differs from the bands' by a constant, and on theirs that row is at 0.12 eV.

With the PAW file's arbitrary constant, the hole changes the energy by (-406.040) − (-714.292) = 308.252 eV, and the lowest empty level is at 0.096 eV. So on the scale with that constant, which isn't the photon's energy, the transitions begin at 308.348 eV. This site stands for Se3, Se8.

A hole in Se9's 1s shell, on a 3×2×2 mesh. The hole pulls an empty level down to the valence top or below it, and the gap, which is negative if an empty level of one spin lies under a filled one of the other, goes from 1.40 to 0.08 eV. Electrons flow into that level, and the charge may spread. The settings with the hole are below, and then the last cycles without it and with it.

```
ENCUT = 450
LREAL = Auto
NBANDS = 202
ISMEAR = 0
SIGMA = 0.03
METAGGA = R2SCAN
ICORELEVEL = 2
CLNT = 4
CLN = 1
CLL = 0
CLZ = 1
NELECT = 384.0

       N       E                     dE             d eps       ncg     rms          rms(c)
DAV:   7    -0.714291989220E+03    0.56508E-04   -0.18840E-03  3296   0.103E-01    0.711E-02
DAV:   8    -0.714292008564E+03   -0.19344E-04   -0.20518E-04  2496   0.421E-02
   1 F= -.71429201E+03 E0= -.71429201E+03  d E =-.417185E-18
the core state eigenenergies are
  33-  1s -12573.6822  2s  -1627.6437  2p  -1435.5498  3s   -219.5891  3p   -158.2760
       3d    -56.5168

       N       E                     dE             d eps       ncg     rms          rms(c)
DAV:  14    -0.405844840234E+03   -0.69200E-04   -0.10928E-03  3752   0.775E-02    0.761E-02
DAV:  15    -0.405844794253E+03    0.45981E-04   -0.10892E-04  1936   0.296E-02
   1 F= -.40584479E+03 E0= -.40584409E+03  d E =-.141641E-02
```

The transitions use 1120 bands on a 3×2×2 mesh, and are amplified 6e+06 times. These are VASP's rows round the strongest, with the energy in eV on its own scale and ε₂ along xx, yy and zz, cut of the off-diagonal columns, which aren't used:

```
  12502.870984602276      0.026077569444      0.009550873211      0.134588782014
  12502.895404408189      0.025938489410      0.025100413765      0.218967372247
  12502.919824214103      0.018739229205      0.126405082492      0.489955390730
  12502.944244020018      0.015317774943      0.637557883530      1.800802188407
  12502.968663825932      0.027538300945      2.157788610701      5.759919986430
  12502.993083631845      0.053663955434      4.595890611624     12.148980745596
  12503.017503437759      0.070204091566      6.112755172359     16.116307240538
  12503.041923243672      0.057685358955      5.072683443234     13.353651663870
  12503.066343049586      0.029582797328      2.626443099160      6.904501873402
  12503.090762855501      0.009464031925      0.848515642986      2.227576377119
  12503.115182661415      0.001888868456      0.171054561041      0.448452082923
  12503.139602467329      0.000235206485      0.021517672742      0.056336359216
  12503.164022273242      0.000018274157      0.001688981670      0.004416097490
```

In the strongest row the mean of xx, yy and zz is 7.43, so before any further broadening σ = 12503.0 eV × (7.43/6e+06) × 1641 Å³/(ħc = 1973.3 eV Å) = 1.29 Mb, as 1 Å² is 100 Mb. The table's scale differs from the bands' by a constant, and on theirs that row is at -0.52 eV.

With the PAW file's arbitrary constant, the hole changes the energy by (-405.844) − (-714.292) = 308.448 eV, and the lowest empty level is at -0.526 eV. So on the scale with that constant, which isn't the photon's energy, the transitions begin at 307.922 eV. This site stands for Se4, Se9.

A hole in Br1's 1s shell, on a 3×2×2 mesh. The settings with the hole are below, and then the last cycles without it and with it.

```
ENCUT = 450
LREAL = Auto
NBANDS = 202
ISMEAR = 0
SIGMA = 0.03
METAGGA = R2SCAN
ICORELEVEL = 2
CLNT = 5
CLN = 1
CLL = 0
CLZ = 1
NELECT = 384.0

       N       E                     dE             d eps       ncg     rms          rms(c)
DAV:   7    -0.714290750983E+03    0.71166E-04   -0.19534E-03  3296   0.105E-01    0.710E-02
DAV:   8    -0.714290775650E+03   -0.24667E-04   -0.22178E-04  2544   0.430E-02
   1 F= -.71429078E+03 E0= -.71429078E+03  d E =-.417343E-18
the core state eigenenergies are
  53-  1s -13387.2356  2s  -1752.7374  2p  -1549.7466  3s   -242.8545  3p   -177.5034
       3d    -68.9183

       N       E                     dE             d eps       ncg     rms          rms(c)
DAV:  15    -0.420531080702E+03   -0.16370E-03   -0.20973E-04  2432   0.419E-02    0.301E-02
DAV:  16    -0.420531119196E+03   -0.38494E-04   -0.17377E-04  2392   0.312E-02
   1 F= -.42053112E+03 E0= -.42053111E+03  d E =-.137860E-04
```

The transitions use 1120 bands on a 3×2×2 mesh, and are amplified 7e+06 times. These are VASP's rows round the strongest, with the energy in eV on its own scale and ε₂ along xx, yy and zz, cut of the off-diagonal columns, which aren't used:

```
  13316.203582502239      0.004386962383      0.010272038482      0.000183278195
  13316.228038024814      0.018583779769      0.046541554452      0.000538252591
  13316.252493547387      0.092175319393      0.233676457015      0.002600117905
  13316.276949069961      0.315405059595      0.807744529279      0.009162178560
  13316.301404592534      0.739054394284      1.918908706811      0.022417924438
  13316.325860115108      1.214983804693      3.203518952060      0.038635344327
  13316.350315637683      1.402092252978      3.746895129147      0.046410912906
  13316.374771160255      1.107117261892      2.986657030255      0.037671113774
  13316.399226682830      0.578132668827      1.568452099189      0.019994348666
  13316.423682205403      0.194228052040      0.528550488686      0.006776290293
  13316.448137727977      0.041255708981      0.112445827095      0.001445792503
  13316.472593250552      0.005487169626      0.014967564938      0.000192724065
  13316.497048773124      0.000454704637      0.001240803634      0.000015987858
```

In the strongest row the mean of xx, yy and zz is 1.73, so before any further broadening σ = 13316.4 eV × (1.73/7e+06) × 1641 Å³/(ħc = 1973.3 eV Å) = 0.274 Mb, as 1 Å² is 100 Mb. The table's scale differs from the bands' by a constant, and on theirs that row is at -0.01 eV.

With the PAW file's arbitrary constant, the hole changes the energy by (-420.531) − (-714.291) = 293.760 eV, and the lowest empty level is at -0.039 eV. So on the scale with that constant, which isn't the photon's energy, the transitions begin at 293.721 eV. This site stands for Br1.

A hole in Br3's 1s shell, on a 3×2×2 mesh. The settings with the hole are below, and then the last cycles without it and with it.

```
ENCUT = 450
LREAL = Auto
NBANDS = 202
ISMEAR = 0
SIGMA = 0.03
METAGGA = R2SCAN
ICORELEVEL = 2
CLNT = 5
CLN = 1
CLL = 0
CLZ = 1
NELECT = 384.0

       N       E                     dE             d eps       ncg     rms          rms(c)
DAV:   7    -0.714290513946E+03    0.68435E-04   -0.19465E-03  3296   0.105E-01    0.711E-02
DAV:   8    -0.714290538092E+03   -0.24146E-04   -0.21983E-04  2544   0.429E-02
   1 F= -.71429054E+03 E0= -.71429054E+03  d E =-.207866E-18
the core state eigenenergies are
  53-  1s -13387.4486  2s  -1752.9517  2p  -1549.9608  3s   -243.0698  3p   -177.7187
       3d    -69.1338

       N       E                     dE             d eps       ncg     rms          rms(c)
DAV:  14    -0.420435646766E+03   -0.15706E-03   -0.84591E-04  3768   0.769E-02    0.592E-02
DAV:  15    -0.420435688625E+03   -0.41860E-04   -0.18005E-04  2264   0.375E-02
   1 F= -.42043569E+03 E0= -.42043532E+03  d E =-.729872E-03
```

The transitions use 1120 bands on a 3×2×2 mesh, and are amplified 7e+06 times. These are VASP's rows round the strongest, with the energy in eV on its own scale and ε₂ along xx, yy and zz, cut of the off-diagonal columns, which aren't used:

```
  13316.018169549887      0.014367632863      0.000536542321      0.001378945481
  13316.042624811167      0.021061248654      0.000667516937      0.001786652219
  13316.067080072447      0.067851147149      0.000671199807      0.003680621736
  13316.091535333728      0.329674607508      0.001265232660      0.015308432681
  13316.115990595008      1.179190501016      0.003939704934      0.053973945827
  13316.140445856288      2.751689173281      0.009394431024      0.125907262161
  13316.164901117569      4.135252714576      0.014581461212      0.189280211675
  13316.189356378849      3.982875678468      0.014445935368      0.182331998641
  13316.213811640129      2.446455328060      0.009079157452      0.111997831672
  13316.238266901410      0.953545909402      0.003603392401      0.043653007635
  13316.262722162690      0.234751934648      0.000899677942      0.010747600361
  13316.287177423970      0.036361476238      0.000140875509      0.001665028404
  13316.311632685251      0.003532394585      0.000013800998      0.000161800756
```

In the strongest row the mean of xx, yy and zz is 1.45, so before any further broadening σ = 13316.2 eV × (1.45/7e+06) × 1641 Å³/(ħc = 1973.3 eV Å) = 0.229 Mb, as 1 Å² is 100 Mb. The table's scale differs from the bands' by a constant, and on theirs that row is at -0.19 eV.

With the PAW file's arbitrary constant, the hole changes the energy by (-420.435) − (-714.291) = 293.855 eV, and the lowest empty level is at -0.202 eV. So on the scale with that constant, which isn't the photon's energy, the transitions begin at 293.654 eV. This site stands for Br3.

A hole in Br5's 1s shell, on a 3×2×2 mesh. The settings with the hole are below, and then the last cycles without it and with it.

```
ENCUT = 450
LREAL = Auto
NBANDS = 202
ISMEAR = 0
SIGMA = 0.03
METAGGA = R2SCAN
ICORELEVEL = 2
CLNT = 5
CLN = 1
CLL = 0
CLZ = 1
NELECT = 384.0

       N       E                     dE             d eps       ncg     rms          rms(c)
DAV:   7    -0.714291456564E+03    0.55823E-04   -0.19559E-03  3296   0.106E-01    0.685E-02
DAV:   8    -0.714291476122E+03   -0.19558E-04   -0.20735E-04  2496   0.429E-02
   1 F= -.71429148E+03 E0= -.71429148E+03  d E =-.350463E-18
the core state eigenenergies are
  53-  1s -13388.0189  2s  -1753.5048  2p  -1550.5158  3s   -243.6074  3p   -178.2556
       3d    -69.6674

       N       E                     dE             d eps       ncg     rms          rms(c)
DAV:  16    -0.419942367415E+03   -0.12023E-03   -0.38537E-04  3152   0.521E-02    0.431E-02
DAV:  17    -0.419942381222E+03   -0.13807E-04   -0.16988E-04  2296   0.345E-02
   1 F= -.41994238E+03 E0= -.41994238E+03  d E =-.122488E-06
```

The transitions use 1120 bands on a 3×2×2 mesh, and are amplified 7e+06 times. These are VASP's rows round the strongest, with the energy in eV on its own scale and ε₂ along xx, yy and zz, cut of the off-diagonal columns, which aren't used:

```
  13315.971784463647      0.000017133397      0.003483740118      0.002780067824
  13315.996235279657      0.000121777281      0.014519574790      0.024128307898
  13316.020686095668      0.000972723642      0.112625079673      0.192893509832
  13316.045136911676      0.004863435139      0.564964184749      0.968367841502
  13316.069587727687      0.015140913097      1.766226175936      3.028070043762
  13316.094038543697      0.029354825792      3.439436838163      5.897976576727
  13316.118489359707      0.035448314139      4.172516708045      7.156636389014
  13316.142940175718      0.026665861647      3.153701290783      5.410340154978
  13316.167390991728      0.012496776336      1.485175883548      2.548425349472
  13316.191841807738      0.003648738883      0.435786113505      0.747916736828
  13316.216292623749      0.000663729333      0.079669187315      0.136757447418
  13316.240743439759      0.000075218490      0.009073876427      0.015578595982
  13316.265194255770      0.000005310154      0.000643764050      0.001105428216
```

In the strongest row the mean of xx, yy and zz is 3.79, so before any further broadening σ = 13316.1 eV × (3.79/7e+06) × 1641 Å³/(ħc = 1973.3 eV Å) = 0.599 Mb, as 1 Å² is 100 Mb. The table's scale differs from the bands' by a constant, and on theirs that row is at -0.24 eV.

With the PAW file's arbitrary constant, the hole changes the energy by (-419.942) − (-714.291) = 294.349 eV, and the lowest empty level is at -0.247 eV. So on the scale with that constant, which isn't the photon's energy, the transitions begin at 294.102 eV. This site stands for Br2, Br5.

A hole in Br6's 1s shell, on a 3×2×2 mesh. The settings with the hole are below, and then the last cycles without it and with it.

```
ENCUT = 450
LREAL = Auto
NBANDS = 202
ISMEAR = 0
SIGMA = 0.03
METAGGA = R2SCAN
ICORELEVEL = 2
CLNT = 5
CLN = 1
CLL = 0
CLZ = 1
NELECT = 384.0

       N       E                     dE             d eps       ncg     rms          rms(c)
DAV:   7    -0.714291271259E+03    0.62510E-04   -0.19204E-03  3296   0.105E-01    0.712E-02
DAV:   8    -0.714291294467E+03   -0.23208E-04   -0.21560E-04  2528   0.431E-02
   1 F= -.71429129E+03 E0= -.71429129E+03  d E =-.336962E-18
the core state eigenenergies are
  53-  1s -13388.1140  2s  -1753.6112  2p  -1550.6210  3s   -243.7279  3p   -178.3768
       3d    -69.7908

       N       E                     dE             d eps       ncg     rms          rms(c)
DAV:  14    -0.420071117125E+03    0.14226E-03   -0.14485E-03  4344   0.112E-01    0.682E-02
DAV:  15    -0.420071135605E+03   -0.18480E-04   -0.57906E-04  3360   0.627E-02
   1 F= -.42007114E+03 E0= -.42007114E+03  d E =-.100581E-11
```

The transitions use 1120 bands on a 3×2×2 mesh, and are amplified 7e+06 times. These are VASP's rows round the strongest, with the energy in eV on its own scale and ε₂ along xx, yy and zz, cut of the off-diagonal columns, which aren't used:

```
  13315.981355481734      0.000197589514      0.000159757668      0.000097662615
  13316.005802881366      0.003007046033      0.002584821321      0.001596140321
  13316.030250280995      0.030669813974      0.026338478019      0.016278508518
  13316.054697680627      0.195043407071      0.167274641969      0.103480751185
  13316.079145080259      0.775003480075      0.663607657584      0.410960383561
  13316.103592479889      1.930604534637      1.649882892123      1.023003186120
  13316.128039879521      3.029214200502      2.582441591479      1.603583434412
  13316.152487279151      3.012060558573      2.560009461875      1.592447681438
  13316.176934678782      1.911897085252      1.618926834936      1.009136032943
  13316.201382078414      0.780648796264      0.658161521108      0.411220893101
  13316.225829478044      0.206373731797      0.173168164151      0.108468052733
  13316.250276877676      0.035448820288      0.029602732386      0.018588636488
  13316.274724277308      0.003954213057      0.003287457053      0.002069010458
```

In the strongest row the mean of xx, yy and zz is 2.41, so before any further broadening σ = 13316.1 eV × (2.41/7e+06) × 1641 Å³/(ħc = 1973.3 eV Å) = 0.38 Mb, as 1 Å² is 100 Mb. The table's scale differs from the bands' by a constant, and on theirs that row is at -0.23 eV.

With the PAW file's arbitrary constant, the hole changes the energy by (-420.071) − (-714.291) = 294.220 eV, and the lowest empty level is at -0.225 eV. So on the scale with that constant, which isn't the photon's energy, the transitions begin at 293.995 eV. This site stands for Br4, Br6.

### SeO2, a competing phase

Within 0.02 Å its space group is P42/mbc, and its cell of 24 atoms has these vectors in Å, which fix x, y and z: a₁ = (0.0000, 0.0000, 5.0601); a₂ = (8.2897, 0.0000, 0.0000); a₃ = (0.0000, 8.2897, 0.0000). Each atom's number in VASP's tables for this cell (a supercell has its own), its site and its fractional coordinates are:

(This output is printed above, under “NMR shieldings of KSe5Br3N4O3, polymorph S44”.)

(This table is printed above, under “NMR shieldings of KSe5Br3N4O3, polymorph S44”.)

Its holes are made in a supercell of 48 atoms, in which a hole's images lie at least 9.7 Å away. The electron leaves the cell, whose charge a uniform background cancels.

With this electronic permittivity, from r²SCAN for independent particles, the images' energy is 0.546 eV.

(This output is printed above, under “Core-level photoemission of KSe5Br3N4O3, polymorph S44”.)

A hole in O1's 1s shell, on a 2×2×2 mesh. The settings with the hole are below, and then the last cycles without it and with it.

(This output is printed above, under “Core-level photoemission of KSe5Br3N4O3, polymorph S44”.)

The transitions use 544 bands on a 4×3×4 mesh, and are amplified 10000 times. These are VASP's rows round the strongest, with the energy in eV on its own scale and ε₂ along xx, yy and zz, cut of the off-diagonal columns, which aren't used:

```
    519.259571106837      1.535188805610      2.095985332573      0.000191754056
    519.280930620897      1.618078545090      2.730091423811      0.000680995252
    519.302290134957      1.742123063410      3.954662572779      0.001747599703
    519.323649649016      2.078266428240      5.950741190808      0.003246625842
    519.345009163076      2.487446784725      8.186646427094      0.004437530512
    519.366368677135      2.628153856225      9.853481892116      0.004676476336
    519.387728191195      2.348064643689     10.708688067007      0.004198674683
    519.409087705255      1.810980774269     10.913300800779      0.003619297700
    519.430447219314      1.257007702378     10.386982601721      0.003074644163
    519.451806733374      0.836806182696      9.238014172525      0.002650217767
    519.473166247434      0.653806710851      8.177678987902      0.003273673759
    519.494525761493      0.745009642517      7.711122964063      0.006354493392
    519.515885275553      0.995167641014      7.563095347124      0.012227648808
```

In the strongest row the mean of xx, yy and zz is 4.35, so before any further broadening σ = 519.4 eV × (4.35/10000) × 695 Å³/(ħc = 1973.3 eV Å) = 7.97 Mb, as 1 Å² is 100 Mb. The table's scale differs from the bands' by a constant, and on theirs that row is at 4.68 eV.

With the PAW file's arbitrary constant, the hole changes the energy by (-583.331) − (-454.309) = -129.021 eV, and the lowest empty level is at 4.296 eV. So on the scale with that constant, which isn't the photon's energy, the transitions begin at -124.726 eV. This site stands for O1.

A hole in O2's 1s shell, on a 2×2×2 mesh. The settings with the hole are below, and then the last cycles without it and with it.

(This output is printed above, under “Core-level photoemission of KSe5Br3N4O3, polymorph S44”.)

The transitions use 544 bands on a 4×3×4 mesh, and are amplified 10000 times. These are VASP's rows round the strongest, with the energy in eV on its own scale and ε₂ along xx, yy and zz, cut of the off-diagonal columns, which aren't used:

```
    518.950750648255      0.006766050951      0.006766050951      0.014751023699
    518.972155636699      0.052199702790      0.052199702790      0.113398686383
    518.993560625143      0.284382813627      0.284382813627      0.615175354095
    519.014965613587      1.096261807287      1.096261807287      2.359838210236
    519.036370602031      2.995676510629      2.995676510629      6.413389417024
    519.057775590475      5.811545907391      5.811545907391     12.368513390085
    519.079180578919      8.012098991744      8.012098991744     16.946665284438
    519.100585567363      7.853546971596      7.853546971596     16.507075896261
    519.121990555807      5.473047814409      5.473047814409     11.432006406191
    519.143395544251      2.710378287184      2.710378287184      5.627118503814
    519.164800532695      0.953109630501      0.953109630501      1.967275316695
    519.186205521140      0.237792964672      0.237792964672      0.488087358619
    519.207610509584      0.042058067109      0.042058067109      0.085866488235
```

In the strongest row the mean of xx, yy and zz is 11, so before any further broadening σ = 519.1 eV × (11/10000) × 695 Å³/(ħc = 1973.3 eV Å) = 20.1 Mb, as 1 Å² is 100 Mb. The table's scale differs from the bands' by a constant, and on theirs that row is at 4.38 eV.

With the PAW file's arbitrary constant, the hole changes the energy by (-582.546) − (-454.301) = -128.244 eV, and the lowest empty level is at 3.660 eV. So on the scale with that constant, which isn't the photon's energy, the transitions begin at -124.584 eV. This site stands for O2.

A hole in Se1's 1s shell, on a 2×2×2 mesh. The settings with the hole are below, and then the last cycles without it and with it.

```
ENCUT = 450
LREAL = Auto
NBANDS = 152
ISMEAR = 0
SIGMA = 0.03
METAGGA = R2SCAN
ICORELEVEL = 2
CLNT = 2
CLN = 1
CLL = 0
CLZ = 1
NELECT = 288.0

       N       E                     dE             d eps       ncg     rms          rms(c)
DAV:   5    -0.454304762741E+03   -0.70031E-03   -0.21363E-03  2240   0.166E-01    0.646E-02
DAV:   6    -0.454304807356E+03   -0.44614E-04   -0.26247E-04  1640   0.523E-02
   1 F= -.45430481E+03 E0= -.45430481E+03  d E =-.225856E-15
the core state eigenenergies are
  33-  1s -12573.6811  2s  -1627.4881  2p  -1435.4034  3s   -219.5320  3p   -158.2171
       3d    -56.4311

       N       E                     dE             d eps       ncg     rms          rms(c)
DAV:  10    -0.144971129254E+03   -0.13758E-03   -0.14815E-03  2376   0.117E-01    0.696E-02
DAV:  11    -0.144971119412E+03    0.98420E-05   -0.34396E-04  1792   0.655E-02
   1 F= -.14497112E+03 E0= -.14497112E+03  d E =-.328724E-22
```

The transitions use 544 bands on a 4×3×4 mesh, and are amplified 6e+06 times. These are VASP's rows round the strongest, with the energy in eV on its own scale and ε₂ along xx, yy and zz, cut of the off-diagonal columns, which aren't used:

```
  12505.790625654283      0.000003491783      0.000000685923      0.030881305286
  12505.815056681738      0.000045228452      0.000008732973      0.361826240400
  12505.839487709194      0.000364408127      0.000069190971      2.663995448889
  12505.863918736652      0.001826684814      0.000341211494     12.329968375261
  12505.888349764107      0.005698109280      0.001047555218     35.883185651417
  12505.912780791563      0.011063324892      0.002002655494     65.669156154484
  12505.937211819019      0.013372932963      0.002384581525     75.569803109578
  12505.961642846474      0.010065896589      0.001768874709     54.671654186230
  12505.986073873930      0.004719106985      0.000817641525     24.857282234540
  12506.010504901387      0.001378291545      0.000235563966      7.099358602160
  12506.034935928843      0.000250831185      0.000042308549      1.272943917260
  12506.059366956299      0.000028448317      0.000004738111      0.143198339549
  12506.083797983754      0.000002011080      0.000000330912      0.010099316327
```

In the strongest row the mean of xx, yy and zz is 25.2, so before any further broadening σ = 12505.9 eV × (25.2/6e+06) × 695 Å³/(ħc = 1973.3 eV Å) = 1.85 Mb, as 1 Å² is 100 Mb. The table's scale differs from the bands' by a constant, and on theirs that row is at 2.40 eV.

With the PAW file's arbitrary constant, the hole changes the energy by (-144.971) − (-454.305) = 309.334 eV, and the lowest empty level is at 2.379 eV. So on the scale with that constant, which isn't the photon's energy, the transitions begin at 311.713 eV. This site stands for Se1.

### K2SeBr6, a competing phase

Within 0.02 Å its space group is P21/c, and its cell of 18 atoms has these vectors in Å, which fix x, y and z: a₁ = (7.2612, 0.0000, 0.0027); a₂ = (0.0000, 7.3160, 0.0000); a₃ = (0.0844, 0.0000, 10.4520). Each atom's number in VASP's tables for this cell (a supercell has its own), its site and its fractional coordinates are:

(This output is printed above, under “NMR shieldings of KSe5Br3N4O3, polymorph S44”.)

(This table is printed above, under “NMR shieldings of KSe5Br3N4O3, polymorph S44”.)

Its holes are made in a supercell of 36 atoms, in which a hole's images lie at least 10.3 Å away. The electron leaves the cell, whose charge a uniform background cancels.

With this electronic permittivity, from r²SCAN for independent particles, the images' energy is 0.337 eV.

(This output is printed above, under “Core-level photoemission of KSe5Br3N4O3, polymorph S44”.)

A hole in K1's 1s shell, on a 2×2×2 mesh. The settings with the hole are below, and then the last cycles without it and with it.

```
ENCUT = 450
LREAL = Auto
NBANDS = 133
ISMEAR = 0
SIGMA = 0.03
NELECT = 250.0
METAGGA = R2SCAN
ICORELEVEL = 2
CLNT = 1
CLN = 1
CLL = 0
CLZ = 1

       N       E                     dE             d eps       ncg     rms          rms(c)
DAV:   6    -0.462118155982E+03   -0.14963E-04   -0.80790E-04  3040   0.911E-02    0.591E-02
DAV:   7    -0.462118156282E+03   -0.30038E-06   -0.12542E-04  1705   0.385E-02
   1 F= -.46211816E+03 E0= -.46211816E+03  d E =-.142857E-20
the core state eigenenergies are
   1-  1s  -3554.2596  2s   -358.7588  2p   -285.7133

       N       E                     dE             d eps       ncg     rms          rms(c)
DAV:  14    -0.478465461768E+03   -0.39322E-03   -0.36475E-03  2504   0.158E-01    0.631E-01
DAV:  15    -0.478465496345E+03   -0.34577E-04   -0.35053E-04  2779   0.561E-02
   1 F= -.47846550E+03 E0= -.47846550E+03  d E =-.140804E-21
```

The transitions use 752 bands on a 3×3×3 mesh, and are amplified 500000 times. These are VASP's rows round the strongest, with the energy in eV on its own scale and ε₂ along xx, yy and zz, cut of the off-diagonal columns, which aren't used:

```
   3530.339023031595      0.538568565952      0.550314028356      0.094287970304
   3530.363713089631      0.551025785347      0.494313285106      0.060134402754
   3530.388403147667      0.600970735469      0.544635176669      0.074558398617
   3530.413093205703      0.679693185972      0.709693529427      0.208156992832
   3530.437783263738      0.885428075910      0.986360803848      0.466060625974
   3530.462473321774      1.181501368592      1.316527921790      0.676611315946
   3530.487163379810      1.293547976431      1.455499028369      0.643641611541
   3530.511853437846      1.067598262252      1.207184751802      0.459063081939
   3530.536543495882      0.709833940439      0.748896921534      0.416496557592
   3530.561233553918      0.511348640956      0.436827910921      0.730085952773
   3530.585923611954      0.521636601103      0.386094211081      1.361229626830
   3530.610613669990      0.551549929340      0.420338843748      1.873137746270
   3530.635303728026      0.476696001483      0.394198500762      1.834975158927
```

In the strongest row the mean of xx, yy and zz is 1.13, so before any further broadening σ = 3530.5 eV × (1.13/500000) × 1110 Å³/(ħc = 1973.3 eV Å) = 0.449 Mb, as 1 Å² is 100 Mb. The table's scale differs from the bands' by a constant, and on theirs that row is at 6.28 eV.

With the PAW file's arbitrary constant, the hole changes the energy by (-478.465) − (-462.118) = -16.347 eV, and the lowest empty level is at 1.446 eV. So on the scale with that constant, which isn't the photon's energy, the transitions begin at -14.901 eV. This site stands for K1.

A hole in Se1's 1s shell, on a 2×2×2 mesh. The settings with the hole are below, and then the last cycles without it and with it.

```
ENCUT = 450
LREAL = Auto
NBANDS = 132
ISMEAR = 0
SIGMA = 0.03
METAGGA = R2SCAN
ICORELEVEL = 2
CLNT = 2
CLN = 1
CLL = 0
CLZ = 1
NELECT = 248.0

       N       E                     dE             d eps       ncg     rms          rms(c)
DAV:   5    -0.459638118889E+03   -0.51738E-03   -0.90590E-04  2392   0.846E-02    0.567E-02
DAV:   6    -0.459638150456E+03   -0.31566E-04   -0.87808E-05  1548   0.251E-02
   1 F= -.45963815E+03 E0= -.45963815E+03  d E =-.869153E-19
the core state eigenenergies are
   9-  1s -12576.0594  2s  -1629.8914  2p  -1437.8132  3s   -221.7082  3p   -160.3916
       3d    -58.6112

       N       E                     dE             d eps       ncg     rms          rms(c)
DAV:  19    -0.149176706957E+03   -0.56666E-04   -0.14976E-03  2352   0.886E-02    0.184E-01
DAV:  20    -0.149176684622E+03    0.22335E-04   -0.36301E-05  1320   0.166E-02
   1 F= -.14917668E+03 E0= -.14917668E+03  d E =-.292799E-22
```

The transitions use 752 bands on a 3×3×3 mesh, and are amplified 6e+06 times. These are VASP's rows round the strongest, with the energy in eV on its own scale and ε₂ along xx, yy and zz, cut of the off-diagonal columns, which aren't used:

```
  12503.301762016144      1.478075022125      1.065267896808      0.077095635534
  12503.326056837837      4.198734617542      3.442785885082      0.264281153614
  12503.350351659532      8.412069807971      7.785403837367      0.788239270037
  12503.374646481225     13.863781714927     13.834099296251      2.409191484106
  12503.398941302918     20.952901376689     21.168881678381      6.784688296441
  12503.423236124612     26.633240759864     26.712575565682     14.840305217846
  12503.447530946305     24.729504981481     24.953465173994     23.721547161790
  12503.471825767998     15.660820616868     16.245819847344     27.752236276574
  12503.496120589693      6.672248866289      7.374352581025     23.924169206257
  12503.520415411385      1.940329054895      2.434167052574     15.013704941062
  12503.544710233080      0.398865228871      0.615691325594      6.679594531136
  12503.569005054773      0.060702445719      0.120919704757      2.051115477775
  12503.593299876466      0.007036999389      0.017685006747      0.425847118454
```

In the strongest row the mean of xx, yy and zz is 24.5, so before any further broadening σ = 12503.4 eV × (24.5/6e+06) × 1110 Å³/(ħc = 1973.3 eV Å) = 2.87 Mb, as 1 Å² is 100 Mb. The table's scale differs from the bands' by a constant, and on theirs that row is at -0.09 eV.

With the PAW file's arbitrary constant, the hole changes the energy by (-149.177) − (-459.638) = 310.461 eV, and the lowest empty level is at -0.179 eV. So on the scale with that constant, which isn't the photon's energy, the transitions begin at 310.282 eV. This site stands for Se1.

A hole in Br1's 1s shell, on a 2×2×2 mesh. The settings with the hole are below, and then the last cycles without it and with it.

```
ENCUT = 450
LREAL = Auto
NBANDS = 132
ISMEAR = 0
SIGMA = 0.03
METAGGA = R2SCAN
ICORELEVEL = 2
CLNT = 3
CLN = 1
CLL = 0
CLZ = 1
NELECT = 248.0

       N       E                     dE             d eps       ncg     rms          rms(c)
DAV:   6    -0.459628788822E+03   -0.45704E-04   -0.71809E-05  1468   0.241E-02    0.251E-02
DAV:   7    -0.459628815781E+03   -0.26959E-04   -0.35266E-05  1360   0.165E-02
   1 F= -.45962882E+03 E0= -.45962882E+03  d E =-.146946E-18
the core state eigenenergies are
  13-  1s -13387.3566  2s  -1752.8570  2p  -1549.8664  3s   -242.9747  3p   -177.6236
       3d    -69.0382

       N       E                     dE             d eps       ncg     rms          rms(c)
DAV:  13    -0.166130016954E+03   -0.70461E-04   -0.15598E-04  2032   0.378E-02    0.394E-02
DAV:  14    -0.166130025070E+03   -0.81161E-05   -0.64632E-05  1400   0.217E-02
   1 F= -.16613003E+03 E0= -.16613003E+03  d E =-.380812E-19
```

The transitions use 752 bands on a 3×3×3 mesh, and are amplified 7e+06 times. These are VASP's rows round the strongest, with the energy in eV on its own scale and ε₂ along xx, yy and zz, cut of the off-diagonal columns, which aren't used:

```
  13316.611241820287      0.000144687335      0.000003517402      0.006444592390
  13316.635604596007      0.001351697075      0.000032494933      0.060388149034
  13316.659967371728      0.008106516016      0.000193086746      0.363900291642
  13316.684330147447      0.031598599489      0.000748554278      1.428990765433
  13316.708692923168      0.081422430889      0.001930101502      3.722458541229
  13316.733055698889      0.141514794628      0.003383345750      6.565627596749
  13316.757418474608      0.168984459901      0.004106731291      7.980731665844
  13316.781781250329      0.140010994879      0.003476833737      6.739092001552
  13316.806144026048      0.080293859148      0.002040291601      3.935645229517
  13316.830506801769      0.031494096691      0.000817670815      1.568949090515
  13316.854869577490      0.008322332170      0.000220163382      0.420465011470
  13316.879232353209      0.001461338915      0.000039278361      0.074729068853
  13316.903595128930      0.000168607004      0.000004592333      0.008711828711
```

In the strongest row the mean of xx, yy and zz is 2.72, so before any further broadening σ = 13316.8 eV × (2.72/7e+06) × 1110 Å³/(ħc = 1973.3 eV Å) = 0.291 Mb, as 1 Å² is 100 Mb. The table's scale differs from the bands' by a constant, and on theirs that row is at 0.40 eV.

With the PAW file's arbitrary constant, the hole changes the energy by (-166.130) − (-459.629) = 293.499 eV, and the lowest empty level is at 0.373 eV. So on the scale with that constant, which isn't the photon's energy, the transitions begin at 293.872 eV. This site stands for Br1.

A hole in Br3's 1s shell, on a 2×2×2 mesh. The settings with the hole are below, and then the last cycles without it and with it.

```
ENCUT = 450
LREAL = Auto
NBANDS = 132
ISMEAR = 0
SIGMA = 0.03
METAGGA = R2SCAN
ICORELEVEL = 2
CLNT = 3
CLN = 1
CLL = 0
CLZ = 1
NELECT = 248.0

       N       E                     dE             d eps       ncg     rms          rms(c)
DAV:   6    -0.459628597163E+03   -0.45628E-04   -0.70770E-05  1436   0.241E-02    0.243E-02
DAV:   7    -0.459628624436E+03   -0.27273E-04   -0.40076E-05  1392   0.168E-02
   1 F= -.45962862E+03 E0= -.45962862E+03  d E =-.156701E-18
the core state eigenenergies are
  13-  1s -13387.3484  2s  -1752.8484  2p  -1549.8578  3s   -242.9653  3p   -177.6141
       3d    -69.0286

       N       E                     dE             d eps       ncg     rms          rms(c)
DAV:  12    -0.166130994089E+03   -0.15069E-03   -0.67524E-04  2360   0.884E-02    0.477E-02
DAV:  13    -0.166131029779E+03   -0.35689E-04   -0.29084E-04  2240   0.450E-02
   1 F= -.16613103E+03 E0= -.16613103E+03  d E =-.207647E-11
```

The transitions use 752 bands on a 3×3×3 mesh, and are amplified 7e+06 times. These are VASP's rows round the strongest, with the energy in eV on its own scale and ε₂ along xx, yy and zz, cut of the off-diagonal columns, which aren't used:

```
  13316.555205963776      0.002508842744      0.005288775429      0.000079448611
  13316.579569051435      0.020391767654      0.042930388176      0.000644937336
  13316.603932139094      0.108377551682      0.227400020321      0.003405724410
  13316.628295226754      0.387760622176      0.807611477388      0.011967093855
  13316.652658314413      0.973818728404      2.000349605471      0.028919281837
  13316.677021402073      1.793973815733      3.609559228939      0.050031616258
  13316.701384489732      2.473363317685      4.861376347668      0.063941325942
  13316.725747577391      2.499251097291      4.815172779329      0.060423468823
  13316.750110665051      1.768747447438      3.362023055109      0.040906083338
  13316.774473752712      0.839889889687      1.584232510957      0.019001005667
  13316.798836840371      0.259864314176      0.488360301027      0.005842195683
  13316.823199928031      0.051486821829      0.096637395971      0.001161124435
  13316.847563015690      0.006468490153      0.012142907589      0.000147074326
```

In the strongest row the mean of xx, yy and zz is 2.47, so before any further broadening σ = 13316.7 eV × (2.47/7e+06) × 1110 Å³/(ħc = 1973.3 eV Å) = 0.264 Mb, as 1 Å² is 100 Mb. The table's scale differs from the bands' by a constant, and on theirs that row is at 0.34 eV.

With the PAW file's arbitrary constant, the hole changes the energy by (-166.131) − (-459.629) = 293.498 eV, and the lowest empty level is at 0.310 eV. So on the scale with that constant, which isn't the photon's energy, the transitions begin at 293.807 eV. This site stands for Br2, Br3.

### N2, a competing phase

Within 0.02 Å its space group is Pa-3, and its cell of 8 atoms has these vectors in Å, which fix x, y and z: a₁ = (5.4777, 0.0000, 0.0000); a₂ = (0.0000, 5.4777, 0.0000); a₃ = (0.0000, 0.0000, 5.4777). Each atom's number in VASP's tables for this cell (a supercell has its own), its site and its fractional coordinates are:

```
  1 N1    0.55780 0.55780 0.55780
  2 N1    0.94220 0.44220 0.05780
  3 N1    0.05780 0.94220 0.44220
  4 N1    0.44220 0.05780 0.94220
  5 N1    0.44220 0.44220 0.44220
  6 N1    0.05780 0.55780 0.94220
  7 N1    0.94220 0.05780 0.55780
  8 N1    0.55780 0.94220 0.05780
```

| Site | Atoms in the cell | Neighbours (within 1.2 times either atom's nearest, as they are or scaled by covalent radii, with no atom but hydrogen between; a cation among anions lists only those) |
| --- | --- | --- |
| N1 | 8 | 1 N at 1.10 Å |

Its holes are made in a supercell of 32 atoms, in which a hole's images lie at least 9.5 Å away. The electron leaves the cell, whose charge a uniform background cancels.

With this electronic permittivity, from r²SCAN for independent particles, the images' energy is 1.250 eV.

(This output is printed above, under “Core-level photoemission of KSe5Br3N4O3, polymorph S44”.)

A hole in N1's 1s shell, on a 2×2×2 mesh. The settings with the hole are below, and then the last cycles without it and with it.

(This output is printed above, under “Core-level photoemission of KSe5Br3N4O3, polymorph S44”.)

The transitions use 464 bands on a 3×3×3 mesh, and are amplified 6000 times. These are VASP's rows round the strongest, with the energy in eV on its own scale and ε₂ along xx, yy and zz, cut of the off-diagonal columns, which aren't used:

```
    379.011498911117      0.082366105485      0.082366105485      0.082366105485
    379.034617196479      0.738696288306      0.738696288306      0.738696288306
    379.057735481842      4.321560943355      4.321560943355      4.321560943355
    379.080853767205     16.491988382644     16.491988382644     16.491988382644
    379.103972052567     41.054739695250     41.054739695250     41.054739695250
    379.127090337930     66.667117551367     66.667117551367     66.667117551367
    379.150208623293     70.618464739033     70.618464739033     70.618464739033
    379.173326908655     48.795879023625     48.795879023625     48.795879023625
    379.196445194018     21.994105337391     21.994105337391     21.994105337391
    379.219563479381      6.466773846218      6.466773846218      6.466773846218
    379.242681764744      1.240301127015      1.240301127015      1.240301127015
    379.265800050106      0.155175984387      0.155175984387      0.155175984387
    379.288918335469      0.012664251812      0.012664251812      0.012664251812
```

In the strongest row the mean of xx, yy and zz is 70.6, so before any further broadening σ = 379.2 eV × (70.6/6000) × 657 Å³/(ħc = 1973.3 eV Å) = 149 Mb, as 1 Å² is 100 Mb. The table's scale differs from the bands' by a constant, and on theirs that row is at -5.58 eV.

With the PAW file's arbitrary constant, the hole changes the energy by (-367.953) − (-291.371) = -76.583 eV, and the lowest empty level is at -5.585 eV. So on the scale with that constant, which isn't the photon's energy, the transitions begin at -82.168 eV. This site stands for N1.

### Se, a competing phase

Within 0.02 Å its space group is P3221, and its cell of 3 atoms has these vectors in Å, which fix x, y and z: a₁ = (4.3044, 0.0000, 0.0000); a₂ = (-2.1522, 3.7277, 0.0000); a₃ = (0.0000, 0.0000, 5.0352). Each atom's number in VASP's tables for this cell (a supercell has its own), its site and its fractional coordinates are:

```
  1 Se1   0.22775 0.00000 0.66667
  2 Se1   0.00000 0.22775 0.33333
  3 Se1   0.77225 0.77225 0.00000
```

| Site | Atoms in the cell | Neighbours (within 1.2 times either atom's nearest, as they are or scaled by covalent radii, with no atom but hydrogen between; a cation among anions lists only those) |
| --- | --- | --- |
| Se1 | 3 | 2 Se at 2.39 Å |

Its holes are made in a supercell of 36 atoms, in which a hole's images lie at least 10.0 Å away. The electron leaves the cell, whose charge a uniform background cancels.

With this electronic permittivity, from r²SCAN for independent particles, the images' energy is 0.184 eV.

```
  frequency dependent      REAL DIELECTRIC FUNCTION (independent particle, no local field effects) density-density
     E(ev)        X           Y           Z
  ------------------------------------------------
    0.000000    9.902698    9.902698   14.633236
```

Only the diagonal is shown and used.

A hole in Se1's 1s shell, on a 3×3×2 mesh. The settings with the hole are below, and then the last cycles without it and with it.

```
ENCUT = 450
LREAL = Auto
NBANDS = 116
ISMEAR = 0
SIGMA = 0.03
METAGGA = R2SCAN
ICORELEVEL = 2
CLNT = 1
CLN = 1
CLL = 0
CLZ = 1
NELECT = 216.0

       N       E                     dE             d eps       ncg     rms          rms(c)
DAV:   5    -0.514890149565E+03    0.70120E-04   -0.18593E-04  2224   0.343E-02    0.757E-02
DAV:   6    -0.514890177633E+03   -0.28068E-04   -0.22384E-04  2480   0.433E-02
   1 F= -.51489018E+03 E0= -.51489018E+03  d E =-.529835E-20
the core state eigenenergies are
   1-  1s -12570.9524  2s  -1624.9294  2p  -1432.8338  3s   -216.8885  3p   -155.5762
       3d    -53.8210

       N       E                     dE             d eps       ncg     rms          rms(c)
DAV:  12    -0.209741762171E+03    0.14735E-04   -0.49804E-04  2848   0.700E-02    0.504E-02
DAV:  13    -0.209741797947E+03   -0.35776E-04   -0.24575E-04  2552   0.395E-02
   1 F= -.20974180E+03 E0= -.20974180E+03  d E =-.119746E-21
```

The transitions use 656 bands on a 3×3×3 mesh, and are amplified 6e+06 times. These are VASP's rows round the strongest, with the energy in eV on its own scale and ε₂ along xx, yy and zz, cut of the off-diagonal columns, which aren't used:

```
  12506.937298940260      0.002846921557      0.043377722580      0.180509764460
  12506.961542387655      0.004553843084      0.202185834226      0.856298711197
  12506.985785835048      0.015403989431      0.644921614940      2.785892140169
  12507.010029282443      0.037840597184      1.444778274702      6.372078284675
  12507.034272729836      0.068447919711      2.352624605002     10.613497189296
  12507.058516177231      0.096871068202      2.928906351259     13.580811870726
  12507.082759624624      0.115198030515      2.968106026191     14.222972738489
  12507.107003072018      0.121876820981      2.574439851669     12.727818551831
  12507.131246519411      0.116377062681      1.951962012422      9.827786538761
  12507.155489966806      0.095836871787      1.284069932599      6.463587767996
  12507.179733414199      0.062330856367      0.698424630127      3.467877359734
  12507.203976861594      0.029297998362      0.289411054005      1.411627537885
  12507.228220308989      0.009337016111      0.084572732645      0.405887183183
```

In the strongest row the mean of xx, yy and zz is 5.77, so before any further broadening σ = 12507.1 eV × (5.77/6e+06) × 970 Å³/(ħc = 1973.3 eV Å) = 0.591 Mb, as 1 Å² is 100 Mb. The table's scale differs from the bands' by a constant, and on theirs that row is at 3.54 eV.

With the PAW file's arbitrary constant, the hole changes the energy by (-209.742) − (-514.890) = 305.148 eV, and the lowest empty level is at 3.147 eV. So on the scale with that constant, which isn't the photon's energy, the transitions begin at 308.295 eV. This site stands for Se1.

### The spectra

Each is the mean over directions and sites, broadened by a Gaussian of 0.7 eV and a Lorentzian of 0.4 eV. Energies are counted from where the reference's curve first reaches half its greatest height. Two crystals' maxima need not be the same features. So the reference's whole curve is moved, in steps of 0.01 eV up to 4 either way, and scaled, until it fits the other best by least squares, leaving out the last 4 eV. The misfit is the root mean square of what is left, as a share of the curve's own, and the shift is given only where that is under 15%. Transitions are kept up to 20 eV above the lowest empty level, or until bands run out, so an edge with weak low states ends soon after its main peak. A charged cell's images would raise a tightly bound final state by their energy and lower a free one by as much, so they aren't corrected for. The error bar is the largest of the difference between two crystals' image energies, the fit's own uncertainty, taken as half the range of shifts whose misfit is within a tenth of the best, and the spectra's step of 0.05 eV. In S44 these sites' edges stand in for their element's other sites: N2 and N4 (of 8 sites); O1, O2, O4, O5 and O6 (of 6 sites); Se1, Se5, Se6, Se7, Se8 and Se9 (of 10 sites); Br1, Br3, Br5 and Br6 (of 6 sites). A hole on N closes or all but closes the gap in KSe5Br3N4O3, so its charge may spread there. A hole on O closes or all but closes the gap in KSe5Br3N4O3, so its charge may spread there. A hole on Se closes or all but closes the gap in KSe5Br3N4O3, so its charge may spread there.

#### N

The curves' zero, the half height of N2's, lies at -82.61 eV on the scale with the file's constant. The cross-sections are in Mb per atom.

| Energy (eV) | KSe5Br3N4O3 (S44) | N2 |
| --- | --- | --- |
| -2.55 | 0.0267 | 0.101 |
| -2.30 | 0.0296 | 0.121 |
| -2.05 | 0.0329 | 0.148 |
| -1.80 | 0.0367 | 0.184 |
| -1.55 | 0.0412 | 0.236 |
| -1.30 | 0.0465 | 0.315 |
| -1.05 | 0.0531 | 0.445 |
| -0.80 | 0.0611 | 0.686 |
| -0.55 | 0.0711 | 1.22 |
| -0.30 | 0.0837 | 2.55 |
| -0.05 | 0.1 | 5.47 |
| +0.20 | 0.122 | 9.58 |
| +0.45 | 0.152 | 11.6 |
| +0.70 | 0.195 | 9.38 |
| +0.95 | 0.259 | 5.27 |
| +1.20 | 0.365 | 2.44 |
| +1.45 | 0.562 | 1.18 |
| +1.70 | 0.993 | 0.668 |
| +1.95 | 2.06 | 0.436 |
| +2.20 | 4.4 | 0.31 |
| +2.45 | 7.68 | 0.233 |
| +2.70 | 9.51 | 0.182 |
| +2.95 | 7.98 | 0.146 |
| +3.20 | 4.74 | 0.12 |
| +3.45 | 2.28 | 0.101 |
| +3.70 | 1.09 | 0.0854 |
| +3.95 | 0.61 | 0.0735 |
| +4.20 | 0.403 | 0.064 |
| +4.45 | 0.304 | 0.0563 |
| +4.70 | 0.253 | 0.0499 |
| +4.95 | 0.221 | 0.0447 |
| +5.20 | 0.193 | 0.0403 |
| +5.45 | 0.167 | 0.0367 |
| +5.70 | 0.145 | 0.0336 |
| +5.95 | 0.129 | 0.0303 |
| +6.20 | 0.119 | 0.0251 |
| +6.45 | 0.113 | 0 |
| +6.70 | 0.103 | 0 |
| +6.95 | 0.0874 | 0 |
| +7.20 | 0.071 | 0.0196 |
| +7.45 | 0.0623 | 0.0371 |
| +7.70 | 0.0637 | 0.0593 |
| +7.95 | 0.0709 | 0.0736 |
| +8.20 | 0.0763 | 0.071 |
| +8.45 | 0.075 | 0.0561 |
| +8.70 | 0.0633 | 0.0395 |
| +8.95 | 0.058 | 0.0277 |
| +9.20 | 0.0658 | 0.0211 |
| +9.45 | 0.0817 | 0.0187 |
| +9.70 | 0.106 | 0.0196 |
| +9.95 | 0.137 | 0.0231 |
| +10.20 | 0.175 | 0.0298 |
| +10.45 | 0.219 | 0.0439 |
| +10.70 | 0.272 | 0.0726 |
| +10.95 | 0.33 | 0.116 |
| +11.20 | 0.377 | 0.153 |
| +11.45 | 0.4 | 0.171 |
| +11.70 | 0.404 | 0.205 |
| +11.95 | 0.4 | 0.306 |
| +12.20 | 0.392 | 0.453 |
| +12.45 | 0.384 | 0.554 |
| +12.70 | 0.388 | 0.568 |
| +12.95 | 0.41 | 0.569 |
| +13.20 | 0.443 | 0.609 |
| +13.45 | 0.476 | 0.66 |
| +13.70 | 0.5 | 0.709 |
| +13.95 | 0.507 | 0.776 |
| +14.20 | 0.492 | 0.86 |
| +14.45 | 0.472 | 0.963 |
| +14.70 | 0.46 | 1.08 |
| +14.95 | 0.457 | 1.14 |
| +15.20 | 0.463 | 1.11 |
| +15.45 | 0.481 | 1.08 |
| +15.70 | 0.511 | 1.07 |
| +15.95 | 0.544 | 1.07 |
| +16.20 | 0.573 | 1.06 |
| +16.45 | 0.6 | 1.06 |
| +16.70 | 0.628 | 1.08 |
| +16.95 | 0.663 | 1.11 |
| +17.20 | 0.707 | 1.22 |
| +17.45 | 0.755 | 1.41 |
| +17.70 | 0.797 | 1.6 |
| +17.95 | 0.836 | 1.77 |
| +18.20 | 0.88 | 1.93 |
| +18.45 | 0.931 | 2.03 |
| +18.70 | 0.995 | 2.01 |
| +18.95 | 1.08 | 1.88 |
| +19.20 | 1.18 | 1.64 |
| +19.45 | 1.3 |  |
| +19.70 | 1.4 |  |
| +19.95 | 1.48 |  |
| +20.20 | 1.53 |  |
| +20.45 | 1.54 |  |
| +20.70 | 1.52 |  |
| +20.95 | 1.46 |  |
| +21.20 | 1.37 |  |
| +21.45 | 1.27 |  |

#### O

The curves' zero, the half height of SeO2's, lies at -124.86 eV on the scale with the file's constant. The cross-sections are in Mb per atom.

| Energy (eV) | KSe5Br3N4O3 (S44) | SeO2 |
| --- | --- | --- |
| -4.90 | 0.0103 | 0.00596 |
| -4.65 | 0.0121 | 0.0074 |
| -4.40 | 0.0142 | 0.00864 |
| -4.15 | 0.0168 | 0.00998 |
| -3.90 | 0.0201 | 0.0117 |
| -3.65 | 0.0244 | 0.0135 |
| -3.40 | 0.0304 | 0.0156 |
| -3.15 | 0.0397 | 0.018 |
| -2.90 | 0.0566 | 0.0209 |
| -2.65 | 0.0931 | 0.0244 |
| -2.40 | 0.174 | 0.0288 |
| -2.15 | 0.311 | 0.0345 |
| -1.90 | 0.449 | 0.0419 |
| -1.65 | 0.501 | 0.052 |
| -1.40 | 0.464 | 0.0667 |
| -1.15 | 0.41 | 0.0897 |
| -0.90 | 0.425 | 0.13 |
| -0.65 | 0.572 | 0.213 |
| -0.40 | 0.848 | 0.403 |
| -0.15 | 1.19 | 0.79 |
| +0.10 | 1.49 | 1.36 |
| +0.35 | 1.62 | 1.89 |
| +0.60 | 1.55 | 2.13 |
| +0.85 | 1.35 | 2.06 |
| +1.10 | 1.09 | 1.78 |
| +1.35 | 0.858 | 1.4 |
| +1.60 | 0.706 | 1.11 |
| +1.85 | 0.607 | 0.977 |
| +2.10 | 0.496 | 0.891 |
| +2.35 | 0.366 | 0.789 |
| +2.60 | 0.255 | 0.686 |
| +2.85 | 0.182 | 0.598 |
| +3.10 | 0.144 | 0.529 |
| +3.35 | 0.129 | 0.473 |
| +3.60 | 0.132 | 0.423 |
| +3.85 | 0.15 | 0.377 |
| +4.10 | 0.178 | 0.344 |
| +4.35 | 0.217 | 0.331 |
| +4.60 | 0.269 | 0.329 |
| +4.85 | 0.333 | 0.319 |
| +5.10 | 0.403 | 0.293 |
| +5.35 | 0.471 | 0.263 |
| +5.60 | 0.54 | 0.237 |
| +5.85 | 0.609 | 0.214 |
| +6.10 | 0.665 | 0.196 |
| +6.35 | 0.692 | 0.186 |
| +6.60 | 0.688 | 0.179 |
| +6.85 | 0.669 | 0.177 |
| +7.10 | 0.644 | 0.194 |
| +7.35 | 0.614 | 0.233 |
| +7.60 | 0.59 | 0.289 |
| +7.85 | 0.585 | 0.352 |
| +8.10 | 0.596 | 0.427 |
| +8.35 | 0.603 | 0.528 |
| +8.60 | 0.597 | 0.644 |
| +8.85 | 0.579 | 0.737 |
| +9.10 | 0.555 | 0.784 |
| +9.35 | 0.526 | 0.793 |
| +9.60 | 0.498 | 0.779 |
| +9.85 | 0.477 | 0.743 |
| +10.10 | 0.466 | 0.682 |
| +10.35 | 0.463 | 0.612 |
| +10.60 | 0.467 | 0.555 |
| +10.85 | 0.472 | 0.518 |
| +11.10 | 0.476 | 0.499 |
| +11.35 | 0.474 | 0.492 |
| +11.60 | 0.464 | 0.496 |
| +11.85 | 0.452 | 0.505 |
| +12.10 | 0.439 | 0.508 |
| +12.35 | 0.428 | 0.509 |
| +12.60 | 0.422 | 0.515 |
| +12.85 | 0.417 | 0.526 |
| +13.10 | 0.415 | 0.536 |
| +13.35 | 0.418 | 0.532 |
| +13.60 | 0.426 | 0.51 |
| +13.85 | 0.434 | 0.488 |
| +14.10 | 0.438 | 0.478 |
| +14.35 | 0.436 | 0.466 |
| +14.60 | 0.432 | 0.444 |
| +14.85 | 0.43 | 0.425 |
| +15.10 | 0.43 | 0.42 |
| +15.35 | 0.431 | 0.426 |
| +15.60 | 0.433 | 0.437 |
| +15.85 | 0.439 | 0.455 |
| +16.10 | 0.447 | 0.478 |
| +16.35 | 0.453 | 0.505 |
| +16.60 | 0.451 | 0.525 |
| +16.85 | 0.44 | 0.53 |
| +17.10 |  | 0.529 |
| +17.35 |  | 0.528 |
| +17.60 |  | 0.528 |
| +17.85 |  | 0.527 |
| +18.10 |  | 0.529 |
| +18.35 |  | 0.533 |
| +18.60 |  | 0.531 |
| +18.85 |  | 0.516 |

#### K

The curves' zero, the half height of K2SeBr6's, lies at -10.61 eV on the scale with the file's constant. The cross-sections are in Mb per atom.

| Energy (eV) | KSe5Br3N4O3 (S44) | K2SeBr6 |
| --- | --- | --- |
| -8.40 | 0 | 0 |
| -8.15 | 0 | 0 |
| -7.90 | 0 | 0 |
| -7.65 | 0 | 0 |
| -7.40 | 0 | 0 |
| -7.15 | 0.000106 | 0 |
| -6.90 | 0.000138 | 0 |
| -6.65 | 0.000184 | 0 |
| -6.40 | 0.000242 | 0 |
| -6.15 | 0.000333 | 0 |
| -5.90 | 0.000513 | 0 |
| -5.65 | 0.000825 | 0 |
| -5.40 | 0.00126 | 0.00025 |
| -5.15 | 0.0018 | 0.000423 |
| -4.90 | 0.00244 | 0.000604 |
| -4.65 | 0.00305 | 0.000841 |
| -4.40 | 0.00347 | 0.00118 |
| -4.15 | 0.00374 | 0.00166 |
| -3.90 | 0.00407 | 0.00218 |
| -3.65 | 0.00467 | 0.00254 |
| -3.40 | 0.00555 | 0.00258 |
| -3.15 | 0.00645 | 0.00241 |
| -2.90 | 0.00728 | 0.00234 |
| -2.65 | 0.00842 | 0.0026 |
| -2.40 | 0.01 | 0.00329 |
| -2.15 | 0.0119 | 0.00444 |
| -1.90 | 0.0139 | 0.00571 |
| -1.65 | 0.0164 | 0.00666 |
| -1.40 | 0.02 | 0.00743 |
| -1.15 | 0.0245 | 0.00883 |
| -0.90 | 0.0287 | 0.0121 |
| -0.65 | 0.0314 | 0.0196 |
| -0.40 | 0.0348 | 0.0353 |
| -0.15 | 0.0417 | 0.0634 |
| +0.10 | 0.0505 | 0.103 |
| +0.35 | 0.0592 | 0.145 |
| +0.60 | 0.0692 | 0.17 |
| +0.85 | 0.0815 | 0.167 |
| +1.10 | 0.0919 | 0.146 |
| +1.35 | 0.097 | 0.121 |
| +1.60 | 0.098 | 0.102 |
| +1.85 | 0.0974 | 0.0906 |
| +2.10 | 0.0954 | 0.0838 |
| +2.35 | 0.0919 | 0.0797 |
| +2.60 | 0.0875 | 0.078 |
| +2.85 | 0.0826 | 0.0795 |
| +3.10 | 0.0783 | 0.0838 |
| +3.35 | 0.0762 | 0.0882 |
| +3.60 | 0.0769 | 0.0899 |
| +3.85 | 0.0794 | 0.0872 |
| +4.10 | 0.0822 | 0.0802 |
| +4.35 | 0.0851 | 0.0707 |
| +4.60 | 0.0873 | 0.0608 |
| +4.85 | 0.0875 | 0.0525 |
| +5.10 | 0.0857 | 0.0465 |
| +5.35 | 0.0831 | 0.0425 |
| +5.60 | 0.0809 | 0.0396 |
| +5.85 | 0.0797 | 0.0377 |
| +6.10 | 0.079 | 0.0369 |
| +6.35 | 0.0773 | 0.0366 |
| +6.60 | 0.0743 | 0.0363 |
| +6.85 | 0.0714 | 0.0354 |
| +7.10 | 0.0693 | 0.0346 |
| +7.35 | 0.0678 | 0.0341 |
| +7.60 | 0.0664 | 0.0339 |
| +7.85 | 0.0651 | 0.034 |
| +8.10 | 0.0642 | 0.0347 |
| +8.35 | 0.0637 | 0.0358 |
| +8.60 | 0.0634 | 0.037 |
| +8.85 | 0.0632 | 0.0386 |
| +9.10 | 0.0631 | 0.0415 |
| +9.35 | 0.0625 | 0.0459 |
| +9.60 | 0.0614 | 0.0509 |
| +9.85 | 0.0603 | 0.056 |
| +10.10 | 0.0597 | 0.0619 |
| +10.35 | 0.0594 | 0.0684 |
| +10.60 | 0.0591 | 0.0737 |
| +10.85 | 0.0592 | 0.0766 |
| +11.10 | 0.0597 | 0.0772 |
| +11.35 | 0.0605 | 0.0771 |
| +11.60 | 0.061 | 0.0769 |
| +11.85 | 0.0608 | 0.0767 |
| +12.10 | 0.06 | 0.0767 |
| +12.35 | 0.0592 | 0.0769 |
| +12.60 | 0.0589 | 0.0768 |
| +12.85 | 0.0594 | 0.076 |
| +13.10 | 0.0603 | 0.0739 |
| +13.35 | 0.061 | 0.0705 |
| +13.60 |  | 0.0666 |
| +13.85 |  | 0.0639 |
| +14.10 |  | 0.0639 |
| +14.35 |  | 0.066 |

#### Se

The curves' zero, the half height of SeO2's, lies at 311.37 eV on the scale with the file's constant. The cross-sections are in Mb per atom.

| Energy (eV) | KSe5Br3N4O3 (S44) | SeO2 | K2SeBr6 | Se |
| --- | --- | --- | --- | --- |
| -6.45 | 0.000778 | 0 | 0.000773 | 0.000864 |
| -6.20 | 0.000906 | 0 | 0.000867 | 0.001 |
| -5.95 | 0.00106 | 0 | 0.00096 | 0.00118 |
| -5.70 | 0.00127 | 0 | 0.00107 | 0.00139 |
| -5.45 | 0.00155 | 0.000263 | 0.00119 | 0.00168 |
| -5.20 | 0.00195 | 0.000343 | 0.00134 | 0.00207 |
| -4.95 | 0.00255 | 0.000576 | 0.00153 | 0.00262 |
| -4.70 | 0.00354 | 0.000718 | 0.00175 | 0.00346 |
| -4.45 | 0.00546 | 0.00082 | 0.00202 | 0.00487 |
| -4.20 | 0.00976 | 0.000915 | 0.00235 | 0.00738 |
| -3.95 | 0.0193 | 0.00102 | 0.00278 | 0.0122 |
| -3.70 | 0.0352 | 0.00128 | 0.00333 | 0.0229 |
| -3.45 | 0.0513 | 0.00149 | 0.00408 | 0.0455 |
| -3.20 | 0.058 | 0.0017 | 0.00511 | 0.0805 |
| -2.95 | 0.0551 | 0.00195 | 0.00661 | 0.111 |
| -2.70 | 0.0499 | 0.00225 | 0.00891 | 0.115 |
| -2.45 | 0.0469 | 0.00264 | 0.0128 | 0.0899 |
| -2.20 | 0.0446 | 0.00314 | 0.0202 | 0.0596 |
| -1.95 | 0.0434 | 0.00381 | 0.0371 | 0.0409 |
| -1.70 | 0.0472 | 0.00472 | 0.079 | 0.0323 |
| -1.45 | 0.0542 | 0.00602 | 0.165 | 0.0279 |
| -1.20 | 0.0571 | 0.00802 | 0.269 | 0.0244 |
| -0.95 | 0.0519 | 0.0114 | 0.302 | 0.0211 |
| -0.70 | 0.0407 | 0.0181 | 0.227 | 0.0181 |
| -0.45 | 0.0279 | 0.0336 | 0.122 | 0.0153 |
| -0.20 | 0.0185 | 0.0688 | 0.0569 | 0.0129 |
| +0.05 | 0.0149 | 0.127 | 0.0291 | 0.0105 |
| +0.30 | 0.016 | 0.183 | 0.019 | 0.00817 |
| +0.55 | 0.0194 | 0.206 | 0.0155 | 0.00587 |
| +0.80 | 0.0239 | 0.2 | 0.0136 | 0.00401 |
| +1.05 | 0.0294 | 0.171 | 0.011 | 0.0029 |
| +1.30 | 0.0353 | 0.122 | 0.00793 | 0.0025 |
| +1.55 | 0.0393 | 0.0849 | 0.00549 | 0.00268 |
| +1.80 | 0.0381 | 0.0826 | 0.00395 | 0.00353 |
| +2.05 | 0.0311 | 0.0974 | 0.00306 | 0.00522 |
| +2.30 | 0.0221 | 0.0937 | 0.00251 | 0.00773 |
| +2.55 | 0.0159 | 0.0656 | 0.00213 | 0.0106 |
| +2.80 | 0.0135 | 0.0377 | 0.00185 | 0.0125 |
| +3.05 | 0.013 | 0.024 | 0.00164 | 0.0126 |
| +3.30 | 0.0128 | 0.0204 | 0.00147 | 0.0117 |
| +3.55 | 0.0126 | 0.0204 | 0.00134 | 0.0114 |
| +3.80 | 0.0128 | 0.0207 | 0.00125 | 0.0123 |
| +4.05 | 0.0133 | 0.0199 | 0.0012 | 0.0142 |
| +4.30 | 0.014 | 0.018 | 0.00119 | 0.0162 |
| +4.55 | 0.0147 | 0.0159 | 0.00119 | 0.0176 |
| +4.80 | 0.0153 | 0.0145 | 0.00121 | 0.0182 |
| +5.05 | 0.0157 | 0.0138 | 0.00101 | 0.0188 |
| +5.30 | 0.0163 | 0.0133 | 0.00138 | 0.0194 |
| +5.55 | 0.0171 | 0.0126 | 0.00203 | 0.0198 |
| +5.80 | 0.0178 | 0.0117 | 0.00294 | 0.0195 |
| +6.05 | 0.0182 | 0.0107 | 0.00402 | 0.0186 |
| +6.30 | 0.0184 | 0.01 | 0.00505 | 0.0177 |
| +6.55 | 0.0186 | 0.00947 | 0.00572 | 0.0173 |
| +6.80 | 0.0187 | 0.00872 | 0.00597 | 0.0174 |
| +7.05 | 0.0189 | 0.00734 | 0.00614 | 0.0179 |
| +7.30 | 0.0193 | 0.00641 | 0.00663 | 0.0184 |
| +7.55 | 0.0196 | 0.00616 | 0.00763 | 0.0188 |
| +7.80 | 0.0198 | 0.00597 | 0.00891 | 0.0189 |
| +8.05 | 0.0197 | 0.00562 | 0.00986 | 0.0184 |
| +8.30 | 0.0195 | 0.00565 | 0.0101 | 0.0176 |
| +8.55 | 0.0194 | 0.00697 | 0.00964 | 0.0171 |
| +8.80 | 0.0196 | 0.00952 | 0.00913 | 0.0173 |
| +9.05 | 0.0197 | 0.0122 | 0.0091 | 0.0181 |
| +9.30 | 0.0197 | 0.0132 | 0.0098 | 0.0193 |
| +9.55 | 0.0198 | 0.0128 | 0.0113 | 0.0207 |
| +9.80 | 0.02 | 0.0132 | 0.0135 | 0.0217 |
| +10.05 | 0.0203 | 0.0152 | 0.0159 | 0.0216 |
| +10.30 | 0.0203 | 0.0181 | 0.0175 | 0.0208 |
| +10.55 | 0.02 | 0.0199 | 0.0182 | 0.0201 |
| +10.80 | 0.0195 | 0.0199 | 0.0185 | 0.0201 |
| +11.05 | 0.0191 | 0.0196 | 0.0188 | 0.0205 |
| +11.30 | 0.0188 | 0.0208 | 0.0189 | 0.0212 |
| +11.55 | 0.0186 | 0.0237 | 0.0188 | 0.0221 |
| +11.80 | 0.0185 | 0.0272 | 0.0187 | 0.0227 |
| +12.05 | 0.0186 | 0.0289 | 0.0187 | 0.0224 |
| +12.30 | 0.0189 | 0.0277 | 0.019 | 0.0217 |
| +12.55 | 0.0191 | 0.0251 | 0.0199 | 0.0213 |
| +12.80 | 0.0194 | 0.023 | 0.021 | 0.0213 |
| +13.05 | 0.0197 | 0.022 | 0.0213 | 0.0211 |
| +13.30 | 0.0201 | 0.021 | 0.0208 | 0.0208 |
| +13.55 | 0.0204 | 0.0201 | 0.0205 | 0.0204 |
| +13.80 | 0.0206 | 0.0196 | 0.0211 | 0.0196 |
| +14.05 | 0.0208 | 0.0196 | 0.0221 | 0.0189 |
| +14.30 | 0.0209 | 0.0198 | 0.0233 | 0.0187 |
| +14.55 | 0.0209 | 0.0205 | 0.0241 | 0.0191 |
| +14.80 | 0.021 | 0.0219 | 0.0242 | 0.0194 |
| +15.05 | 0.0212 | 0.0236 | 0.0237 | 0.0193 |
| +15.30 | 0.0213 | 0.025 | 0.0234 | 0.0189 |
| +15.55 |  | 0.026 | 0.0235 | 0.0184 |
| +15.80 |  | 0.0267 | 0.0234 | 0.0179 |
| +16.05 |  | 0.0274 | 0.0229 |  |
| +16.30 |  | 0.028 | 0.0218 |  |
| +16.55 |  | 0.0287 | 0.0201 |  |
| +16.80 |  | 0.0296 | 0.0181 |  |
| +17.05 |  | 0.0307 | 0.0164 |  |
| +17.30 |  | 0.0316 | 0.0154 |  |
| +17.55 |  | 0.032 | 0.015 |  |
| +17.80 |  | 0.0316 | 0.0151 |  |
| +18.05 |  | 0.0305 |  |  |
| +18.30 |  | 0.0289 |  |  |
| +18.55 |  | 0.0267 |  |  |
| +18.80 |  | 0.0236 |  |  |
| +19.05 |  | 0.0207 |  |  |

#### Br

The curves' zero, the half height of K2SeBr6's, lies at 293.43 eV on the scale with the file's constant. The cross-sections are in Mb per atom.

| Energy (eV) | KSe5Br3N4O3 (S44) | K2SeBr6 |
| --- | --- | --- |
| -2.80 | 0.00024 | 0.000197 |
| -2.55 | 0.000283 | 0.000232 |
| -2.30 | 0.000338 | 0.000277 |
| -2.05 | 0.000409 | 0.000337 |
| -1.80 | 0.000505 | 0.00042 |
| -1.55 | 0.000641 | 0.000537 |
| -1.30 | 0.000845 | 0.000716 |
| -1.05 | 0.00117 | 0.00101 |
| -0.80 | 0.00176 | 0.00156 |
| -0.55 | 0.00302 | 0.00277 |
| -0.30 | 0.00594 | 0.0058 |
| -0.05 | 0.0121 | 0.0123 |
| +0.20 | 0.0214 | 0.021 |
| +0.45 | 0.0295 | 0.025 |
| +0.70 | 0.0295 | 0.02 |
| +0.95 | 0.0211 | 0.0117 |
| +1.20 | 0.0117 | 0.0065 |
| +1.45 | 0.00646 | 0.0047 |
| +1.70 | 0.00445 | 0.00419 |
| +1.95 | 0.00388 | 0.0036 |
| +2.20 | 0.00388 | 0.00268 |
| +2.45 | 0.00397 | 0.00179 |
| +2.70 | 0.00393 | 0.00118 |
| +2.95 | 0.0039 | 0.00088 |
| +3.20 | 0.00404 | 0.000756 |
| +3.45 | 0.00424 | 0.000721 |
| +3.70 | 0.00445 | 0.000737 |
| +3.95 | 0.00496 | 0.000795 |
| +4.20 | 0.00596 | 0.000907 |
| +4.45 | 0.00698 | 0.00111 |
| +4.70 | 0.00718 | 0.00145 |
| +4.95 | 0.00626 | 0.002 |
| +5.20 | 0.00483 | 0.0029 |
| +5.45 | 0.00373 | 0.00448 |
| +5.70 | 0.00326 | 0.00716 |
| +5.95 | 0.00337 | 0.011 |
| +6.20 | 0.00407 | 0.0157 |
| +6.45 | 0.00558 | 0.0203 |
| +6.70 | 0.008 | 0.0233 |
| +6.95 | 0.0112 | 0.0242 |
| +7.20 | 0.0145 | 0.0242 |
| +7.45 | 0.0174 | 0.0245 |
| +7.70 | 0.0198 | 0.0252 |
| +7.95 | 0.0217 | 0.0261 |
| +8.20 | 0.0229 | 0.0269 |
| +8.45 | 0.0233 | 0.0277 |
| +8.70 | 0.0232 | 0.0277 |
| +8.95 | 0.0228 | 0.0265 |
| +9.20 | 0.022 | 0.0241 |
| +9.45 | 0.0212 | 0.0214 |
| +9.70 | 0.0204 | 0.019 |
| +9.95 | 0.0197 | 0.0171 |
| +10.20 | 0.0189 | 0.0157 |
| +10.45 | 0.0181 | 0.0149 |
| +10.70 | 0.0172 | 0.0145 |
| +10.95 | 0.0164 | 0.0144 |
| +11.20 | 0.0158 | 0.0142 |
| +11.45 | 0.0154 | 0.014 |
| +11.70 | 0.0153 | 0.0139 |
| +11.95 | 0.0157 | 0.0139 |
| +12.20 | 0.0164 | 0.0139 |
| +12.45 | 0.0171 | 0.0139 |
| +12.70 | 0.0176 | 0.0137 |
| +12.95 | 0.0179 | 0.0132 |
| +13.20 | 0.018 | 0.0129 |
| +13.45 | 0.0181 | 0.0127 |
| +13.70 | 0.0181 | 0.0129 |
| +13.95 | 0.018 | 0.0133 |
| +14.20 | 0.0179 | 0.0138 |
| +14.45 | 0.018 | 0.0144 |
| +14.70 | 0.0179 | 0.0148 |
| +14.95 | 0.0179 | 0.0151 |
| +15.20 | 0.018 | 0.0152 |
| +15.45 | 0.0182 | 0.0152 |
| +15.70 | 0.0182 | 0.0153 |
| +15.95 | 0.018 | 0.0155 |
| +16.20 | 0.0177 | 0.0158 |
| +16.45 | 0.0175 | 0.0162 |
| +16.70 | 0.0174 | 0.0164 |
| +16.95 | 0.0172 | 0.0165 |
| +17.20 | 0.0171 | 0.0166 |
| +17.45 | 0.017 | 0.0167 |
| +17.70 | 0.017 | 0.0169 |
| +17.95 | 0.0171 | 0.0171 |
| +18.20 | 0.0169 | 0.0177 |
| +18.45 | 0.0167 | 0.0185 |
| +18.70 | 0.0166 | 0.0193 |
| +18.95 | 0.0164 | 0.0201 |
| +19.20 |  | 0.0205 |

| Element | Phase | Fitted shift (eV) | The fit's uncertainty (eV) | Difference of image energies (eV) |
| --- | --- | --- | --- | --- |
| N | KSe5Br3N4O3 (S44) | +2.27 | 0.02 | 0.86 |

| Element | Phase | Reference | Up to five most prominent maxima, in eV (height in Mb) | Misfit to the reference (%) | Shift that aligns them (eV) |
| --- | --- | --- | --- | --- | --- |
| N | KSe5Br3N4O3 (S44) | N2 | +2.7 (9.51), +20.4 (1.54) | 8.5 | +2.27 ± 0.86 |
| N | N2 | N2 | +0.4 (11.6), +18.5 (2.04) | the reference |  |
| O | KSe5Br3N4O3 (S44) | SeO2 | -1.6 (0.501), +0.4 (1.62), +6.4 (0.694) | 34.1 | shapes differ |
| O | SeO2 | SeO2 | +0.7 (2.14), +9.3 (0.794) | the reference |  |
| K | KSe5Br3N4O3 (S44) | K2SeBr6 | +1.6 (0.098), +4.7 (0.0877) | 38.8 | shapes differ |
| K | K2SeBr6 | K2SeBr6 | +0.7 (0.172), +3.6 (0.0899), +11.1 (0.0772) | the reference |  |
| Se | KSe5Br3N4O3 (S44) | SeO2 | -3.2 (0.058), -1.2 (0.0571), +1.6 (0.0396), +10.2 (0.0203) | 51.9 | shapes differ |
| Se | SeO2 | SeO2 | +0.6 (0.207), +2.1 (0.0995), +12.0 (0.0289), +17.5 (0.032) | the reference |  |
| Se | K2SeBr6 | SeO2 | -1.0 (0.305), +14.7 (0.0242) | 39.1 | shapes differ |
| Se | Se | SeO2 | -2.8 (0.117), +11.8 (0.0227) | 30.1 | shapes differ |
| Br | KSe5Br3N4O3 (S44) | K2SeBr6 | +0.5 (0.0308), +4.6 (0.00724), +8.5 (0.0233), +15.5 (0.0183) | 30.3 | shapes differ |
| Br | K2SeBr6 | K2SeBr6 | +0.4 (0.025), +8.6 (0.0278) | the reference |  |

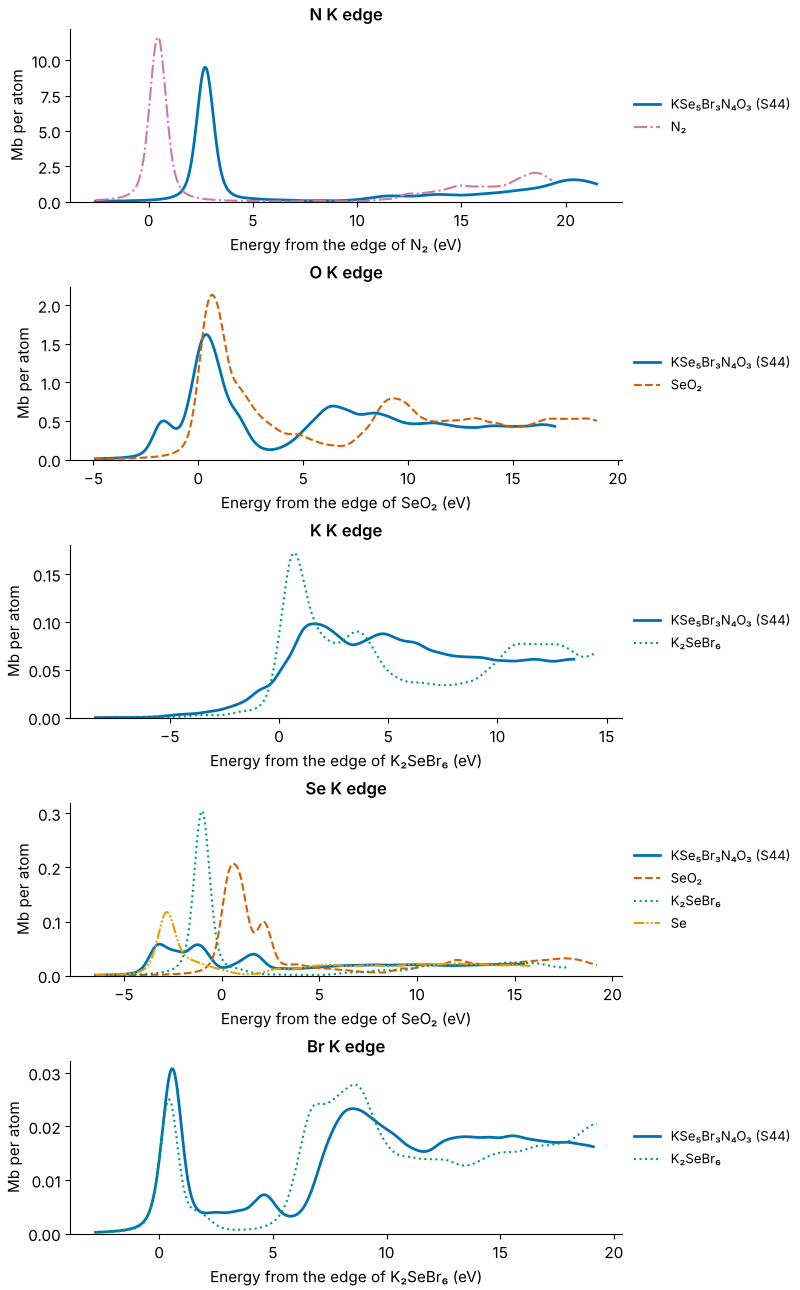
The K edges of a powder of KSe5Br3N4O3 (S44) and of its competing phases, with a whole core hole, in r²SCAN. Lines are broadened by a Gaussian of 0.7 eV and a Lorentzian of 0.4 eV. The hole's lifetime isn't included, and would blur a heavy element's edge much more.

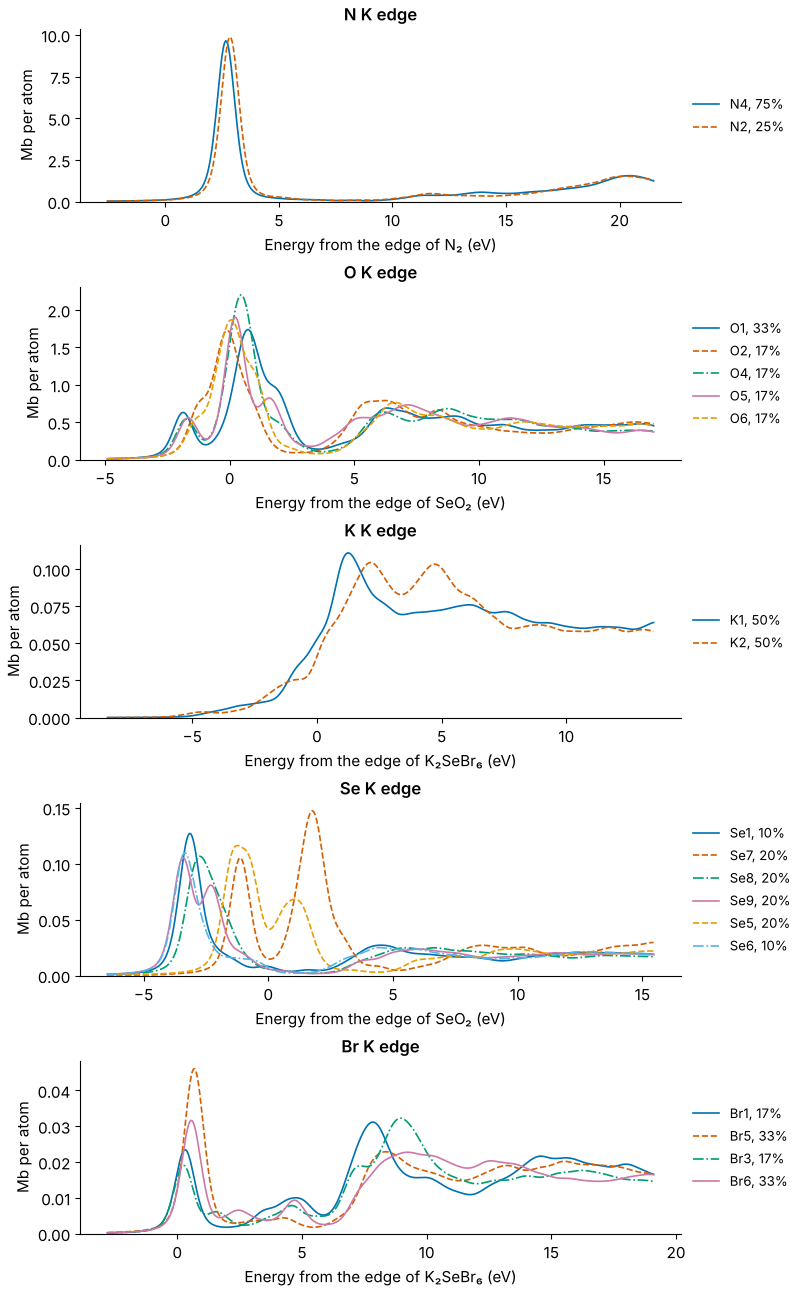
The K edges of single sites of KSe5Br3N4O3 (S44), each with the share of the element's atoms that it stands for.


Each is the whole time from the start to the converged result. Like runs can differ several times over from one machine to another.

```
```

## Surface energies, cleavage and equilibrium shape of KSe₅Br₃N₄O₃, polymorph S44

### Set-up

The slabs are cut from polymorph S44, as DFT relaxed it. Miller indices refer to the conventional P1 cell with a = 6.642, b = 10.200 and c = 13.234 Å, α = 74.5°, β = 82.5° and γ = 71.9°.

A face's energy γ is what it costs to make a unit of its area, found from a slab with two faces: γ = (E_slab − N e_crystal)/2A, where the slab has N atoms and A is the area of one side. It sets which faces a crystal shows, where it cleaves, and how much small particles or thin films pay for their surface.

The many faces and cuts are ranked first in PET-MAD, an open machine-learned potential trained on r²SCAN, with the D3 dispersion correction added. The faces tried are the lattice's densest planes and those whose planes of atoms lie furthest apart. Each is cut between every two planes of atoms, through a plane whose atoms can be shared between the two sides, and along the path that breaks the weakest bonds, which needn't be flat. Every slab has the crystal's own composition. The lowest cuts are relaxed with their middle held, first in their own symmetry and then after a random shake of 0.1 Å.

### The ranking in PET-MAD

| Face | Spacing of lattice planes (Å) | Widest empty space between planes of atoms (Å) | Faces of its kind, with their opposites |
| --- | --- | --- | --- |
| (001) | 12.74 | 1.53 | 2 |
| (010) | 9.41 | 0.69 | 2 |
| (011) | 8.62 | 1.18 | 2 |
| (0 1 −1) | 6.83 | 0.70 | 2 |
| (100) | 6.31 | 0.65 | 2 |
| (110) | 6.12 | 0.54 | 2 |
| (111) | 6.02 | 1.15 | 2 |
| (012) | 5.98 | 0.90 | 2 |
| (101) | 5.77 | 0.49 | 2 |
| (1 0 −1) | 5.54 | 0.85 | 2 |

For the cuts that were relaxed the program returned the following, with energies in J/m². Each relaxation has at most 90 steps, and a shake is kept only if it gains over 0.02 J/m² and 4%. A result is rejected if an atom moves over 3 Å, atoms come too close, the slab swells by 2.4 Å or its surface energy falls below −0.03 J/m², which may also drop a real reconstruction. Broken bonds are counted for one surface cell, whose area is given. A bond's cutoff is put in the widest gap among that pair's distances in the crystal, between 1.15 and 1.4 times the shortest, which gives 4.00 Å for K–Br, 3.83 Å for K–N, 3.33 Å for K–O, 1.40 Å for N–N, 3.01 Å for Se–Br, 2.09 Å for Se–O and 2.94 Å for Se–Se.

| Face | Atoms | Area (Å²) | Like sides | Broken bonds | Largest move (Å) | As cut | Relaxed | Shaken |
| --- | --- | --- | --- | --- | --- | --- | --- | --- |
| (001) | 64 | 64.4 | no | none | 1.71 | 0.063 | −0.025 | −0.030 |
| (001) | 64 | 64.4 | no | none | 1.25 | 0.066 | 0.004 (cut to 40 steps, as more were rejected) | rejected |
| (001) | 64 | 64.4 | no | 2 K–N | 1.26 | 0.081 | 0.017 (cut to 40 steps, as more were rejected) | rejected |
| (001) | 64 | 64.4 | no | none | 1.32 | 0.061 | 0.017 (cut to 40 steps, as more were rejected) | rejected |
| (010) | 64 | 87.2 | no | 1 K–N, 1 K–O, 1 K–Br | 1.53 | 0.159 | 0.071 | 0.070 |
| (011) | 64 | 95.1 | no | 1 K–O, 1 K–Br | 1.39 | 0.142 | 0.072 | 0.067 |
| (010) | 64 | 87.2 | no | 1 K–O, 1 K–Br | 1.58 | 0.154 | 0.075 | 0.066 |
| (012) | 64 | 137.1 | no | 1 K–Br, 1 K–O | 1.63 | 0.129 | 0.077 | 0.076 |
| (012) | 64 | 137.1 | no | 1 K–Br, 1 K–O | 1.77 | 0.127 | 0.080 | 0.079 |
| (012) | 64 | 137.1 | no | 1 K–Br, 1 K–O | 1.57 | 0.128 | 0.083 | 0.079 |
| (010) | 128 | 174.3 | no | 3 K–Br, 3 K–O, 1 K–N | 2.76 | 0.199 | 0.096 | rejected |
| (0 1 −1) | 64 | 120.2 | no | 1 K–O, 1 K–Br, 1 K–N | 1.61 | 0.145 | 0.109 | 0.108 |
| (012) | 64 | 137.1 | no | 3 K–O, 2 K–Br | 2.65 | 0.199 | 0.114 | 0.110 |
| (011) | 128 | 190.3 | no | 1 K–Br, 1 Se–Br, 4 K–O | 1.43 | 0.226 | 0.115 | 0.100 |
| (111) | 64 | 136.3 | no | 2 K–Br, 4 K–O | 1.55 | 0.199 | 0.116 | 0.108 |
| (010) | 128 | 174.3 | no | 1 Se–Br, 2 K–N, 2 K–O, 2 K–Br | 1.80 | 0.258 | 0.117 | rejected |
| (011) | 64 | 95.1 | no | 2 K–O, 1 K–Br | 1.69 | 0.237 | 0.120 | 0.112 |
| (111) | 64 | 136.3 | no | 2 K–Br, 1 Se–Br, 1 K–N, 3 K–O | 1.89 | 0.241 | 0.125 | 0.119 |
| (101) | 64 | 142.2 | no | 1 Se–Br, 1 K–N, 2 K–Br, 3 K–O | 1.55 | 0.221 | 0.128 | 0.125 |
| (011) | 128 | 190.3 | no | 1 K–Br, 1 Se–Br, 4 K–O | 1.52 | 0.244 | 0.130 | 0.111 |
| (100) | 64 | 130.1 | no | 3 K–Br, 2 K–O | 1.67 | 0.223 | 0.131 | 0.129 |
| (101) | 64 | 142.2 | no | 2 K–Br, 4 K–O | 1.50 | 0.212 | 0.141 | 0.138 |
| (110) | 64 | 134.1 | no | 2 K–O, 3 K–Br | 2.41 | 0.265 | 0.145 | 0.140 |
| (012) | 128 | 274.2 | no | 1 Se–Br, 3 K–Br, 5 K–O, 1 K–N | 2.10 | 0.246 | 0.172 | 0.149 |
| (101) | 128 | 284.3 | no | 3 K–Br, 3 Se–Br, 2 K–N, 6 K–O | 1.54 | 0.265 | 0.150 | 0.141 |
| (111) | 64 | 136.3 | no | 2 K–Br, 1 Se–Br, 3 K–O | 1.59 | 0.234 | 0.152 | rejected |
| (1 0 −1) | 64 | 148.1 | no | 1 Se–Br, 1 Se–Se, 3 K–O, 1 K–N, 2 K–Br | 2.05 | 0.419 | 0.154 | 0.147 |
| (110) | 64 | 134.1 | no | 2 K–Br, 4 K–O | 1.64 | 0.219 | 0.162 | 0.161 |
| (101) | 64 | 142.2 | no | 1 K–Br, 2 Se–Br, 1 K–N, 3 K–O | 1.57 | 0.310 | 0.163 | 0.155 |
| (101) | 64 | 142.2 | no | 3 K–Br, 2 K–O | 1.73 | 0.208 | 0.164 | 0.164 |
| (1 0 −1) | 64 | 148.1 | no | 2 K–O, 3 K–Br | 2.32 | 0.212 | 0.166 | 0.165 |
| (1 0 −1) | 64 | 148.1 | no | 2 K–O, 3 K–Br | 2.12 | 0.213 | 0.169 | 0.168 |
| (0 1 −1) | 64 | 120.2 | no | 3 K–O, 2 Se–Br, 1 K–N | 2.02 | 0.489 | 0.171 | 0.161 |
| (111) | 128 | 272.6 | no | 3 K–Br, 3 Se–Br, 6 K–O | 2.46 | 0.267 | 0.173 | 0.159 |
| (100) | 128 | 260.2 | no | 3 K–Br, 1 Se–Br, 6 K–O, 2 Se–Se | 2.43 | 0.421 | 0.202 | 0.178 |
| (111) | 64 | 136.3 | no | 3 K–Br, 2 K–O | 1.72 | 0.273 | 0.184 | rejected |
| (1 0 −1) | 64 | 148.1 | no | 3 K–Br, 2 K–O | 2.62 | 0.227 | 0.184 | 0.176 |
| (100) | 64 | 130.1 | no | 3 K–O, 2 K–Br, 1 Se–Br, 1 Se–Se | 2.47 | 0.355 | 0.236 | 0.188 |
| (1 0 −1) | 64 | 148.1 | no | 3 K–O, 1 K–N, 2 K–Br, 2 Se–Se | 2.54 | 0.425 | 0.202 | rejected |
| (100) | 64 | 130.1 | no | 3 K–O, 1 Se–Se, 2 K–Br | 2.01 | 0.357 | 0.211 | 0.199 |
| (1 0 −1) | 128 | 296.2 | no | 1 Se–Br, 3 Se–Se, 6 K–O, 2 K–N, 4 K–Br | 2.18 | 0.441 | 0.233 | 0.218 |
| (110) | 64 | 134.1 | no | 2 K–Br, 4 K–O, 1 K–N, 2 Se–Se | 2.31 | 0.496 | 0.279 | 0.235 |
| (110) | 64 | 134.1 | no | 2 K–O, 2 Se–Br, 1 K–Br | 2.70 | 0.490 | 0.242 | 0.238 |
| (0 1 −1) | 64 | 120.2 | no | 1 K–N, 1 Se–Se, 1 K–Br, 2 K–O, 1 Se–Br | 1.68 | 0.402 | 0.247 | 0.244 |
| (0 1 −1) | 128 | 240.3 | no | 3 K–Br, 3 Se–Br, 2 K–O, 2 Se–Se, 2 K–N | 2.60 | 0.486 | 0.251 | rejected |
| (110) | 64 | 134.1 | no | 4 K–Br, 3 K–O | 2.32 | 0.344 | 0.254 | 0.252 |
| (110) | 128 | 268.2 | no | 4 Se–Se, 4 K–Br, 8 K–O, 2 K–N | 2.69 | 0.499 | 0.290 | 0.266 |
| (0 1 −1) | 64 | 120.2 | no | 1 K–O, 1 Se–Se, 1 Se–Br, 1 K–Br, 1 K–N | 1.52 | 0.399 | 0.282 | 0.281 |

A face's best cut is its lowest, though a tie within 5% goes to one with like sides, and then to the one with fewest atoms.

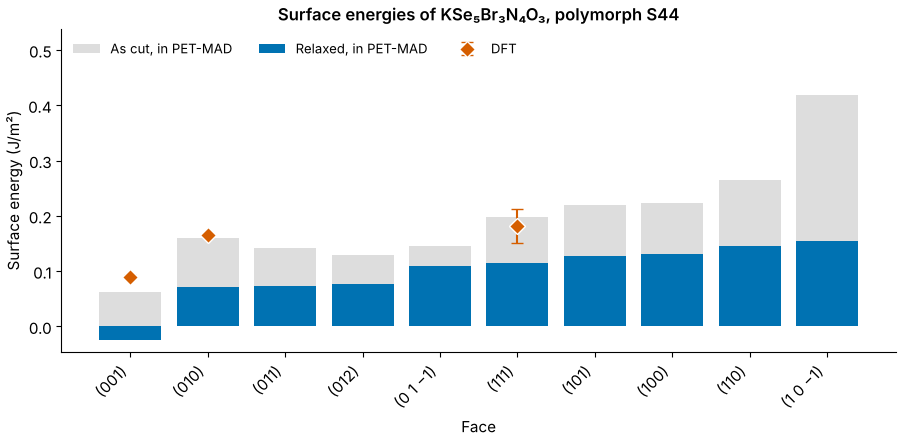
The energy of each face's best cut, before and after relaxing in PET-MAD, and in DFT for the faces that were run there, with their numerical errors where those are larger than the markers.

### Slabs in DFT

The faces (001), (010) and (111) are calculated in r²SCAN+rVV10, in VASP with a 600 eV cutoff. Each run starts from PET-MAD's slab. After each DFT point, the next geometry is the least of PET-MAD's energy with its slope corrected to DFT's forces, within 0.2 Å.

#### The (001) face

The slab has 64 atoms in 2 repeats of the crystal, and as cut is 25.3 Å thick between its outermost atoms, with 15.6 Å of vacuum. Its surface cell is 6.642 by 10.200 Å at 71.9°, with an area of 64.41 Å², and its k-mesh is 4×3×1. The cut breaks no bond of the crystal's first shells. For speed the projectors are applied in real space, here and in the crystal's run. Its two sides differ, so a dipole correction is applied, and the energy is the mean of the two. The 38 atoms nearest the middle are held.

The crystal itself is calculated first, in a cell with the same surface vectors and a 4×3×2 mesh, so that errors of the mesh cancel. VASP printed:

```
  FREE ENERGIE OF THE ION-ELECTRON SYSTEM (eV)
  ---------------------------------------------------
  free  energy   TOTEN  =      -357.15494729 eV

  energy  without entropy=     -357.15494729  energy(sigma->0) =     -357.15494729

 POSITION                                       TOTAL-FORCE (eV/Angst)
 -----------------------------------------------------------------------------------
      1.82703      4.75009      4.25131        -0.004702      0.005539      0.003958
      4.17232      7.74433      6.14383        -0.007012      0.005395      0.008691
      4.20801      8.09778      5.10540         0.004547     -0.005129     -0.001869
      2.76164      5.32546      4.21261         0.003129     -0.006910     -0.003088
      7.65296      9.54515      4.66565         0.007346     -0.003915     -0.021860
      5.49001      3.29034      5.96424        -0.003246     -0.000880      0.005607
      5.35274      3.29939      4.87564         0.002980     -0.001880     -0.008844
      8.01853      8.86898      3.88223        -0.008530      0.002715      0.023664
      5.87569      9.22805      9.17867        -0.017701      0.005287     -0.003494
      5.58537      5.46794     10.70126        -0.005317      0.005742      0.002450
      6.32625     11.46661      7.83861        -0.004174     -0.007587      0.000108
      7.61358      3.73164      8.83780         0.003773     -0.000567     -0.004199
      3.22482      4.92038      8.08898        -0.003724     -0.014529     -0.003567
      9.84090     12.05100     11.25542        -0.018249      0.011277      0.013358
      4.18907      7.10757      9.13868        -0.001959     -0.003435      0.000237
      5.04963      3.25871      9.00268        -0.000613     -0.001443      0.001126
      4.88432      9.37463     11.97373        -0.002943      0.008086     -0.017103
      6.58072      9.84508      7.82487        -0.017161     -0.008795      0.023093
      9.02240      7.24485      1.16238         0.019113     -0.007469      0.003367
      6.77180      7.55068      0.76437         0.019463      0.007857     -0.001438
      7.08034      5.08719     11.24748         0.022586      0.011581     -0.010983
      5.01873      1.52098      0.89481         0.015445      0.054119      0.033723
      1.81581      4.28486      7.53331         0.001536      0.021169     -0.030035
      3.72619      3.37176      1.47831        -0.000750     -0.042022     -0.015870
      1.55105      2.62099      1.37185        -0.017390      0.002590     -0.000809
      4.52915     11.35155     10.56979         0.010383     -0.011265     -0.000706
      7.12273      6.42950      7.12673        -0.008455      0.010102     -0.003150
      5.75947      6.08842      2.32988        -0.005081     -0.008031     -0.011884
      9.15417      9.85886      8.39597        -0.008802      0.002968      0.006223
      8.17518      7.27244     11.41692         0.006516     -0.017896      0.009057
      1.40149      1.23765      3.27916         0.005322      0.007533     -0.010802
      3.10547      3.04350     11.63171         0.013669     -0.020204      0.015038
 -----------------------------------------------------------------------------------
    total drift:                                0.016560      0.027968      0.002653
```

Its 32 atoms have −357.1549 eV, or −11.16109 eV each, and its largest force is 0.066 eV/Å. Those leftover forces are taken off the slab's, and the work that they do is added back to its energy, so that only the face moves the atoms.

The slab's point 1:

```
       N       E                     dE             d eps       ncg     rms          rms(c)
DAV:   1    -0.713502800149E+03   -0.71350E+03   -0.82853E+00  4648   0.138E+01    0.244E+00
DAV:   2    -0.713505625062E+03   -0.28249E-02   -0.18026E+00  5304   0.336E+00    0.202E+00
DAV:   3    -0.713500298515E+03    0.53265E-02   -0.14328E-01  5704   0.113E+00    0.162E+00
DAV:   4    -0.713481245190E+03    0.19053E-01   -0.85067E-02  5528   0.941E-01    0.459E-01
DAV:   5    -0.713483020901E+03   -0.17757E-02   -0.30808E-02  5640   0.427E-01    0.286E-01
DAV:   6    -0.713481455757E+03    0.15651E-02   -0.30232E-03  6216   0.208E-01    0.200E-01
DAV:   7    -0.713480628975E+03    0.82678E-03   -0.95248E-04  5192   0.106E-01    0.114E-01
DAV:   8    -0.713479823422E+03    0.80555E-03   -0.74303E-04  5768   0.107E-01    0.411E-02
DAV:   9    -0.713479504561E+03    0.31886E-03   -0.42920E-04  5504   0.806E-02    0.258E-02
DAV:  10    -0.713479421927E+03    0.82634E-04   -0.20451E-04  4976   0.406E-02    0.242E-02
DAV:  11    -0.713479334135E+03    0.87792E-04   -0.52223E-05  4008   0.475E-02    0.191E-02
DAV:  12    -0.713479241223E+03    0.92912E-04   -0.23895E-04  4600   0.791E-02    0.160E-02
DAV:  13    -0.713479263072E+03   -0.21850E-04   -0.17921E-04  4880   0.304E-02    0.137E-02
DAV:  14    -0.713479283625E+03   -0.20552E-04   -0.11995E-05  2912   0.206E-02    0.106E-02
DAV:  15    -0.713479363493E+03   -0.79869E-04   -0.13078E-04  4080   0.608E-02    0.804E-03
DAV:  16    -0.713479411876E+03   -0.48383E-04   -0.10695E-04  4832   0.271E-02    0.611E-03
DAV:  17    -0.713479437261E+03   -0.25385E-04   -0.13601E-05  2872   0.142E-02    0.499E-03
DAV:  18    -0.713479492374E+03   -0.55113E-04   -0.16837E-05  3016   0.207E-02    0.348E-03
DAV:  19    -0.713479523749E+03   -0.31374E-04   -0.16526E-05  3200   0.142E-02    0.325E-03
DAV:  20    -0.713479543791E+03   -0.20043E-04   -0.73521E-06  2656   0.124E-02    0.241E-03
DAV:  21    -0.713479589854E+03   -0.46063E-04   -0.10909E-05  2792   0.117E-02    0.206E-03
DAV:  22    -0.713479611163E+03   -0.21309E-04   -0.62834E-06  2840   0.109E-02    0.233E-03
DAV:  23    -0.713479628457E+03   -0.17294E-04   -0.45616E-06  2720   0.863E-03
   1 F= -.71347963E+03 E0= -.71347963E+03  d E =-.504617E-12

  FREE ENERGIE OF THE ION-ELECTRON SYSTEM (eV)
  ---------------------------------------------------
  free  energy   TOTEN  =      -713.47962846 eV

  energy  without entropy=     -713.47962846  energy(sigma->0) =     -713.47962846

 dipolmoment           0.000000      0.000000      0.425522 electrons x Angstroem

 POSITION                                       TOTAL-FORCE (eV/Angst)
 -----------------------------------------------------------------------------------
      4.81711      2.63444      8.52128        -0.499006     -0.389823     -0.710469
      4.23656      8.27881      7.57222         0.658251      0.206407     -0.035643
      5.45761      3.16022      9.23112         0.538890      0.400428      0.397968
      3.19582      7.97036      7.69999        -0.643558     -0.197155      0.069394
      6.57509      2.32093     19.52469        -0.007621     -0.000445      0.023160
      4.47962      8.47518     19.85507         0.000129     -0.011806     -0.006515
      3.54501      7.89981     19.89377         0.001408      0.010863      0.003240
      6.20953      2.99710     20.30811         0.008569     -0.001417     -0.025080
      7.07071      6.44911     20.51810         0.000951     -0.002127     -0.003880
      2.76457      1.54972     20.74786         0.006296     -0.002302      0.005452
      7.20799      6.44006     21.60670        -0.005090      0.000554     -0.000373
      2.72889      1.19627     21.78629        -0.008480      0.006184     -0.000119
      8.36000      5.60675     33.88997         0.369308     -0.527728      0.273953
      3.43753      2.17655     32.63145         0.199028     -0.130535     -0.754407
      3.09909      2.27961     33.66452        -0.267463      0.079668      0.813533
      7.78686      6.41558     33.43018        -0.341848      0.524498     -0.314739
      3.16937      1.75141     10.89330        -0.014281     -0.004961     -0.031941
      3.18067      4.93092     10.95746        -0.023373     -0.018625     -0.037846
      7.58463      3.74035     11.72275         0.030962     -0.004395     -0.086374
      5.91143      9.13860     12.07335         0.006321     -0.012494     -0.021796
      5.58537      5.46794     13.60562        -0.066942      0.048226     -0.004250
      6.67948      2.35323     14.15977        -0.015591     -0.006587      0.019108
      4.88281      4.91856     23.48107        -0.001096      0.025654     -0.033750
      4.94280      8.07011     23.73144        -0.002811     -0.011193     -0.046116
      2.68948      6.88136     24.48026         0.038324      0.019935     -0.124700
      4.43225      2.68000     24.82113         0.003808      0.005014     -0.071826
      7.30335      8.61767     26.34372        -0.065416      0.020135     -0.072013
      8.39746      5.50295     26.89787         0.025992     -0.021721     -0.038654
      5.01636      3.26810     12.03548         0.026624      0.011282     -0.004278
      4.19632      7.07785     12.00610         0.000629      0.004009      0.060062
      6.76761      6.40843     24.64514        -0.000319      0.001385      0.055429
      2.74563      0.55951     24.78113         0.000712     -0.008823      0.056538
      1.77201      4.28797     10.40458        -0.062119      0.022254      0.103413
      3.43370      0.13790     10.75027        -0.032534     -0.009535      0.088251
      1.36773      1.65378     13.47415         0.052810     -0.068872     -0.032971
      7.08034      5.08719     14.15184         0.111672      0.045311      0.065506
      4.88431      9.37463     14.87809        -0.015653     -0.013341     -0.014585
      5.32836      1.00263     16.40683        -0.003115     -0.058997      0.036277
      6.73671      4.67070     16.53726         0.024477      0.083592      0.005181
      0.93688      0.69680     16.80484        -0.004466      0.013697      0.016460
      3.26903      5.77071     17.01431        -0.044069     -0.074137      0.042038
      5.44417      6.52148     17.12077         0.018614     -0.036533      0.015152
      3.53379      7.43458     23.17576        -0.011464     -0.027831      0.102711
      5.13728      3.29702     23.46733         0.005503     -0.029421      0.063244
      3.08571      4.80350     26.21225         0.032337      0.009476      0.088183
      8.79832      8.23691     26.88994        -0.031774      0.030291      0.186796
      3.46822      2.83189     27.61714        -0.001428      0.052030      0.047787
      7.09930      4.13543     29.20526        -0.018505     -0.005569      0.040052
      8.44725      7.79308     29.27530         0.043117      0.075873     -0.007235
      2.70625      3.85348     29.56103         0.012995     -0.030266     -0.078947
      4.97459      8.91225     29.84288        -0.050102      0.013278      0.051016
      7.15267      9.64130     29.89450         0.010679     -0.042957     -0.000655
      7.00951      6.38667      9.94781         0.029104     -0.000299      0.012802
      6.02932      0.13525     11.25095        -0.010854     -0.002772      0.036020
      8.17518      7.27244     14.32128        -0.000527     -0.023616     -0.007857
      3.10547      3.04350     14.53607        -0.080000     -0.001286      0.121240
      7.47745      9.23814     17.97234         0.004751      0.018046     -0.051510
      3.11947      4.38737     18.92162         0.017765      0.022192     -0.052431
      8.84071      9.57922     22.76919        -0.011398      0.021769     -0.029320
      7.71073      3.31080     24.03843        -0.022925     -0.001501     -0.038060
      6.73174      0.72439     27.05938         0.008053     -0.045683      0.008425
      4.82345      6.19322     27.27417         0.035630     -0.017031     -0.009929
      6.12890      2.57389     30.69175         0.002510      0.027629     -0.027651
      4.64532      7.88291     31.94558         0.037611      0.042102     -0.132470
 -----------------------------------------------------------------------------------
    total drift:                                0.056014      0.025113     -0.037760
```

The slab's point 2, which is its lowest:

```
       N       E                     dE             d eps       ncg     rms          rms(c)
DAV:   1    -0.700869916059E+03   -0.70087E+03   -0.19351E+03  4572   0.104E+02    0.861E+00
DAV:   2    -0.713350419605E+03   -0.12481E+02   -0.11851E+02  5272   0.261E+01    0.663E+00
DAV:   3    -0.713798218696E+03   -0.44780E+00   -0.43037E+00  5912   0.596E+00    0.581E+00
DAV:   4    -0.713579854864E+03    0.21836E+00   -0.32912E-01  5548   0.166E+00    0.328E+00
DAV:   5    -0.713586806600E+03   -0.69517E-02   -0.48653E-01  5080   0.132E+00    0.101E+00
DAV:   6    -0.713575738311E+03    0.11068E-01   -0.76814E-02  5728   0.752E-01    0.463E-01
DAV:   7    -0.713576840845E+03   -0.11025E-02   -0.17687E-02  5296   0.292E-01    0.192E-01
DAV:   8    -0.713577525468E+03   -0.68462E-03   -0.28683E-03  6152   0.140E-01    0.834E-02
DAV:   9    -0.713577697898E+03   -0.17243E-03   -0.26612E-04  5304   0.567E-02    0.560E-02
DAV:  10    -0.713577735417E+03   -0.37519E-04   -0.20532E-04  4656   0.389E-02    0.210E-02
DAV:  11    -0.713577774885E+03   -0.39469E-04   -0.40001E-05  3984   0.183E-02    0.120E-02
DAV:  12    -0.713577818593E+03   -0.43708E-04   -0.10702E-05  2648   0.138E-02    0.738E-03
DAV:  13    -0.713577830010E+03   -0.11416E-04   -0.74014E-06  2792   0.109E-02
   1 F= -.71357783E+03 E0= -.71357783E+03  d E =-.768501E-30

  FREE ENERGIE OF THE ION-ELECTRON SYSTEM (eV)
  ---------------------------------------------------
  free  energy   TOTEN  =      -713.57783001 eV

  energy  without entropy=     -713.57783001  energy(sigma->0) =     -713.57783001

 dipolmoment           0.000000      0.000000      0.412932 electrons x Angstroem

 POSITION                                       TOTAL-FORCE (eV/Angst)
 -----------------------------------------------------------------------------------
      4.86558      2.63783      8.32128         0.067723      0.067566     -0.019752
      4.28825      8.33151      7.71942        -0.066171     -0.007159      0.055431
      5.53124      3.14405      9.03177        -0.062332     -0.075038     -0.111214
      3.24327      8.00909      7.81479         0.076207      0.016454     -0.014557
      6.57509      2.32093     19.52469        -0.007649     -0.000578      0.023923
      4.47962      8.47518     19.85507        -0.000406     -0.011487     -0.005401
      3.54501      7.89981     19.89377         0.001256      0.011270      0.004054
      6.20953      2.99710     20.30811         0.008227     -0.001485     -0.024377
      7.07071      6.44911     20.51810         0.000423     -0.001903     -0.003182
      2.76457      1.54972     20.74786         0.006037     -0.002012      0.006386
      7.20799      6.44006     21.60670        -0.005537      0.000936     -0.000429
      2.72889      1.19627     21.78629        -0.008776      0.006541     -0.000383
      8.45846      5.57798     33.75588        -0.024221      0.024361     -0.048017
      3.23753      2.01217     32.74556        -0.065120     -0.008721      0.122973
      2.89950      2.12845     33.78364         0.026908     -0.019436     -0.113542
      7.86774      6.38423     33.30263         0.053211     -0.033187      0.002070
      3.17840      1.75607     10.82583         0.014344      0.003215     -0.015449
      3.17106      4.95962     10.98284         0.016943      0.000744      0.010330
      7.58731      3.71956     11.71384        -0.014057     -0.016901      0.021501
      5.91577      9.17431     12.08026        -0.034686     -0.011230      0.009538
      5.58537      5.46794     13.60562        -0.045021      0.017475      0.017638
      6.67948      2.35323     14.15977        -0.010706      0.008246      0.005532
      4.88281      4.91856     23.48107        -0.001626      0.028593     -0.032790
      4.94280      8.07011     23.73144        -0.002801     -0.010496     -0.044642
      2.68948      6.88136     24.48026         0.040288      0.014916     -0.127198
      4.43225      2.68000     24.82113         0.006973      0.009945     -0.064505
      7.30335      8.61767     26.34372        -0.075394      0.022763     -0.077454
      8.39746      5.50295     26.89787         0.005525      0.016579     -0.062138
      5.02517      3.28454     11.97364        -0.010441      0.002862     -0.013002
      4.18847      7.10142     12.09859        -0.016430      0.001478     -0.007004
      6.76761      6.40843     24.64514         0.000746      0.002657      0.056568
      2.74563      0.55951     24.78113         0.003708     -0.007261      0.057335
      1.77100      4.31112     10.41597         0.050868      0.033200     -0.047915
      3.44732      0.13924     10.74496        -0.003238     -0.006168     -0.006994
      1.36773      1.65378     13.47415         0.036764     -0.048852     -0.039471
      7.08034      5.08719     14.15184         0.102597     -0.000741      0.053668
      4.88431      9.37463     14.87809        -0.003484     -0.000802      0.004181
      5.32836      1.00263     16.40683         0.000560     -0.055948      0.032160
      6.73671      4.67070     16.53726         0.027889      0.083144      0.000400
      0.93688      0.69680     16.80484        -0.012888      0.009178      0.018173
      3.26903      5.77071     17.01431        -0.045896     -0.074681      0.047165
      5.44417      6.52148     17.12077         0.020046     -0.036795      0.014657
      3.53379      7.43458     23.17576        -0.012056     -0.029794      0.101619
      5.13728      3.29702     23.46733        -0.001947     -0.035795      0.071976
      3.08571      4.80350     26.21225         0.001240     -0.002397      0.167569
      8.79832      8.23691     26.88994         0.003299      0.043708      0.096577
      3.44241      2.83865     27.64413         0.006212      0.006863      0.004843
      7.05424      4.16549     29.23572         0.046673     -0.008708     -0.001038
      8.46005      7.83398     29.26929         0.031253      0.024023      0.064840
      2.67028      3.87844     29.56999        -0.022931     -0.007134     -0.035874
      4.99703      8.99986     29.76725        -0.032521     -0.023960      0.002763
      7.18920      9.69772     29.87437        -0.007317     -0.020333      0.001538
      7.00068      6.40086     10.01567        -0.022812      0.020962      0.003653
      6.03253      0.14161     11.29223        -0.004434      0.008592      0.010320
      8.17518      7.27244     14.32128        -0.017671     -0.009037      0.011682
      3.10547      3.04350     14.53607        -0.031321     -0.001306      0.065800
      7.47745      9.23814     17.97234         0.003625      0.017220     -0.047585
      3.11947      4.38737     18.92162         0.017587      0.023818     -0.053188
      8.84071      9.57922     22.76919        -0.012002      0.022878     -0.026914
      7.71073      3.31080     24.03843        -0.019289     -0.000829     -0.036888
      6.73174      0.72439     27.05938         0.013938      0.009718     -0.028384
      4.82345      6.19322     27.27417         0.029538     -0.015224     -0.016097
      6.08427      2.66290     30.78266         0.001862      0.005769     -0.033755
      4.74698      7.77969     31.76379        -0.021285      0.019726     -0.007723
 -----------------------------------------------------------------------------------
    total drift:                                0.076203      0.010580     -0.038387
```

For each point the relaxation's driver returned the following. Its force is the largest on a free atom, after the crystal's are taken off.

| Point | Energy (eV) | Work added back (eV) | Largest force (eV/Å) | Surface energy (J/m²) | Expected further fall (J/m²) | Electronic cycles |
| --- | --- | --- | --- | --- | --- | --- |
| 1 | −713.4796 | −0.0041 | 0.951 | 0.1027 | 0.0109 | 23 |
| 2 | −713.5778 | −0.0068 | 0.150 | 0.0902 | 0.0034 | 13 |

At the lowest point, γ = (E_slab + W − N e_crystal)/2A = (−713.5778 + (−0.0068) − 64 × (−11.16109))/(2 × 64.41) = 0.00563 eV/Å², or 0.090 J/m². PET-MAD gave −0.025. The largest force on a held atom is 0.17 eV/Å. The relaxation ends here, since a further step is expected to gain under 0.004 J/m².

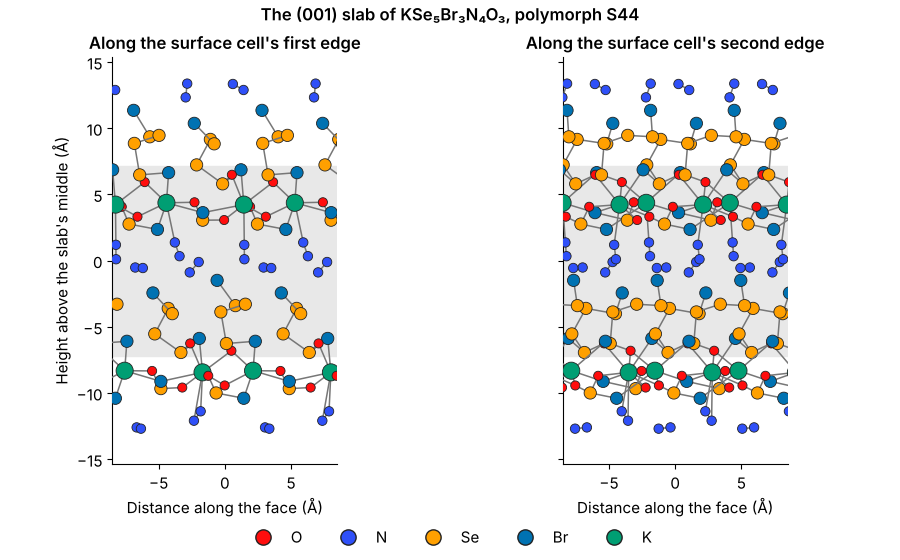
The (001) slab at its lowest point in DFT, seen edge on from two directions, with vacuum above and below. The grey band spans the atoms that were held where the crystal has them.

To test the mesh, the first point is run again on 5×4×1, with the crystal on 5×4×3. The crystal's energy and then the slab's:

```
  FREE ENERGIE OF THE ION-ELECTRON SYSTEM (eV)
  ---------------------------------------------------
  free  energy   TOTEN  =      -357.15494917 eV

  energy  without entropy=     -357.15494917  energy(sigma->0) =     -357.15494917

  FREE ENERGIE OF THE ION-ELECTRON SYSTEM (eV)
  ---------------------------------------------------
  free  energy   TOTEN  =      -713.47951702 eV

  energy  without entropy=     -713.47951702  energy(sigma->0) =     -713.47951702
```

With −0.0042 eV of work added back, they give 0.1027 J/m² against 0.1027, a change of 0.0000.

Once relaxed it has N outermost. The atom that moved most is N 15, by 1.60 Å. The atoms are numbered in the order of VASP's output. In the table x and y lie in the face and z is the height above the slab's middle, all in Å. The move is from the atom's place in the crystal, and a positive outward move is away from the middle. Neighbours are counted out to the bonds' cutoffs.

| Atom | x | y | z | Move | Outward | Neighbours in the crystal, as cut and relaxed |
| --- | --- | --- | --- | --- | --- | --- |
| N 1 | 4.866 | 2.638 | −12.092 | 0.984 | −0.541 | 1, 1, 2 |
| N 2 | 4.288 | 8.332 | −12.694 | 0.381 | +0.290 | 1, 1, 1 |
| N 3 | 5.531 | 3.144 | −11.381 | 0.223 | −0.163 | 2, 2, 2 |
| N 4 | 3.243 | 8.009 | −12.598 | 1.567 | +1.233 | 2, 2, 1 |
| N 5 | 6.575 | 2.321 | −0.888 | held |  | 1, 1, 1 |
| N 6 | 4.480 | 8.475 | −0.558 | held |  | 1, 1, 1 |
| N 7 | 3.545 | 7.900 | −0.519 | held |  | 1, 1, 1 |
| N 8 | 6.210 | 2.997 | −0.105 | held |  | 1, 1, 1 |
| N 9 | 7.071 | 6.449 | 0.105 | held |  | 1, 1, 1 |
| N 10 | 2.765 | 1.550 | 0.335 | held |  | 1, 1, 1 |
| N 11 | 7.208 | 6.440 | 1.194 | held |  | 2, 2, 2 |
| N 12 | 2.729 | 1.196 | 1.373 | held |  | 2, 2, 2 |
| N 13 | 8.458 | 5.578 | 13.343 | 1.506 | +1.493 | 1, 1, 1 |
| N 14 | 3.238 | 2.012 | 12.332 | 0.266 | +0.152 | 1, 1, 1 |
| N 15 | 2.900 | 2.128 | 13.371 | 1.602 | +1.152 | 1, 1, 1 |
| N 16 | 7.868 | 6.384 | 12.890 | 0.355 | +0.256 | 1, 1, 1 |
| O 17 | 3.178 | 1.756 | −9.587 | 0.085 | −0.083 | 2, 2, 2 |
| O 18 | 3.171 | 4.960 | −9.430 | 0.067 | +0.010 | 3, 3, 3 |
| O 19 | 7.587 | 3.720 | −8.699 | 0.040 | +0.028 | 2, 2, 2 |
| O 20 | 5.916 | 9.174 | −8.333 | 0.067 | +0.003 | 2, 2, 2 |
| O 21 | 5.585 | 5.468 | −6.807 | held |  | 3, 3, 3 |
| O 22 | 6.679 | 2.353 | −6.253 | held |  | 2, 2, 2 |
| O 23 | 4.883 | 4.919 | 3.068 | held |  | 2, 2, 2 |
| O 24 | 4.943 | 8.070 | 3.318 | held |  | 3, 3, 3 |
| O 25 | 2.689 | 6.881 | 4.067 | held |  | 2, 2, 2 |
| O 26 | 4.432 | 2.680 | 4.408 | held |  | 2, 2, 2 |
| O 27 | 7.303 | 8.618 | 5.931 | held |  | 3, 3, 3 |
| O 28 | 8.397 | 5.503 | 6.485 | held |  | 2, 2, 2 |
| K 29 | 5.025 | 3.285 | −8.439 | 0.076 | −0.067 | 8, 8, 9 |
| K 30 | 4.188 | 7.101 | −8.315 | 0.056 | −0.056 | 7, 7, 6 |
| K 31 | 6.768 | 6.408 | 4.232 | held |  | 8, 8, 8 |
| K 32 | 2.746 | 0.560 | 4.368 | held |  | 7, 7, 7 |
| Se 33 | 1.771 | 4.311 | −9.997 | 0.056 | +0.022 | 3, 3, 3 |
| Se 34 | 3.447 | 0.139 | −9.668 | 0.033 | −0.016 | 3, 3, 3 |
| Se 35 | 1.368 | 1.654 | −6.939 | held |  | 3, 3, 3 |
| Se 36 | 7.080 | 5.087 | −6.261 | held |  | 3, 3, 3 |
| Se 37 | 4.884 | 9.375 | −5.535 | held |  | 2, 2, 2 |
| Se 38 | 5.328 | 1.003 | −4.006 | held |  | 2, 2, 2 |
| Se 39 | 6.737 | 4.671 | −3.876 | held |  | 2, 2, 2 |
| Se 40 | 0.937 | 0.697 | −3.608 | held |  | 2, 2, 2 |
| Se 41 | 3.269 | 5.771 | −3.399 | held |  | 2, 2, 2 |
| Se 42 | 5.444 | 6.521 | −3.292 | held |  | 2, 2, 2 |
| Se 43 | 3.534 | 7.435 | 2.763 | held |  | 3, 3, 3 |
| Se 44 | 5.137 | 3.297 | 3.054 | held |  | 3, 3, 3 |
| Se 45 | 3.086 | 4.803 | 5.799 | held |  | 3, 3, 3 |
| Se 46 | 8.798 | 8.237 | 6.477 | held |  | 3, 3, 3 |
| Se 47 | 3.442 | 2.839 | 7.231 | 0.030 | +0.028 | 2, 2, 2 |
| Se 48 | 7.054 | 4.165 | 8.823 | 0.092 | +0.091 | 2, 2, 2 |
| Se 49 | 8.460 | 7.834 | 8.856 | 0.016 | −0.006 | 2, 2, 2 |
| Se 50 | 2.670 | 3.878 | 9.157 | 0.045 | +0.027 | 2, 2, 2 |
| Se 51 | 4.997 | 9.000 | 9.354 | 0.081 | +0.015 | 2, 2, 2 |
| Se 52 | 7.189 | 9.698 | 9.461 | 0.041 | +0.015 | 2, 2, 2 |
| Br 53 | 7.001 | 6.401 | −10.397 | 0.126 | +0.015 | 2, 2, 2 |
| Br 54 | 6.033 | 0.142 | −9.121 | 0.045 | +0.008 | 3, 3, 3 |
| Br 55 | 8.175 | 7.272 | −6.092 | held |  | 2, 2, 2 |
| Br 56 | 3.105 | 3.043 | −5.877 | held |  | 2, 2, 2 |
| Br 57 | 7.477 | 9.238 | −2.441 | held |  | 1, 1, 1 |
| Br 58 | 3.119 | 4.387 | −1.491 | held |  | 1, 1, 1 |
| Br 59 | 8.841 | 9.579 | 2.356 | held |  | 2, 2, 2 |
| Br 60 | 7.711 | 3.311 | 3.625 | held |  | 3, 3, 3 |
| Br 61 | 6.732 | 0.724 | 6.646 | held |  | 2, 2, 2 |
| Br 62 | 4.823 | 6.193 | 6.861 | held |  | 2, 2, 2 |
| Br 63 | 6.084 | 2.663 | 10.370 | 0.092 | +0.072 | 1, 1, 1 |
| Br 64 | 4.747 | 7.780 | 11.351 | 0.279 | +0.104 | 1, 1, 1 |

These are the cut slab's bonds that have an atom within 2 Å of the outermost ones, with the same pairs of atoms after relaxing.

| Bond | Count | Mean and range as cut (Å) | Relaxed (Å) |
| --- | --- | --- | --- |
| K–N | 2 | 3.066 (3.06 to 3.07) | 3.734 (2.99 to 4.48) |
| N–N | 4 | 1.098 (1.10) | 1.098 (1.10) |

The surface stress f is the face's pull on the crystal along it. VASP printed these stresses for the slab's lowest point and then for the crystal, where a negative one is tension. x and y are those of the coordinates above, in which the surface cell's edges are (6.642, 0.000) and (3.161, 9.698) Å.

```
  Direction    XX          YY          ZZ          XY          YZ          ZX
  in kB      -0.43757    -0.70460    -0.56398     0.21374    -0.24218    -0.04538

  Direction    XX          YY          ZZ          XY          YZ          ZX
  in kB      -0.45796    -1.34010    -1.05256    -0.06015    -0.06210    -0.08186
```

With the slab's cell of 2629.8 Å³, and the 1641.0 Å³ that its atoms fill in the crystal, f = −0.01 (σ_slab V_slab − σ_crystal V_crystal)/2A in N/m. So f_xx = −0.01 × (−0.438 × 2629.8 − (−0.458) × 1641.0)/(2 × 64.41) = 0.03 N/m, and likewise f_yy = −0.03 and f_xy = −0.05. Its principal values are −0.06 and 0.06 N/m. A positive value means that the face would shrink, and each is the mean of the slab's two sides.

At point 1, one step from the lowest, the slab's stress was:

```
  Direction    XX          YY          ZZ          XY          YZ          ZX
  in kB       0.51223    -0.27635     0.41510     0.44652     0.03586    -0.02088
```

That step changes a principal value by at most 0.18 N/m.

At the starting geometry the slab's stress and the crystal's on the finer mesh were:

```
  Direction    XX          YY          ZZ          XY          YZ          ZX
  in kB       0.49546    -0.28919     0.36276     0.44081     0.04011    -0.01284

  Direction    XX          YY          ZZ          XY          YZ          ZX
  in kB      -0.45679    -1.34077    -1.05385    -0.06039    -0.06259    -0.08148
```

There f_xx, f_yy and f_xy are −0.16, −0.11 and −0.10 N/m on the usual mesh, and −0.16, −0.11 and −0.10 on the finer. The largest change of a principal value is 0.00 N/m.

The error bar of this face's principal stresses, in N/m, is 0.184 for the last step and 0.004 for the mesh, which combine as √(0.184² + 0.004²) = 0.184. It leaves out the thickness and the held atoms.

By Tersoff and Hamann's rule, an STM's current follows the density of the states between the Fermi level and the bias, at the tip. The tip is set to follow the density that those states have on average 2.5 Å above the outermost atom, or 8 times their largest near 5 Å if that is more. From VASP's partial densities the program returned:

| States | Window on the slab's zero (eV) | Levels in it | Density followed (e/Å³) | Lowest and highest tip (Å) | Corrugation (Å) |
| --- | --- | --- | --- | --- | --- |
| filled | −2.27 to −1.76 | 15 | 1.15e−06 | −0.20 and 2.34 | at least 2.54 |

The tip is kept between −2.0 and 5 Å. An image that rests on few levels depends on the k-mesh. A crystal with a gap would have to be doped, or be a thin film on a conductor, to be imaged.

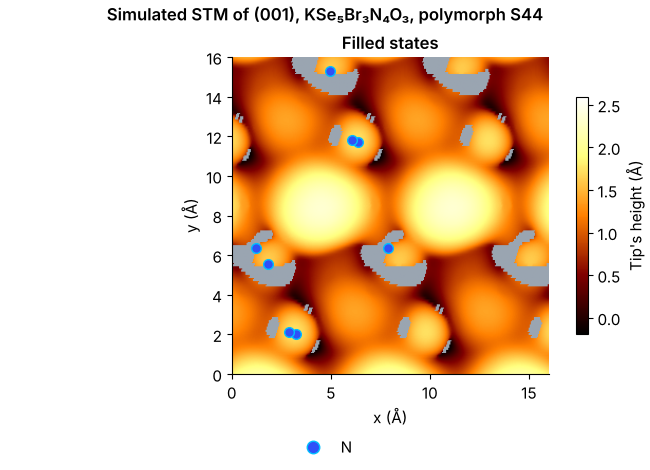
The (001) slab's upper side in a simulated constant-current STM, from its filled states within 0.5 eV of the gap. Heights are from the outermost atom, and the atoms within 1.2 Å of that are marked in the left half. In the grey areas the tip came within 1.5 Å of an atom, or within 0.15 Å of its lowest allowed height, before it reached that current, and gaps of under about 1 Å between such areas are grey too.

#### The (010) face

The slab has 64 atoms in 2 repeats of the crystal, and as cut is 18.2 Å thick between its outermost atoms, with 15.6 Å of vacuum. Its surface cell is 6.642 by 13.234 Å at 97.5°, with an area of 87.16 Å², and its k-mesh is 4×2×1. The cut breaks 1 K–N bond, 1 K–O bond and 1 K–Br bond in each surface cell. For speed the projectors are applied in real space, here and in the crystal's run. Its two sides differ, so a dipole correction is applied, and the energy is the mean of the two. The 25 atoms nearest the middle are held.

The crystal itself is calculated first, in a cell with the same surface vectors and a 4×2×3 mesh, so that errors of the mesh cancel. VASP printed:

```
  FREE ENERGIE OF THE ION-ELECTRON SYSTEM (eV)
  ---------------------------------------------------
  free  energy   TOTEN  =      -357.15490005 eV

  energy  without entropy=     -357.15490005  energy(sigma->0) =     -357.15490005

 POSITION                                       TOTAL-FORCE (eV/Angst)
 -----------------------------------------------------------------------------------
      1.55249      7.16520      7.30783        -0.006674     -0.006571      0.007123
      0.73637      6.93711      0.34600        -0.006533     -0.009697      0.004550
      0.77205      7.86035      0.93838         0.005001      0.003522     -0.003593
      2.48710      7.06466      7.87567         0.003144      0.003459     -0.007743
      4.21701      7.93981      2.44899         0.006968      0.020236      0.000082
      5.21547      5.85275      5.47959        -0.002833     -0.006345     -0.001246
      5.07820      6.90735      5.74968         0.001567      0.007103     -0.000513
      4.58257      8.86263      1.98064        -0.010126     -0.023383     -0.001790
      2.43973      3.63485      1.05787        -0.017007      0.000472      0.006315
      5.31083      0.73151      6.45646        -0.007951     -0.004310      0.005457
      2.89029      4.39839      3.55264        -0.003544      0.001449     -0.007421
      7.33904      2.95727      5.21822         0.003744      0.002854      0.001035
      2.95028      3.39885      6.55196        -0.003987      0.005482     -0.013534
      6.40494      0.94121      3.29979        -0.018976     -0.015147      0.007760
      3.91453      1.85484      8.42323        -0.001409      0.000892     -0.002676
      4.77509      2.91073      4.71954        -0.001243     -0.001640     -0.000897
      1.44836      0.88633      0.52924         0.002096     -0.015381      0.009384
      3.14476      4.80097      1.98182         0.018786     -0.000276      0.005646
     -1.05564     11.89282      1.05687         0.010933      0.010245      0.010806
      3.33584     12.20578      1.44929         0.008658      0.017175     -0.003473
      6.80580      0.29266      5.95572        -0.008676      0.029721      0.003747
      4.74419     11.19868      4.97882         0.019463     -0.056110      0.043032
      1.54127      4.09083      6.06839         0.009594     -0.007219      0.023467
      3.45165     10.18797      6.63542         0.010913      0.019889     -0.025884
      1.27651     10.47154      5.93216        -0.042403      0.026287     -0.008795
      1.09319      1.77469      2.78536         0.006497      0.025158     -0.007358
      6.84819      3.97072      8.24792         0.001214      0.003828     -0.006386
      5.48493      8.70920      9.06824         0.004728      0.013253      0.002382
      5.71821      4.24326      1.85811         0.000413     -0.020478      0.005873
      7.90064     -0.39638      8.03641         0.001426     -0.020916     -0.012502
      1.12695      8.95205      4.13143         0.007478     -0.002118     -0.010446
      2.83093      0.41022      3.87955         0.008741     -0.001436     -0.022402
 -----------------------------------------------------------------------------------
    total drift:                                0.034501      0.026898      0.009070
```

Its 32 atoms have −357.1549 eV, or −11.16109 eV each, and its largest force is 0.073 eV/Å. Those leftover forces are taken off the slab's, and the work that they do is added back to its energy, so that only the face moves the atoms.

The slab's point 1:

```
       N       E                     dE             d eps       ncg     rms          rms(c)
DAV:   1    -0.712991061495E+03   -0.71299E+03   -0.90383E+00  4072   0.151E+01    0.268E+00
DAV:   2    -0.712870657684E+03    0.12040E+00   -0.18752E+00  4416   0.423E+00    0.234E+00
DAV:   3    -0.712670317526E+03    0.20034E+00   -0.16169E-01  5216   0.231E+00    0.163E+00
DAV:   4    -0.712496157375E+03    0.17416E+00   -0.15801E-01  4552   0.237E+00    0.838E-01
DAV:   5    -0.712419275480E+03    0.76882E-01   -0.22845E-01  4768   0.183E+00    0.432E-01
DAV:   6    -0.712406628474E+03    0.12647E-01   -0.13253E-01  4496   0.880E-01    0.353E-01
DAV:   7    -0.712388894070E+03    0.17734E-01   -0.16738E-02  5040   0.622E-01    0.356E-01
DAV:   8    -0.712394579703E+03   -0.56856E-02   -0.12326E-02  4272   0.433E-01    0.208E-01
DAV:   9    -0.712386674705E+03    0.79050E-02   -0.75629E-03  4032   0.440E-01    0.325E-01
DAV:  10    -0.712385368582E+03    0.13061E-02   -0.80088E-03  4520   0.207E-01    0.100E-01
DAV:  11    -0.712386156794E+03   -0.78821E-03   -0.15924E-03  4456   0.139E-01    0.740E-02
DAV:  12    -0.712386955593E+03   -0.79880E-03   -0.55787E-04  4224   0.796E-02    0.583E-02
DAV:  13    -0.712387619921E+03   -0.66433E-03   -0.42636E-04  4312   0.712E-02    0.660E-02
DAV:  14    -0.712388315319E+03   -0.69540E-03   -0.31533E-04  3944   0.714E-02    0.669E-02
DAV:  15    -0.712388564247E+03   -0.24893E-03   -0.27979E-04  4216   0.490E-02    0.295E-02
DAV:  16    -0.712388930549E+03   -0.36630E-03   -0.11079E-04  3696   0.367E-02    0.286E-02
DAV:  17    -0.712389254189E+03   -0.32364E-03   -0.86627E-05  3528   0.264E-02    0.405E-02
DAV:  18    -0.712389412703E+03   -0.15851E-03   -0.40891E-05  2936   0.337E-02    0.306E-02
DAV:  19    -0.712389563608E+03   -0.15091E-03   -0.57416E-05  3296   0.284E-02    0.804E-03
DAV:  20    -0.712389655115E+03   -0.91506E-04   -0.21938E-05  2776   0.193E-02    0.177E-02
DAV:  21    -0.712389758194E+03   -0.10308E-03   -0.24261E-05  2680   0.188E-02    0.473E-03
DAV:  22    -0.712389794932E+03   -0.36738E-04   -0.97481E-06  2800   0.139E-02    0.596E-03
DAV:  23    -0.712389843525E+03   -0.48593E-04   -0.11965E-05  2384   0.126E-02    0.163E-03
DAV:  24    -0.712389866939E+03   -0.23413E-04   -0.80875E-06  2656   0.127E-02    0.319E-03
DAV:  25    -0.712389880124E+03   -0.13185E-04   -0.67992E-06  2408   0.980E-03
   1 F= -.71238988E+03 E0= -.71238774E+03  d E =-.428931E-02

  FREE ENERGIE OF THE ION-ELECTRON SYSTEM (eV)
  ---------------------------------------------------
  free  energy   TOTEN  =      -712.38988012 eV

  energy  without entropy=     -712.38559081  energy(sigma->0) =     -712.38773547

 dipolmoment           0.000000      0.000000     -1.201439 electrons x Angstroem

 POSITION                                       TOTAL-FORCE (eV/Angst)
 -----------------------------------------------------------------------------------
      3.87043      4.21289      8.15645        -0.676875     -0.087443     -0.373952
      4.84770      4.42040      8.59892         0.616094      0.158159      0.317266
      1.10784      5.07433      9.77133         0.362577     -0.016603     -0.685320
      0.62623      5.15229     10.74898        -0.295384      0.083361      0.730395
      1.73481      3.52491     13.60559        -0.018324      0.007710     -0.014897
      1.59754      4.57951     13.87568         0.012156     -0.021748      0.030678
      4.71391      4.83736     15.43383        -0.012187     -0.002224      0.017130
      5.64852      4.73682     16.00167         0.011760      0.009551     -0.004587
      0.41712      2.28143     17.88625        -0.007496     -0.008293      0.017411
      0.45281      3.20467     18.47863         0.006223      0.025213      0.007448
      4.26333      4.20695     19.52089        -0.007846     -0.015680     -0.002712
      3.89776      3.28413     19.98924         0.028555      0.008994     -0.010350
      4.84666      1.16514     23.06109        -0.009074     -0.076024      0.003034
      4.73488      2.22484     23.32029        -0.003887      0.048368     -0.023602
      1.77261      2.92740     26.21854        -0.466839      0.327685      0.310517
      2.55735      2.36233     25.70826         0.408439     -0.386511     -0.289545
      6.06654      0.18863      9.12783        -0.023302      0.016966      0.078030
      1.22293     11.57663     11.60504        -0.160140     -0.081224      0.181935
      6.22878      1.84817     11.19732        -0.025900     -0.024680      0.121417
      3.88054      0.64976     13.30446         0.064914      0.145281      0.150461
      0.11219     11.52541     14.58246        -0.010054      0.017815      0.123108
      6.11170      1.07101     14.67796         0.087432      0.028759      0.006969
      0.40251     12.10091     18.59812        -0.013905      0.000625      0.141292
      4.38414      9.39243     20.87904        -0.098982     -0.148768      0.227585
      0.83820     12.86535     21.09099        -0.026218     -0.032221      0.210379
     -1.37056     11.43828     22.95869         0.035749      0.109027      0.110458
      3.34530      9.07677     23.89304         0.053550     -0.020549      0.019607
      0.94689     11.78897     24.19748        -0.048582      0.049428      0.045197
      1.30193      0.57238     12.77524        -0.020485     -0.029577     -0.121703
     -1.28411     12.64873     16.54923        -0.006274      0.005820     -0.204512
      2.73456     11.39776     22.22460         0.000081      0.009313     -0.056273
      2.15497     10.26484     25.86891        -0.041237      0.001443     -0.015644
      2.75992     11.02603      8.80567        -0.055502     -0.068123      0.055827
      1.77249      9.05869      9.52234         0.090916      0.143948      0.039244
     -0.49508      9.46418      9.57255        -0.060988     -0.100874     -0.138696
     -0.07154      1.67526      9.60032        -0.095322      0.077810     -0.083939
      2.53181     12.29910     10.88900         0.087284      0.021260     -0.308081
      1.25483      8.85115     13.10659         0.069562      0.059655      0.024724
      4.43792      8.14370     14.05816        -0.156504     -0.084676     -0.023482
      1.60716     11.08655     14.08173        -0.087474      0.075097     -0.537652
      4.70269      1.76299     14.19440         0.008416     -0.150646     -0.326821
     -0.02901      7.86013     14.76143         0.026958     -0.079731      0.143313
     -0.58886      9.35238     18.06949        -0.021237     -0.004913      0.063888
      5.26720      7.23714     18.59712         0.024477      0.035358      0.020183
      3.01660      7.55010     18.98954        -0.061322     -0.108934     -0.101331
      2.82552      0.14529     19.52207        -0.046036      0.018288     -0.230775
     -0.94403     10.24074     20.32561         0.143458      0.208897     -0.349960
      4.66411      6.42497     22.57063        -0.026829     -0.086196      0.046465
      1.22556      5.57857     23.51930        -0.002373     -0.120085     -0.086459
      4.85226      8.71357     23.36512         0.003964      0.117459     -0.191351
     -0.49712     12.50278     23.86088         0.039842     -0.139163     -0.159950
      3.37088      5.54311     24.31535        -0.012966      0.037246     -0.150057
      5.35264      8.34870      7.64182         0.046023      0.086374      0.102168
      2.53759      1.41115      9.71636         0.136131     -0.064802      0.057916
      4.30461     11.08047     12.12933         0.044806      0.000170      0.028484
      4.27060      6.58653     12.29634         0.020500      0.006178      0.034295
      2.70200     10.39752     16.16242         0.093647     -0.089807      0.322740
      3.36753      1.64288     16.37393        -0.084552     -0.032414      0.189046
      2.00427      6.38136     17.19425         0.045884      0.107472      0.138577
      3.68099     12.70931     19.39836         0.049809     -0.060294      0.077976
      0.84874      8.90331     21.40193         0.044529     -0.098518      0.099946
      1.10258      3.63944     22.13788         0.000662      0.183683      0.156500
     -0.58888      8.20177     25.53021         0.005289     -0.016886      0.024328
      4.91663     12.21344     26.12792         0.014406      0.025197      0.015713
 -----------------------------------------------------------------------------------
    total drift:                                0.096303     -0.047792     -0.044426
```

The slab's point 2, which is its lowest:

```
       N       E                     dE             d eps       ncg     rms          rms(c)
DAV:   1    -0.697763464732E+03   -0.69776E+03   -0.21940E+03  3892   0.137E+02    0.923E+00
DAV:   2    -0.712218629387E+03   -0.14455E+02   -0.13730E+02  4404   0.337E+01    0.632E+00
DAV:   3    -0.712730716180E+03   -0.51209E+00   -0.54100E+00  5272   0.845E+00    0.556E+00
DAV:   4    -0.712465135933E+03    0.26558E+00   -0.59739E-01  4924   0.307E+00    0.280E+00
DAV:   5    -0.712539189355E+03   -0.74053E-01   -0.60668E-01  4432   0.183E+00    0.199E+00
DAV:   6    -0.712511295676E+03    0.27894E-01   -0.82051E-02  4728   0.893E-01    0.139E+00
DAV:   7    -0.712500898799E+03    0.10397E-01   -0.12372E-01  5048   0.143E+00    0.596E-01
DAV:   8    -0.712501424861E+03   -0.52606E-03   -0.28052E-02  4560   0.577E-01    0.423E-01
DAV:   9    -0.712500120412E+03    0.13044E-02   -0.14529E-02  4976   0.392E-01    0.280E-01
DAV:  10    -0.712499803696E+03    0.31672E-03   -0.47346E-03  4904   0.294E-01    0.145E-01
DAV:  11    -0.712499054570E+03    0.74913E-03   -0.18820E-03  4576   0.106E-01    0.133E-01
DAV:  12    -0.712498129392E+03    0.92518E-03   -0.26205E-04  4448   0.721E-02    0.114E-01
DAV:  13    -0.712496932855E+03    0.11965E-02   -0.33484E-04  4552   0.934E-02    0.932E-02
DAV:  14    -0.712496083656E+03    0.84920E-03   -0.41557E-04  4656   0.736E-02    0.705E-02
DAV:  15    -0.712495660722E+03    0.42293E-03   -0.25820E-04  4488   0.541E-02    0.420E-02
DAV:  16    -0.712495803359E+03   -0.14264E-03   -0.20036E-04  3608   0.843E-02    0.992E-02
DAV:  17    -0.712495543861E+03    0.25950E-03   -0.25101E-04  3672   0.623E-02    0.154E-02
DAV:  18    -0.712495645577E+03   -0.10172E-03   -0.61951E-05  3048   0.231E-02    0.278E-02
DAV:  19    -0.712495619157E+03    0.26420E-04   -0.36377E-05  2584   0.299E-02    0.674E-03
DAV:  20    -0.712495644426E+03   -0.25269E-04   -0.19150E-05  2576   0.162E-02    0.105E-02
DAV:  21    -0.712495657077E+03   -0.12651E-04   -0.10874E-05  2288   0.159E-02
   1 F= -.71249566E+03 E0= -.71249430E+03  d E =-.271442E-02

  FREE ENERGIE OF THE ION-ELECTRON SYSTEM (eV)
  ---------------------------------------------------
  free  energy   TOTEN  =      -712.49565708 eV

  energy  without entropy=     -712.49294266  energy(sigma->0) =     -712.49429987

 dipolmoment           0.000000      0.000000     -1.107723 electrons x Angstroem

 POSITION                                       TOTAL-FORCE (eV/Angst)
 -----------------------------------------------------------------------------------
      3.77441      4.38615      8.02364         0.076237      0.037818     -0.020846
      4.74027      4.58202      8.50701        -0.079006     -0.006900      0.008403
      1.21230      5.24910      9.83672        -0.049834      0.031439      0.060794
      0.74071      5.33590     10.82453         0.051543      0.016235     -0.050987
      1.73481      3.52491     13.60559        -0.015631     -0.014223     -0.021503
      1.59754      4.57951     13.87568         0.003469     -0.019659      0.042913
      4.71391      4.83736     15.43383        -0.013627     -0.005109      0.024337
      5.64852      4.73682     16.00167         0.014000      0.011065     -0.007749
      0.41712      2.28143     17.88625        -0.008037     -0.007299      0.017725
      0.45281      3.20467     18.47863         0.006916      0.026314      0.006049
      4.26333      4.20695     19.52089        -0.012901     -0.022897      0.000726
      3.89776      3.28413     19.98924         0.014537      0.020747     -0.005315
      4.80294      1.11284     23.03075         0.000207      0.008274      0.017322
      4.66764      2.17305     23.27814        -0.017278     -0.010822     -0.016788
      1.63761      2.81931     26.23745         0.036083     -0.001001     -0.022018
      2.41218      2.24324     25.71523        -0.059445     -0.003329      0.009570
      5.97012      0.33089      9.20096        -0.005947      0.013754      0.022148
      1.19325     11.57003     11.64238         0.023723     -0.013572     -0.016892
      6.20398      1.93077     11.31079        -0.008599      0.009048     -0.004123
      3.86471      0.64986     13.33031        -0.025529     -0.024247     -0.021023
      0.11219     11.52541     14.58246        -0.007858      0.005904      0.130980
      6.11170      1.07101     14.67796         0.092931      0.005859     -0.015584
      0.40251     12.10091     18.59812        -0.020839     -0.017647      0.185061
      4.40150      9.36749     20.91574         0.020939     -0.001890      0.004178
      0.83506     12.87221     21.09853         0.000562     -0.004770     -0.046016
     -1.35758     11.45106     22.92004        -0.017141     -0.001970     -0.014301
      3.37441      9.10213     23.81760        -0.020288      0.009812      0.012112
      0.95651     11.81212     24.17009         0.005549     -0.001819     -0.010276
      1.29126      0.53806     12.74064        -0.012874      0.000774      0.003215
     -1.28411     12.64873     16.54923        -0.005981      0.026071     -0.235609
      2.73885     11.38991     22.19332         0.006735      0.020104      0.003004
      2.16143     10.25807     25.80626        -0.003362      0.007049      0.000560
      2.69309     11.04547      8.80686         0.023672      0.042497     -0.002139
      1.82130      9.05084      9.55340        -0.038100     -0.057730      0.008613
     -0.46705      9.31734      9.59848         0.004531      0.007010      0.000445
     -0.12782      1.79107      9.70285        -0.014340      0.040121      0.022244
      2.48612     12.30078     10.88873        -0.012351      0.055355      0.014862
      1.25721      8.86234     13.10589         0.026024     -0.076462      0.025548
      4.43792      8.14370     14.05816        -0.127887     -0.082221      0.007164
      1.60716     11.08655     14.08173        -0.104742      0.176532     -0.544542
      4.70269      1.76299     14.19440         0.099446     -0.009676     -0.211841
     -0.02901      7.86013     14.76143         0.036047     -0.038754      0.123468
     -0.58886      9.35238     18.06949        -0.055233      0.011426      0.135195
      5.26720      7.23714     18.59712         0.009000      0.002406      0.010703
      3.01660      7.55010     18.98954        -0.067404     -0.132073     -0.111990
      2.82552      0.14529     19.52207        -0.081201      0.011326     -0.048472
     -0.94403     10.24074     20.32561         0.208665      0.056402     -0.240952
      4.68429      6.44022     22.49587         0.014213      0.002467      0.033846
      1.22246      5.69474     23.51646        -0.004154     -0.002787     -0.005506
      4.87965      8.75250     23.28108        -0.037739     -0.045001      0.047634
     -0.47075     12.53130     23.78656        -0.016917     -0.037376      0.034538
      3.39408      5.57544     24.23477         0.042643      0.037358     -0.002896
      5.44107      8.41909      7.55263        -0.003640     -0.016530      0.025916
      2.52362      1.42952      9.76552        -0.028447      0.020803      0.019498
      4.28711     11.07736     12.11091         0.003281     -0.006742     -0.008588
      4.25460      6.54109     12.34211         0.018877      0.015062     -0.010663
      2.70200     10.39752     16.16242         0.107859     -0.102991      0.363807
      3.36753      1.64288     16.37393        -0.084519     -0.013289      0.235321
      2.00427      6.38136     17.19425         0.051315      0.125769      0.140909
      3.68099     12.70931     19.39836         0.064590     -0.080052      0.066689
      0.86254      8.88641     21.42650        -0.030724      0.002916     -0.052819
      0.98301      3.74446     22.20537         0.018588      0.008002     -0.017546
     -0.59493      8.25158     25.48585        -0.002578     -0.007715     -0.055620
      4.91300     12.32095     26.04812         0.011971      0.000838     -0.042898
 -----------------------------------------------------------------------------------
    total drift:                                0.104939     -0.132049      0.032218
```

For each point the relaxation's driver returned the following. Its force is the largest on a free atom, after the crystal's are taken off.

| Point | Energy (eV) | Work added back (eV) | Largest force (eV/Å) | Surface energy (J/m²) | Expected further fall (J/m²) | Electronic cycles |
| --- | --- | --- | --- | --- | --- | --- |
| 1 | −712.3877 | −0.0163 | 0.789 | 0.1752 | 0.0095 | 25 |
| 2 | −712.4943 | −0.0151 | 0.094 | 0.1655 | 0.0025 | 21 |

At the lowest point, γ = (E_slab + W − N e_crystal)/2A = (−712.4943 + (−0.0151) − 64 × (−11.16109))/(2 × 87.16) = 0.01033 eV/Å², or 0.165 J/m². PET-MAD gave 0.071. The largest force on a held atom is 0.58 eV/Å. The relaxation ends here, since a further step is expected to gain under 0.004 J/m².

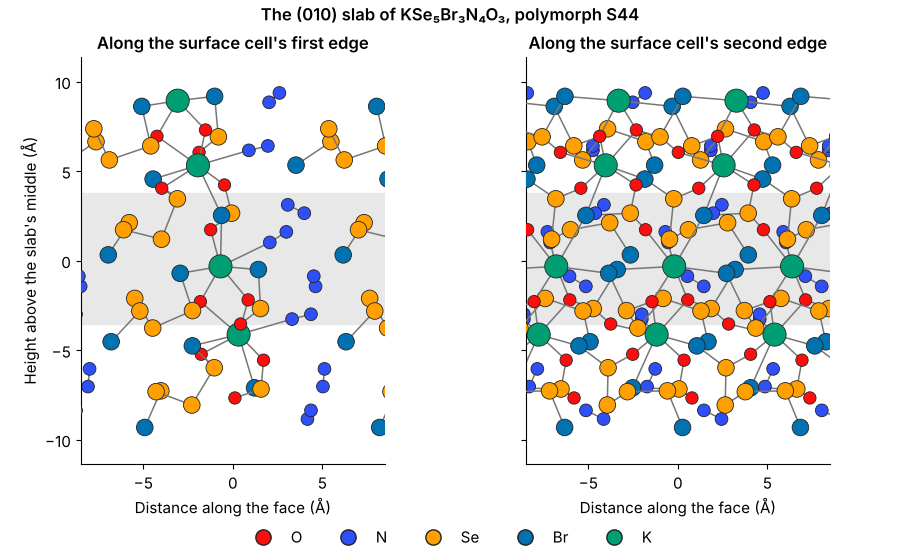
The (010) slab at its lowest point in DFT, seen edge on from two directions, with vacuum above and below. The grey band spans the atoms that were held where the crystal has them.

The crystal has a gap of 1.40 eV, but this slab has only 0.06 eV, from −1.861 to −1.797 eV. The vacuum levels of its two sides differ by 2.30 eV, so it is polar, and charge can cross it by an amount that depends on the thickness. PET-MAD has no long-range field and can't test that, so this γ is rough and has no error bar.

Once relaxed it has N, Br and K outermost on top and Br and N below. The atom that moved most is N 15, by 1.48 Å. The atoms are numbered in the order of VASP's output. In the table x and y lie in the face and z is the height above the slab's middle, all in Å. The move is from the atom's place in the crystal, and a positive outward move is away from the middle. Neighbours are counted out to the bonds' cutoffs.

| Atom | x | y | z | Move | Outward | Neighbours in the crystal, as cut and relaxed |
| --- | --- | --- | --- | --- | --- | --- |
| N 1 | 3.774 | 4.386 | −8.848 | 0.516 | +0.448 | 2, 1, 1 |
| N 2 | 4.740 | 4.582 | −8.365 | 1.366 | +0.557 | 1, 1, 1 |
| N 3 | 1.212 | 5.249 | −7.035 | 1.318 | +0.270 | 1, 1, 1 |
| N 4 | 0.741 | 5.336 | −6.047 | 0.372 | −0.250 | 1, 1, 1 |
| N 5 | 1.735 | 3.525 | −3.266 | held |  | 2, 2, 2 |
| N 6 | 1.598 | 4.580 | −2.996 | held |  | 1, 1, 1 |
| N 7 | 4.714 | 4.837 | −1.438 | held |  | 1, 1, 1 |
| N 8 | 5.649 | 4.737 | −0.870 | held |  | 1, 1, 1 |
| N 9 | 0.417 | 2.281 | 1.015 | held |  | 2, 2, 2 |
| N 10 | 0.453 | 3.205 | 1.607 | held |  | 1, 1, 1 |
| N 11 | 4.263 | 4.207 | 2.649 | held |  | 1, 1, 1 |
| N 12 | 3.898 | 3.284 | 3.118 | held |  | 1, 1, 1 |
| N 13 | 4.803 | 1.113 | 6.159 | 0.126 | +0.011 | 2, 2, 2 |
| N 14 | 4.668 | 2.173 | 6.406 | 0.121 | −0.012 | 1, 1, 1 |
| N 15 | 1.638 | 2.819 | 9.366 | 1.480 | +1.389 | 1, 1, 1 |
| N 16 | 2.412 | 2.243 | 8.843 | 0.420 | +0.299 | 1, 1, 1 |
| O 17 | 5.970 | 0.331 | −7.671 | 1.044 | −0.017 | 2, 1, 1 |
| O 18 | 1.193 | 11.570 | −5.229 | 0.273 | −0.217 | 2, 2, 2 |
| O 19 | 6.204 | 1.931 | −5.561 | 0.422 | +0.368 | 2, 2, 2 |
| O 20 | 3.865 | 0.650 | −3.541 | 0.026 | +0.014 | 2, 2, 2 |
| O 21 | 0.112 | 11.525 | −2.289 | held |  | 3, 3, 3 |
| O 22 | 6.112 | 1.071 | −2.194 | held |  | 3, 3, 3 |
| O 23 | 0.403 | 12.101 | 1.726 | held |  | 2, 2, 2 |
| O 24 | 4.402 | 9.367 | 4.044 | 0.092 | +0.076 | 2, 2, 2 |
| O 25 | 0.835 | 12.872 | 4.227 | 0.020 | +0.006 | 2, 2, 2 |
| O 26 | −1.358 | 11.451 | 6.048 | 0.165 | +0.162 | 2, 2, 2 |
| O 27 | 3.374 | 9.102 | 6.946 | 0.227 | −0.179 | 3, 3, 3 |
| O 28 | 0.957 | 11.812 | 7.298 | 0.104 | +0.078 | 3, 3, 3 |
| K 29 | 1.291 | 0.538 | −4.131 | 0.114 | +0.105 | 8, 8, 8 |
| K 30 | −1.284 | 12.649 | −0.323 | held |  | 7, 7, 7 |
| K 31 | 2.739 | 11.390 | 5.322 | 0.068 | −0.066 | 8, 8, 8 |
| K 32 | 2.161 | 10.258 | 8.935 | 0.331 | −0.157 | 7, 4, 4 |
| Se 33 | 2.693 | 11.045 | −8.065 | 0.682 | −0.152 | 2, 2, 2 |
| Se 34 | 1.821 | 9.051 | −7.318 | 0.695 | −0.371 | 2, 2, 2 |
| Se 35 | −0.467 | 9.317 | −7.273 | 0.647 | −0.023 | 2, 2, 2 |
| Se 36 | 6.514 | 1.791 | −7.169 | 0.820 | +0.405 | 3, 3, 3 |
| Se 37 | 2.486 | 12.301 | −5.983 | 0.273 | +0.023 | 3, 3, 3 |
| Se 38 | 1.257 | 8.862 | −3.766 | 0.011 | −0.001 | 2, 2, 2 |
| Se 39 | 4.438 | 8.144 | −2.814 | held |  | 2, 2, 2 |
| Se 40 | 1.607 | 11.087 | −2.790 | held |  | 3, 3, 3 |
| Se 41 | 4.703 | 1.763 | −2.677 | held |  | 3, 3, 3 |
| Se 42 | −0.029 | 7.860 | −2.110 | held |  | 2, 2, 2 |
| Se 43 | −0.589 | 9.352 | 1.198 | held |  | 2, 2, 2 |
| Se 44 | 5.267 | 7.237 | 1.725 | held |  | 2, 2, 2 |
| Se 45 | 3.017 | 7.550 | 2.118 | held |  | 2, 2, 2 |
| Se 46 | 2.826 | 0.145 | 2.650 | held |  | 3, 3, 3 |
| Se 47 | −0.944 | 10.241 | 3.454 | held |  | 3, 3, 3 |
| Se 48 | 4.684 | 6.440 | 5.624 | 0.280 | −0.023 | 2, 2, 2 |
| Se 49 | 1.222 | 5.695 | 6.645 | 0.295 | +0.044 | 2, 2, 2 |
| Se 50 | 4.880 | 8.752 | 6.409 | 0.242 | −0.215 | 3, 3, 3 |
| Se 51 | −0.471 | 12.531 | 6.915 | 0.182 | +0.178 | 3, 3, 3 |
| Se 52 | 3.394 | 5.575 | 7.363 | 0.272 | +0.059 | 2, 2, 2 |
| Br 53 | 5.441 | 8.419 | −9.319 | 0.371 | +0.227 | 1, 1, 1 |
| Br 54 | 2.524 | 1.430 | −7.106 | 0.605 | +0.219 | 3, 2, 2 |
| Br 55 | 4.287 | 11.077 | −4.761 | 0.165 | −0.105 | 2, 2, 2 |
| Br 56 | 4.255 | 6.541 | −4.530 | 0.123 | −0.085 | 1, 1, 1 |
| Br 57 | 2.702 | 10.398 | −0.709 | held |  | 2, 2, 2 |
| Br 58 | 3.368 | 1.643 | −0.498 | held |  | 2, 2, 2 |
| Br 59 | 2.004 | 6.381 | 0.323 | held |  | 1, 1, 1 |
| Br 60 | 3.681 | 12.709 | 2.527 | held |  | 3, 3, 3 |
| Br 61 | 0.863 | 8.886 | 4.555 | 0.070 | +0.007 | 2, 2, 2 |
| Br 62 | 0.983 | 3.744 | 5.334 | 0.788 | +0.534 | 1, 1, 1 |
| Br 63 | −0.595 | 8.252 | 8.614 | 0.274 | −0.091 | 2, 2, 2 |
| Br 64 | 4.913 | 12.321 | 9.176 | 0.302 | +0.260 | 2, 2, 2 |

These are the cut slab's bonds that have an atom within 2 Å of the outermost ones, with the same pairs of atoms after relaxing.

| Bond | Count | Mean and range as cut (Å) | Relaxed (Å) |
| --- | --- | --- | --- |
| K–Br | 2 | 3.562 (3.50 to 3.62) | 3.436 (3.42 to 3.45) |
| K–O | 2 | 2.636 (2.61 to 2.66) | 2.579 (2.56 to 2.60) |
| N–N | 2 | 1.098 (1.10) | 1.098 (1.10) |
| Se–Br | 3 | 2.459 (2.37 to 2.56) | 2.498 (2.35 to 2.60) |
| Se–O | 1 | 1.646 (1.65) | 1.637 (1.64) |
| Se–Se | 2 | 2.384 (2.32 to 2.45) | 2.371 (2.30 to 2.44) |

No surface stress is taken from this slab, since a held atom is under more than 0.5 eV/Å or has lost a neighbour.

#### The (111) face

The slab has 64 atoms in 2 repeats of the crystal, and as cut is 12.3 Å thick between its outermost atoms, with 15.6 Å of vacuum. Its surface cell is 10.303 by 14.015 Å at 70.7°, with an area of 136.31 Å², and its k-mesh is 3×2×1. The cut breaks 2 K–Br bonds and 4 K–O bonds in each surface cell. For speed the projectors are applied in real space, here and in the crystal's run. Its two sides differ, so a dipole correction is applied, and the energy is the mean of the two. The 16 atoms nearest the middle are held.

The crystal itself is calculated first, in a cell with the same surface vectors and a 3×2×4 mesh, so that errors of the mesh cancel. VASP printed:

```
  FREE ENERGIE OF THE ION-ELECTRON SYSTEM (eV)
  ---------------------------------------------------
  free  energy   TOTEN  =      -357.15375942 eV

  energy  without entropy=     -357.15375942  energy(sigma->0) =     -357.15375942

 POSITION                                       TOTAL-FORCE (eV/Angst)
 -----------------------------------------------------------------------------------
      9.52915      1.35725      4.23513         0.008509      0.003847     -0.001783
      3.49539      3.99808      1.82579         0.008805      0.009276     -0.003312
      3.81601      2.95689      1.69283        -0.005319     -0.005436      0.001206
     -0.54852      1.03010      5.25886        -0.008654     -0.003164     -0.003000
      4.01454      1.52635      5.16703        -0.004683     -0.022243     -0.003167
      9.16160      3.89651      1.52274         0.000970      0.006434     -0.002413
      9.21648      2.88236      1.10745        -0.002140     -0.008995     -0.003493
      3.25463      0.74079      5.06694         0.006276      0.023451     -0.002396
      4.31647      6.35228      4.67127         0.012982      0.001363     -0.015509
     11.17897      8.23495      3.59603         0.009874      0.002041     -0.006012
      6.27122      4.74339      5.44606        -0.003284      0.000317     -0.006387
      8.85958      6.08372      4.36642         0.000355     -0.006831     -0.000373
     11.46103      6.36922      0.57353        -0.012541     -0.001514     -0.011359
      7.87775      8.77459      3.72404         0.016321      0.016146     -0.012321
      2.89041      6.93558      2.44218        -0.001791     -0.000520     -0.004527
      9.28059      6.93695      1.93344        -0.000358      0.001587     -0.002830
      4.78933      9.28209      4.57488         0.016372     -0.002574      0.020682
      4.65906      4.81336      5.14552         0.031675     -0.002529      0.008251
      6.01485     11.24401      4.71434        -0.024823     -0.027190      0.010937
      7.06298     11.40463      2.66671        -0.002416     -0.002349      0.025033
     10.31558      8.41584      4.97447        -0.004896     -0.027123      0.006588
     10.03966     10.83800      5.17142         0.048180      0.038917      0.056537
      9.09506      4.56271      4.95947        -0.004581      0.028100     -0.005182
     12.21827     11.55946      4.75952        -0.046889     -0.006447     -0.005223
     12.24643     12.07797      2.51528        -0.003809      0.015463     -0.042070
      6.77002      7.84022      4.51712         0.007734     -0.006972     -0.013771
      1.26117      4.31486      4.33730        -0.004944     -0.010731      0.002156
      1.40067      0.07346      1.69616         0.007234     -0.022267     -0.021164
      6.04646      6.39560      1.61682         0.000044      0.002000      0.008068
      3.94281      9.78896      0.70366        -0.015508      0.011892      0.002222
      6.36695      0.84955      2.44456        -0.005243     -0.021341      0.001910
      9.73480      9.98192      0.81106        -0.023451      0.017390      0.022700
 -----------------------------------------------------------------------------------
    total drift:                               -0.016049      0.003936      0.077115
```

Its 32 atoms have −357.1538 eV, or −11.16105 eV each, and its largest force is 0.084 eV/Å. Those leftover forces are taken off the slab's, and the work that they do is added back to its energy, so that only the face moves the atoms.

The slab's point 1:

```
       N       E                     dE             d eps       ncg     rms          rms(c)
DAV:   1    -0.710974249956E+03   -0.71097E+03   -0.83223E+00  2644   0.138E+01    0.215E+00
DAV:   2    -0.710972591705E+03    0.16583E-02   -0.56024E-01  3368   0.237E+00    0.212E+00
DAV:   3    -0.710966997446E+03    0.55943E-02   -0.35747E-02  3496   0.656E-01    0.185E+00
DAV:   4    -0.710952834187E+03    0.14163E-01   -0.62391E-02  3104   0.769E-01    0.513E-01
DAV:   5    -0.710956556440E+03   -0.37223E-02   -0.28025E-02  3400   0.436E-01    0.351E-01
DAV:   6    -0.710955690516E+03    0.86592E-03   -0.41007E-03  3416   0.235E-01    0.201E-01
DAV:   7    -0.710955673534E+03    0.16983E-04   -0.65354E-04  3080   0.956E-02    0.144E-01
DAV:   8    -0.710955639175E+03    0.34359E-04   -0.78502E-04  3192   0.928E-02    0.433E-02
DAV:   9    -0.710955639463E+03   -0.28809E-06   -0.13609E-04  2920   0.671E-02
   1 F= -.71095564E+03 E0= -.71095564E+03  d E =-.147210E-14

  FREE ENERGIE OF THE ION-ELECTRON SYSTEM (eV)
  ---------------------------------------------------
  free  energy   TOTEN  =      -710.95563946 eV

  energy  without entropy=     -710.95563946  energy(sigma->0) =     -710.95563946

 dipolmoment           0.000000      0.000000      0.043791 electrons x Angstroem

 POSITION                                       TOTAL-FORCE (eV/Angst)
 -----------------------------------------------------------------------------------
      3.89598      2.48357      7.73577         0.519380     -0.232942      0.410982
      3.07345      2.91416      7.15966        -0.545299      0.321036     -0.368276
      8.91844      0.80462     11.05818        -0.335564      0.127699     -0.488591
      4.55503      0.70489     11.45576         0.000017     -0.764085      0.023317
      4.41487      1.77678     11.29802        -0.087012      0.599029     -0.092046
      9.76706      0.86072     11.74747         0.391772     -0.022970      0.302452
      6.97270      1.19502     13.21422        -0.009967     -0.008795      0.163742
      6.91781      2.20917     13.62950         0.002733      0.036412     -0.000449
      1.57222      1.26954     13.79959         0.079097      0.020506      0.068312
      1.25161      2.31073     13.93256         0.078459     -0.033047      0.050222
     12.88395     12.75710     17.09867         0.402386      0.213622     -0.695691
      5.39394     11.97285     17.29246         0.114655     -0.229336     -0.356060
      5.44741     12.64007     18.15762         0.108523      0.392013      0.460364
     12.17297     12.49354     17.88482        -0.622282     -0.143055      0.704539
      3.71169      0.16481     19.76067        -0.297203     -0.409429     -0.116422
      4.51621      0.88798     19.92015         0.288906      0.287457      0.118353
     11.22222      8.39962      9.70891         0.003459      0.028847      0.010435
      7.92696      8.60848      9.77658         0.015370      0.115370     -0.012960
      9.53042      5.71683     10.23268        -0.012889      0.102305      0.024813
      4.12387      6.28540     10.59183         0.006011      0.041055      0.010568
      6.24881      4.96036     11.49442         0.043933      0.026454      0.011122
      9.21724      4.68187     12.68030         0.118745     -0.022628     -0.326595
      8.93518      6.54760     15.70280        -0.018843      0.084631     -0.064432
      5.63397      7.08724     15.83080         0.055331     -0.050981     -0.042248
      6.69409      4.40150     16.48216        -0.039001     -0.021143     -0.004144
      2.22093      4.57487     16.67694        -0.010638      0.060955     -0.053257
      4.16810      3.09576     17.68737         0.013729     -0.000232      0.008474
      7.16630      3.07215     18.73368        -0.041198     -0.024972     -0.038242
     12.10041      6.02432      9.14635        -0.052808      0.053479      0.027831
      7.03681      5.24960     14.04020         0.048237     -0.017530      0.082548
     10.95011      5.24823     14.54894         0.032682     -0.071203      0.149108
      5.11134      3.75192     20.08299         0.027987     -0.087967      0.000445
     11.97523     11.60261      8.67086         0.077669      0.038725     -0.017975
      7.08515     11.87423      8.89232        -0.082073      0.063882     -0.031997
      6.74524      7.83149     10.60395         0.026276     -0.007504      0.038392
      4.84566      9.35820     10.50461        -0.024463     -0.046379      0.096918
      6.05634     11.32276     10.85669        -0.049069     -0.019320     -0.038905
     11.90744     11.46054     10.94471        -0.062339     -0.036360     -0.062964
      9.25025      4.32914     11.07181        -0.003492      0.038591      0.027692
     10.27443      8.36813     11.04001         0.045252     -0.146402      0.008533
      4.63232      4.84549     11.22236        -0.071941     -0.073754     -0.023132
      9.75343     10.71506     11.39559         0.082726      0.111166      0.020026
     10.00265     10.39062     14.62205        -0.021576     -0.097167      0.183242
      4.81919      9.71728     14.77348        -0.094064     -0.115970     -0.062977
      4.57748      6.11136     16.63015        -0.028859      0.028519      0.003056
     12.83546      7.45387     16.59114         0.010395      0.055166      0.043014
      3.68541      9.45063     16.75923         0.017063      0.003990     -0.050927
     10.02646      9.89114     16.88993        -0.020927      0.027271     -0.071491
      6.99684      2.89764     17.11676         0.028980      0.041955      0.012953
      8.12020      6.71697     17.11506         0.002092     -0.011340      0.031578
      2.53840      3.14852     17.44592        -0.021076     -0.026567      0.048140
      7.88780      9.15598     17.39055         0.034399      0.001970      0.021504
      0.89914      0.05879      7.79657         0.082447     -0.098037      0.084387
      6.68983      0.58689      8.17128         0.016952     -0.086001     -0.020488
      1.32670      3.33042     10.72845         0.064633     -0.026054      0.008004
     12.00251      8.10161     12.81043        -0.203863     -0.018854     -0.074094
      7.49101      8.29457     12.91783        -0.062504     -0.004741     -0.080520
      3.80268      4.70825     13.72359         0.064028      0.073908     -0.095572
     14.08836     11.61519     13.80292        -0.003366     -0.073658      0.014329
      8.75115     12.39127     14.55133        -0.017245      0.003401      0.088973
      9.42039      2.69451     16.34156        -0.000175      0.009180      0.000276
      9.80190      6.26266     18.74750         0.015194     -0.000973     -0.040012
      5.19008      6.73302     18.98041        -0.008620      0.002869     -0.045285
      1.85704      3.61945     19.86158        -0.071158      0.017935      0.017108
 -----------------------------------------------------------------------------------
    total drift:                               -0.020956      0.030789      0.070284
```

The slab's point 2, which is its lowest:

```
       N       E                     dE             d eps       ncg     rms          rms(c)
DAV:   1    -0.685870920634E+03   -0.68587E+03   -0.39853E+03  2820   0.207E+02    0.127E+01
DAV:   2    -0.710581024741E+03   -0.24710E+02   -0.23783E+02  3036   0.495E+01    0.974E+00
DAV:   3    -0.711508809477E+03   -0.92778E+00   -0.93850E+00  3428   0.119E+01    0.834E+00
DAV:   4    -0.711253032284E+03    0.25578E+00   -0.47986E-01  3364   0.293E+00    0.604E+00
DAV:   5    -0.711228346459E+03    0.24686E-01   -0.12291E+00  3048   0.335E+00    0.182E+00
DAV:   6    -0.711220801879E+03    0.75446E-02   -0.19181E-01  3480   0.188E+00    0.891E-01
DAV:   7    -0.711215022921E+03    0.57790E-02   -0.68038E-02  3144   0.730E-01    0.533E-01
DAV:   8    -0.711213848556E+03    0.11744E-02   -0.12437E-02  3704   0.633E-01    0.286E-01
DAV:   9    -0.711213821748E+03    0.26808E-04   -0.67004E-03  3032   0.325E-01    0.128E-01
DAV:  10    -0.711214039641E+03   -0.21789E-03   -0.17749E-03  3728   0.186E-01    0.659E-02
DAV:  11    -0.711214209109E+03   -0.16947E-03   -0.37912E-04  2816   0.667E-02    0.393E-02
DAV:  12    -0.711214376018E+03   -0.16691E-03   -0.89842E-05  2672   0.376E-02    0.199E-02
DAV:  13    -0.711214631912E+03   -0.25589E-03   -0.92971E-05  2488   0.314E-02    0.154E-02
DAV:  14    -0.711214736409E+03   -0.10450E-03   -0.16041E-05  1896   0.226E-02    0.980E-03
DAV:  15    -0.711214909025E+03   -0.17262E-03   -0.36007E-05  1928   0.194E-02    0.578E-03
DAV:  16    -0.711215028115E+03   -0.11909E-03   -0.22976E-05  2048   0.193E-02    0.415E-03
DAV:  17    -0.711215118538E+03   -0.90423E-04   -0.16638E-05  1816   0.163E-02    0.322E-03
DAV:  18    -0.711215199948E+03   -0.81410E-04   -0.15190E-05  1904   0.166E-02    0.243E-03
DAV:  19    -0.711215260033E+03   -0.60085E-04   -0.18958E-05  1888   0.156E-02    0.194E-03
DAV:  20    -0.711215287544E+03   -0.27511E-04   -0.10916E-05  1776   0.145E-02    0.137E-03
DAV:  21    -0.711215306378E+03   -0.18834E-04   -0.90684E-06  1728   0.121E-02
   1 F= -.71121531E+03 E0= -.71121531E+03  d E =-.502961E-18

  FREE ENERGIE OF THE ION-ELECTRON SYSTEM (eV)
  ---------------------------------------------------
  free  energy   TOTEN  =      -711.21530638 eV

  energy  without entropy=     -711.21530638  energy(sigma->0) =     -711.21530638

 dipolmoment           0.000000      0.000000      0.033117 electrons x Angstroem

 POSITION                                       TOTAL-FORCE (eV/Angst)
 -----------------------------------------------------------------------------------
      3.88467      2.63867      7.81880        -0.113597      0.073610     -0.068876
      3.05996      3.09340      7.25409         0.122723     -0.028378      0.111219
      8.95355      0.96955     10.85818         0.061739      0.101488     -0.037415
      4.36079      0.57080     11.34179        -0.069099      0.091390     -0.039508
      4.29508      1.65841     11.20954         0.038498     -0.120284      0.021094
      9.78715      0.91086     11.57120        -0.064042     -0.058723     -0.022924
      6.97270      1.19502     13.21422        -0.009314     -0.022073      0.081805
      6.91781      2.20917     13.62950        -0.007237      0.027091     -0.016357
      1.57222      1.26954     13.79959         0.049817      0.003813      0.035195
      1.25161      2.31073     13.93256         0.060736     -0.030066      0.039049
     12.68395     12.81992     17.12405        -0.084789     -0.064152      0.034200
      5.59343     12.16351     17.37972         0.022653      0.008479     -0.024538
      5.61733     12.84007     18.24313        -0.014367      0.075305      0.009722
     11.98443     12.60771     17.94381         0.033035      0.063033     -0.009685
      8.36579     13.19388     19.75244         0.107635     -0.052797     -0.024229
      4.49577      0.73342     19.94595        -0.102621     -0.033600      0.021330
     11.27197      8.44185      9.70573         0.006986      0.002330      0.019499
      7.86014      8.77992      9.81051         0.042179      0.029934     -0.019035
      9.55514      5.83242     10.28839        -0.004116      0.011137     -0.002616
      4.09597      6.26137     10.61229        -0.000059     -0.001537     -0.022370
      6.24451      4.97888     11.49488         0.009438     -0.001738      0.003578
      9.21724      4.68187     12.68030         0.102099      0.007679     -0.253237
      8.93518      6.54760     15.70280        -0.014874      0.057082     -0.116860
      5.63397      7.08724     15.83080        -0.001767     -0.015654     -0.011423
      6.64037      4.39883     16.47985        -0.010395     -0.012772      0.005081
      2.17797      4.64713     16.71546         0.011011      0.031979     -0.019121
      4.07794      3.08461     17.70448         0.011750      0.004288     -0.002246
      7.11162      2.99382     18.69369        -0.040271     -0.000883     -0.017507
     12.10325      6.08300      9.14314         0.003249      0.014567     -0.006003
      7.03681      5.24960     14.04020         0.037358     -0.007369      0.097113
     10.95011      5.24823     14.54894         0.041224     -0.033670      0.159328
      5.07351      3.59970     20.08918         0.002941     -0.007703     -0.009504
     12.16124     11.56707      8.62870        -0.014373     -0.009539     -0.011994
      6.98878     11.74988      8.88245         0.033410     -0.065496      0.058572
      6.74911      7.88377     10.61681         0.004096     -0.009105     -0.036368
      4.76555      9.31152     10.62927         0.019872      0.034356      0.009626
      5.97091     11.29955     10.88094        -0.056006     -0.067756     -0.006693
     12.00524     11.51237     10.90135        -0.031832     -0.015311     -0.041699
      9.27094      4.40480     11.06090         0.021530      0.012957     -0.003934
     10.31403      8.42492     11.03078        -0.021959     -0.029742     -0.013859
      4.62951      4.82405     11.22635         0.001285      0.017504      0.005174
      9.84361     10.77974     11.34496         0.014408      0.050414      0.051385
     10.00265     10.39062     14.62205         0.004441     -0.046873      0.097790
      4.81919      9.71728     14.77348         0.039191     -0.028290     -0.080837
      4.54885      6.13787     16.62532         0.022523     -0.008609     -0.032945
     12.85149      7.55938     16.66904         0.038323     -0.003711      0.030954
      3.78356      9.51703     16.80565        -0.052464     -0.020208      0.018976
     10.02489      9.89539     16.87954        -0.081945     -0.010010      0.001569
      6.95642      2.88203     17.07018        -0.017795      0.034661      0.019533
      8.13311      6.71132     17.12272        -0.033410     -0.031350     -0.016460
      2.45017      3.20603     17.47715         0.010228     -0.032639      0.030076
      7.88565      9.14363     17.38323         0.064168      0.052942      0.039284
      0.93831      0.08447      7.84541        -0.058169      0.020780     -0.043100
      6.70608      0.45398      8.00003         0.013102     -0.020258     -0.015442
      1.35645      3.41197     10.73430         0.015919     -0.007534      0.022304
     12.00251      8.10161     12.81043        -0.161416     -0.016334     -0.029848
      7.49101      8.29457     12.91783         0.017148     -0.021624      0.017178
      3.80268      4.70825     13.72359         0.050774      0.056554     -0.080504
     14.08836     11.61519     13.80292        -0.045386      0.003075      0.006347
      8.75115     12.39127     14.55133        -0.010737      0.006497      0.074460
      9.39512      2.72415     16.32696         0.005775     -0.009569     -0.025187
      9.83706      6.25357     18.72521         0.013471      0.005622     -0.005101
      5.21261      6.63195     18.97366        -0.031488      0.031777      0.035453
      1.79372      3.66760     19.90922        -0.001208      0.015008      0.010532
 -----------------------------------------------------------------------------------
    total drift:                               -0.022546      0.028834      0.037944
```

For each point the relaxation's driver returned the following. Its force is the largest on a free atom, after the crystal's are taken off.

| Point | Energy (eV) | Work added back (eV) | Largest force (eV/Å) | Surface energy (J/m²) | Expected further fall (J/m²) | Electronic cycles |
| --- | --- | --- | --- | --- | --- | --- |
| 1 | −710.9556 | −0.0046 | 0.947 | 0.1967 | 0.0137 | 9 |
| 2 | −711.2153 | −0.0054 | 0.169 | 0.1814 | 0.0031 | 21 |

At the lowest point, γ = (E_slab + W − N e_crystal)/2A = (−711.2153 + (−0.0054) − 64 × (−11.16105))/(2 × 136.31) = 0.01132 eV/Å², or 0.181 J/m². PET-MAD gave 0.116. The largest force on a held atom is 0.27 eV/Å. The relaxation ends here, since a further step is expected to gain under 0.004 J/m².

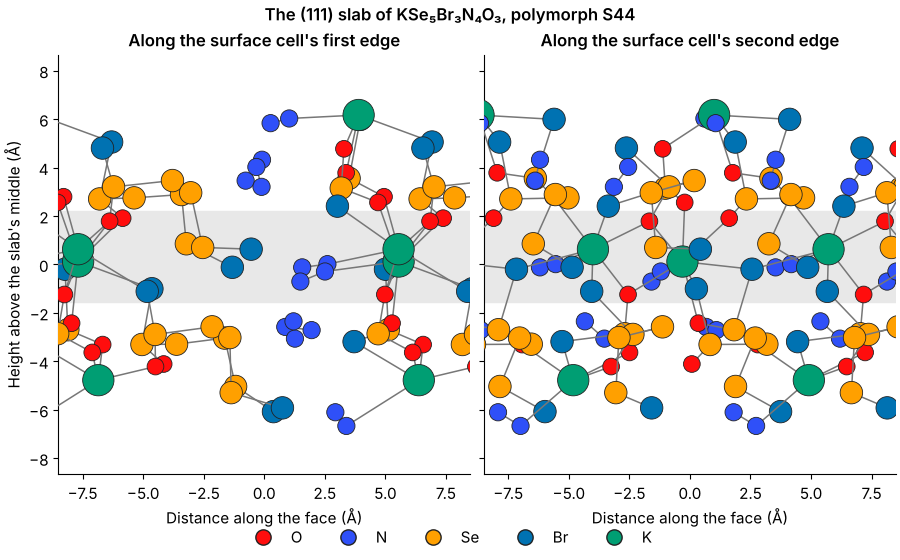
The (111) slab at its lowest point in DFT, seen edge on from two directions, with vacuum above and below. The grey band spans the atoms that were held where the crystal has them.

To test the thickness, the same cut is relaxed in PET-MAD with more repeats and a deeper skin of free atoms, in the cut's own symmetry. It returned:

| Atoms | Thickness (Å) | Energy (eV) | Crystal's energy per atom (eV) | γ (J/m²) |
| --- | --- | --- | --- | --- |
| 64 | 12.28 | −344.0301 | −5.404894 | 0.1107 |
| 96 | 18.30 | −517.2426 | −5.404894 | 0.0956 |
| 128 | 24.32 | −690.4630 | −5.404894 | 0.0801 |

The last repeat changes γ about as much as the one before, or more, so this test hasn't settled. The freed atoms may be relaxing as they would in the crystal, and not because of the face.

Once relaxed it has K, N and Br outermost on top and N and Br below. The atom that moved most is K 29, by 1.51 Å. The atoms are numbered in the order of VASP's output. In the table x and y lie in the face and z is the height above the slab's middle, all in Å. The move is from the atom's place in the crystal, and a positive outward move is away from the middle. Neighbours are counted out to the bonds' cutoffs.

| Atom | x | y | z | Move | Outward | Neighbours in the crystal, as cut and relaxed |
| --- | --- | --- | --- | --- | --- | --- |
| N 1 | 3.885 | 2.639 | −6.101 | 0.328 | −0.039 | 1, 1, 1 |
| N 2 | 3.060 | 3.093 | −6.666 | 1.201 | +0.659 | 2, 2, 2 |
| N 3 | 8.954 | 0.970 | −3.062 | 0.877 | −0.536 | 1, 1, 1 |
| N 4 | 4.361 | 0.571 | −2.578 | 1.135 | −0.188 | 1, 1, 1 |
| N 5 | 4.295 | 1.658 | −2.710 | 0.313 | +0.045 | 1, 1, 1 |
| N 6 | 9.787 | 0.911 | −2.349 | 0.257 | −0.225 | 1, 1, 1 |
| N 7 | 6.973 | 1.195 | −0.706 | held |  | 1, 1, 1 |
| N 8 | 6.918 | 2.209 | −0.290 | held |  | 2, 2, 2 |
| N 9 | 1.572 | 1.270 | −0.120 | held |  | 1, 1, 1 |
| N 10 | 1.252 | 2.311 | 0.013 | held |  | 2, 2, 2 |
| N 11 | 12.684 | 12.820 | 3.204 | 1.101 | +0.782 | 1, 1, 1 |
| N 12 | 5.593 | 12.164 | 3.460 | 0.242 | +0.206 | 1, 1, 1 |
| N 13 | 5.617 | 12.840 | 4.323 | 1.266 | +0.969 | 1, 1, 1 |
| N 14 | 11.984 | 12.608 | 4.024 | 0.600 | +0.578 | 1, 1, 1 |
| N 15 | 8.366 | 13.194 | 5.833 | 1.208 | +0.519 | 1, 1, 1 |
| N 16 | 4.496 | 0.733 | 6.026 | 0.406 | +0.297 | 2, 2, 2 |
| O 17 | 11.272 | 8.442 | −4.214 | 0.228 | −0.023 | 3, 2, 2 |
| O 18 | 7.860 | 8.780 | −4.109 | 0.018 | +0.001 | 2, 1, 1 |
| O 19 | 9.555 | 5.832 | −3.632 | 0.758 | +0.165 | 2, 1, 2 |
| O 20 | 4.096 | 6.261 | −3.308 | 0.280 | +0.146 | 2, 2, 2 |
| O 21 | 6.245 | 4.979 | −2.425 | 0.240 | +0.038 | 2, 2, 2 |
| O 22 | 9.217 | 4.682 | −1.240 | held |  | 3, 3, 3 |
| O 23 | 8.935 | 6.548 | 1.783 | held |  | 3, 3, 3 |
| O 24 | 5.634 | 7.087 | 1.911 | held |  | 2, 2, 2 |
| O 25 | 6.640 | 4.399 | 2.560 | 0.026 | +0.007 | 2, 2, 2 |
| O 26 | 2.178 | 4.647 | 2.796 | 0.124 | −0.063 | 2, 2, 2 |
| O 27 | 4.078 | 3.085 | 3.785 | 0.162 | +0.152 | 2, 2, 2 |
| O 28 | 7.112 | 2.994 | 4.774 | 0.138 | −0.006 | 3, 2, 2 |
| K 29 | 1.800 | 6.083 | −4.777 | 1.514 | −0.614 | 7, 4, 5 |
| K 30 | 7.037 | 5.250 | 0.120 | held |  | 8, 8, 8 |
| K 31 | 10.950 | 5.248 | 0.629 | held |  | 7, 7, 7 |
| K 32 | 5.074 | 3.600 | 6.169 | 0.284 | +0.029 | 8, 5, 5 |
| Se 33 | 12.161 | 11.567 | −5.291 | 0.519 | −0.026 | 2, 2, 2 |
| Se 34 | 6.989 | 11.750 | −5.037 | 0.376 | −0.129 | 2, 2, 2 |
| Se 35 | 6.749 | 7.884 | −3.303 | 0.050 | −0.013 | 3, 3, 3 |
| Se 36 | 4.766 | 9.312 | −3.291 | 0.050 | +0.033 | 2, 2, 2 |
| Se 37 | 5.971 | 11.300 | −3.039 | 0.106 | −0.079 | 2, 2, 2 |
| Se 38 | 12.005 | 11.512 | −3.019 | 0.225 | −0.055 | 2, 2, 2 |
| Se 39 | 9.271 | 4.405 | −2.859 | 0.237 | −0.014 | 3, 3, 3 |
| Se 40 | 10.314 | 8.425 | −2.889 | 0.032 | +0.031 | 3, 3, 3 |
| Se 41 | 4.630 | 4.824 | −2.694 | 0.032 | +0.006 | 3, 3, 3 |
| Se 42 | 9.844 | 10.780 | −2.575 | 0.222 | −0.086 | 2, 2, 2 |
| Se 43 | 10.003 | 10.391 | 0.702 | held |  | 2, 2, 2 |
| Se 44 | 4.819 | 9.717 | 0.854 | held |  | 2, 2, 2 |
| Se 45 | 4.549 | 6.138 | 2.705 | 0.027 | +0.001 | 3, 3, 3 |
| Se 46 | 12.851 | 7.559 | 2.749 | 0.038 | −0.013 | 2, 2, 2 |
| Se 47 | 3.784 | 9.517 | 2.886 | 0.044 | −0.015 | 2, 2, 2 |
| Se 48 | 10.025 | 9.895 | 2.960 | 0.057 | +0.013 | 2, 2, 2 |
| Se 49 | 6.956 | 2.882 | 3.150 | 0.105 | +0.004 | 3, 3, 3 |
| Se 50 | 8.133 | 6.711 | 3.203 | 0.076 | +0.041 | 3, 3, 3 |
| Se 51 | 2.450 | 3.206 | 3.557 | 0.241 | +0.225 | 3, 3, 3 |
| Se 52 | 7.886 | 9.144 | 3.463 | 0.138 | +0.105 | 2, 2, 2 |
| Br 53 | 0.938 | 0.084 | −6.074 | 0.467 | −0.062 | 1, 1, 1 |
| Br 54 | 6.706 | 0.454 | −5.920 | 0.744 | +0.532 | 1, 1, 1 |
| Br 55 | 11.660 | 3.412 | −3.186 | 0.959 | −0.310 | 2, 2, 2 |
| Br 56 | 12.003 | 8.102 | −1.109 | held |  | 2, 2, 2 |
| Br 57 | 7.491 | 8.295 | −1.002 | held |  | 2, 2, 2 |
| Br 58 | 3.803 | 4.708 | −0.196 | held |  | 3, 3, 3 |
| Br 59 | 14.088 | 11.615 | −0.117 | held |  | 1, 1, 1 |
| Br 60 | 8.751 | 12.391 | 0.631 | held |  | 1, 1, 1 |
| Br 61 | 9.395 | 2.724 | 2.407 | 0.169 | −0.117 | 2, 2, 2 |
| Br 62 | 9.837 | 6.254 | 4.805 | 0.207 | −0.105 | 2, 1, 1 |
| Br 63 | 5.213 | 6.632 | 5.054 | 0.056 | +0.036 | 2, 2, 2 |
| Br 64 | 1.794 | 3.668 | 5.989 | 0.708 | +0.166 | 3, 2, 2 |

These are the cut slab's bonds that have an atom within 2 Å of the outermost ones, with the same pairs of atoms after relaxing.

| Bond | Count | Mean and range as cut (Å) | Relaxed (Å) |
| --- | --- | --- | --- |
| K–Br | 3 | 3.398 (3.28 to 3.62) | 3.220 (3.14 to 3.29) |
| K–N | 2 | 3.066 (3.06 to 3.07) | 3.341 (2.93 to 3.75) |
| K–O | 4 | 2.668 (2.63 to 2.71) | 2.618 (2.54 to 2.73) |
| N–N | 3 | 1.097 (1.10) | 1.097 (1.10) |
| Se–Br | 5 | 2.456 (2.36 to 2.64) | 2.429 (2.35 to 2.56) |
| Se–O | 1 | 1.643 (1.64) | 1.635 (1.63) |
| Se–Se | 2 | 2.305 (2.30 to 2.31) | 2.283 (2.28 to 2.29) |

The surface stress f is the face's pull on the crystal along it. VASP printed these stresses for the slab's lowest point and then for the crystal, where a negative one is tension. x and y are those of the coordinates above, in which the surface cell's edges are (10.303, 0.000) and (4.628, 13.229) Å.

```
  Direction    XX          YY          ZZ          XY          YZ          ZX
  in kB      -0.88177     0.80456    -0.01862     0.05394    -0.11733    -0.26759

  Direction    XX          YY          ZZ          XY          YZ          ZX
  in kB      -1.15615    -0.88330    -0.73193     0.05616    -0.24982    -0.36764
```

With the slab's cell of 3794.7 Å³, and the 1641.0 Å³ that its atoms fill in the crystal, f = −0.01 (σ_slab V_slab − σ_crystal V_crystal)/2A in N/m. So f_xx = −0.01 × (−0.882 × 3794.7 − (−1.156) × 1641.0)/(2 × 136.31) = 0.05 N/m, and likewise f_yy = −0.17 and f_xy = 0.00. Its principal values are −0.17 and 0.05 N/m. A positive value means that the face would shrink, and each is the mean of the slab's two sides.

At point 1, one step from the lowest, the slab's stress was:

```
  Direction    XX          YY          ZZ          XY          YZ          ZX
  in kB       0.25018     1.62803     0.42108     0.27850    -0.27894    -0.15954
```

That step changes a principal value by at most 0.15 N/m.

The error bar of this face's principal stresses, in N/m, is 0.151 for the last step and 0.004 for the mesh, as tested on (001), which combine as √(0.151² + 0.004²) = 0.151. It leaves out the thickness and the held atoms.

By Tersoff and Hamann's rule, an STM's current follows the density of the states between the Fermi level and the bias, at the tip. The tip is set to follow the density that those states have on average 2.5 Å above the outermost atom, or 8 times their largest near 5 Å if that is more. From VASP's partial densities the program returned:

| States | Window on the slab's zero (eV) | Levels in it | Density followed (e/Å³) | Lowest and highest tip (Å) | Corrugation (Å) |
| --- | --- | --- | --- | --- | --- |
| filled | −3.58 to −3.07 | 18 | 1.73e−06 | −1.72 and 3.07 | at least 4.79 |

The tip is kept between −2.0 and 5 Å. An image that rests on few levels depends on the k-mesh. A crystal with a gap would have to be doped, or be a thin film on a conductor, to be imaged.

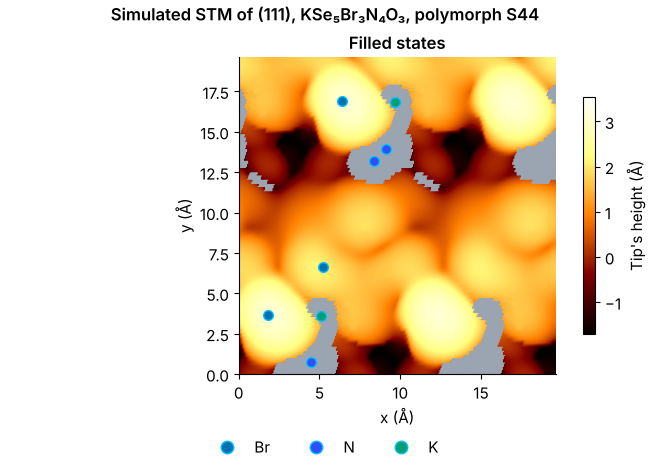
The (111) slab's upper side in a simulated constant-current STM, from its filled states within 0.5 eV of the gap. Heights are from the outermost atom, and the atoms within 1.2 Å of that are marked in the left half. In the grey areas the tip came within 1.5 Å of an atom, or within 0.15 Å of its lowest allowed height, before it reached that current, and gaps of under about 1 Å between such areas are grey too.

### What the slabs give

| Face | DFT (J/m²) | PET-MAD (J/m²) | Ratio | 2γ in DFT (meV/Å²) |
| --- | --- | --- | --- | --- |
| (001) | 0.090 | −0.025 |  | 11.3 |
| (010) | 0.165 | 0.071 | 2.33 | 20.7 |
| (111) | 0.181 | 0.116 | 1.57 | 22.6 |

The errors of (001) in J/m² are 0.003 for further relaxation and 0.000 for the mesh, which combine as √(0.003² + 0.000²) = 0.003 (rounded up to 0.01). The errors of (111) in J/m² are 0.003 for further relaxation, 0.031 for the thickness and 0.000 for the mesh, which combine as √(0.003² + 0.031² + 0.000²) = 0.031. The mesh's was found on (001), and is taken for every face. The error bars cover further relaxation and the mesh, and on (111) alone the thickness. They don't cover the functional's own error.

The least work that parts the crystal along (001) is that of making two faces, 2γ = 0.180 J/m². A real crack takes more. Since that cut breaks no bond of the first shells, it is also the energy of peeling thick flakes apart there.

### Result

Of the 3 faces calculated in r²SCAN+rVV10, the lowest is (001) at 0.09 ± 0.01 J/m², with N outermost. Its cut breaks no bond of the crystal's first shells. Making two such faces takes 2γ = 0.18 J/m², or 11 meV/Å². Next come (010) at roughly 0.17 and (111) at 0.18 ± 0.03 J/m². PET-MAD gives −0.02, 0.07 and 0.12 for these. The error bars cover further relaxation and the mesh, and on (111) alone the thickness. They don't cover the functional's own error. In PET-MAD the 10 faces run from −0.02 to 0.15 J/m².

### Limits

The faces are clean, in vacuum and at 0 K, and have the crystal's own composition. A rearrangement that one shake missed, a reconstruction in a larger cell, another termination or adsorbed molecules could lower them. The relaxation of (111) ended with forces of up to 0.17 eV/Å. Its next step was expected to gain 0.003 J/m², and later ones could gain more. The two sides of (001) differ, so its energy is their mean. The two sides of (010) differ, so its energy is their mean. The two sides of (111) differ, so its energy is their mean. In PET-MAD an atom moves over 2 Å on (110) and (1 0 −1), which may be a reaction. DFT didn't check that, and the ranking depends on it. In PET-MAD the crystal itself gains by a distortion that fits the cell of (001), enough to make over a tenth of that energy. PET-MAD's γ is far from DFT's, so its ranking, its choice of cuts and the shape are unreliable, and no error bar covers that. The (010) slab is polar and has lost the crystal's gap, so its γ may change with the thickness, and a real face would probably reconstruct or take up ions. PET-MAD's test of the thickness didn't settle on (111), so that part of its error bar is unsure. No equilibrium shape is given, since a face has under 0.02 J/m² in PET-MAD, which then can't rank them.

## Adsorption of small molecules on KSe₅Br₃N₄O₃, polymorph S44

### Set-up

The slabs are cut from polymorph S44, as DFT relaxed it. Its indices are those of the surface energies.

The adsorption energy is E = E_both − E_slab − E_molecule, which is negative where the molecule binds. It bears on how the crystal takes to air, and on its use as a sensor or a catalyst.

The face is (010), on its best cut. It is the upper side of the (010) slab, whose other side differs and isn't searched. It is in a slab of 64 atoms whose surface cell is 6.64 by 13.23 Å at 97.5°, with one molecule in it. The sites are searched in PET-MAD, an open machine-learned potential trained on r²SCAN, with the D3 dispersion correction added. In each try the molecule is turned at random, lowered at a random place until it touches, and relaxed together with 16 of the slab's atoms. Those over 4 Å under the top are held. Water is also started split, as OH and H. A molecule counts as split if its own bonds have changed. After each try the molecule is taken away and the face relaxed again. If that lies over 0.05 eV under the clean face, the molecule has also set off a change of the face, and E_slab is the changed face's energy. A try doesn't count if it gains over 6 eV, if it only swaps an H with the slab, or if the molecule or a piece of it ends over 4.5 Å from the slab.

### The search

PET-MAD returned −344.3896 eV for the clean slab, and the following for the molecules alone.

| Molecule | Energy (eV) | Bonds (Å) |
| --- | --- | --- |
| H₂O | −15.3019 | O–H 0.96, O–H 0.96 |
| CO₂ | −24.7570 | C–O 1.16, C–O 1.16 |
| CO | −16.0395 | O–C 1.13 |
| NH₃ | −20.7768 | N–H 1.01, N–H 1.01, N–H 1.01 |

#### H₂O

The contacts are the shortest distance from each of the molecule's elements to the slab, and name the molecule's atom first. The height is its mean above the face's outermost atom.

| Started | Ended | Energy (eV) | E_slab (eV) | Adsorption energy (eV) | Its bonds (Å) | Closest contacts (Å) | Height (Å) | Face's largest move (Å) | Counts |
| --- | --- | --- | --- | --- | --- | --- | --- | --- | --- |
| split | whole | −360.3018 | −344.3896 | −0.610 | O–H 0.96, O–H 0.97 | H–Br 2.50, O–K 2.67 | 1.21 | 1.22 | yes |
| split | whole | −360.2972 | −344.3896 | −0.606 | O–H 0.96, O–H 0.97 | H–Br 2.62, O–K 2.68 | 0.96 | 0.33 | yes |
| split | whole | −360.2945 | −344.3896 | −0.603 | O–H 0.96, O–H 0.97 | H–Br 2.54, O–K 2.68 | 1.12 | 0.42 | yes |
| whole | whole | −360.2942 | −344.3896 | −0.603 | O–H 0.96, O–H 0.97 | H–Br 2.51, O–K 2.67 | 1.33 | 0.65 | yes |
| whole | whole | −360.2922 | −344.3896 | −0.601 | O–H 0.96, O–H 0.97 | H–Br 2.47, O–K 2.67 | 1.08 | 0.51 | yes |
| whole | whole | −360.2838 | −344.3896 | −0.592 | O–H 0.96, O–H 0.96 | O–K 2.67, H–Br 2.71 | 1.04 | 0.95 | yes |
| whole | whole | −360.2834 | −344.3896 | −0.592 | O–H 0.96, O–H 0.97 | H–Br 2.41, O–K 2.67 | 1.56 | 0.48 | yes |
| split | whole | −360.2814 | −344.3896 | −0.590 | O–H 0.96, O–H 0.96 | O–K 2.66, H–Br 2.75 | 1.00 | 0.99 | yes |
| split | whole | −360.2749 | −344.3896 | −0.583 | O–H 0.96, O–H 0.97 | H–Br 2.46, O–K 2.69 | 0.77 | 1.59 | yes, though still falling |
| whole | whole | −360.2732 | −344.3896 | −0.582 | O–H 0.96, O–H 0.96 | O–K 2.65, H–Br 2.77 | 1.08 | 0.47 | yes, though still falling |
| whole | whole | −360.2481 | −344.3896 | −0.557 | O–H 0.96, O–H 0.96 | O–K 2.71, H–Br 2.89 | 0.35 | 1.06 | yes |
| whole | whole | −360.2348 | −344.3896 | −0.543 | O–H 0.96, O–H 0.96 | O–K 2.69, H–Br 2.82 | 0.37 | 0.96 | yes, though still falling |
| whole | whole | −360.1603 | −344.3896 | −0.469 | O–H 0.96, O–H 0.97 | H–Br 2.48, O–K 2.67 | 1.88 | 0.44 | yes |
| whole | whole | −360.1532 | −344.3896 | −0.462 | O–H 0.96, O–H 0.97 | H–Br 2.46, O–K 2.67 | 1.87 | 0.49 | yes |
| whole | whole | −359.9431 | −344.3896 | −0.252 | O–H 0.96, O–H 0.96 | H–Se 2.85, O–N 3.31 | −0.35 | 0.79 | yes |
| whole | whole | −359.9374 | −344.3896 | −0.246 | O–H 0.96, O–H 0.97 | H–Br 2.63, O–N 3.05 | 0.21 | 0.55 | yes |
| whole | whole | −359.8885 | −344.3896 | −0.197 | O–H 0.96, O–H 0.96 | H–Br 2.56, O–Se 3.50 | 1.24 | 0.30 | yes |
| whole | whole | −359.8744 | −344.3896 | −0.183 | O–H 0.96, O–H 0.96 | H–N 2.31, O–N 3.10 | 0.27 | 0.59 | yes |
| split | whole | −359.8542 | −344.3896 | −0.163 | O–H 0.96, O–H 0.96 | H–N 2.41, O–Se 3.18 | 0.47 | 1.49 | yes |
| split | whole | −359.8239 | −344.3896 | −0.132 | O–H 0.96, O–H 0.96 | H–N 2.68, O–N 3.06 | −0.59 | 0.63 | yes |
| whole | whole | −359.8215 | −344.3896 | −0.130 | O–H 0.96, O–H 0.96 | H–N 2.63, O–N 3.09 | 1.30 | 0.93 | yes |
| split | split | −358.9676 | −344.3896 | 0.724 | O–H 0.96 | H–Br 1.44, O–Se 1.86 | −1.35 | 1.45 | yes, though still falling |
| split | split | −358.6805 | −344.3896 | 1.011 | O–H 0.96 | H–O 0.97, O–Br 2.09 | −0.38 | 0.90 | yes |
| split | split | −358.5005 | −344.3896 | 1.191 | O–H 0.96 | H–Se 1.48, O–Se 1.83 | −1.49 | 1.48 | yes |
| split | split | −358.4376 | −344.3896 | 1.254 | O–H 0.97 | H–Br 1.48, O–Se 1.79 | −3.20 | 2.89 | yes |
| split | split | −357.2763 | −344.3896 | 2.415 | O–H 0.98 | H–N 1.03, O–N 1.36 | −2.86 | 0.60 | yes |
| split | split | −357.1411 | −344.3896 | 2.550 | O–H 0.96 | H–Br 1.48, O–Br 2.41 | 0.63 | 0.72 | yes |
| split | split | −355.9590 | −344.3896 | 3.732 | O–H 1.00 | H–N 1.10, O–Se 1.80 | −1.23 | 1.10 | yes, though still falling |

#### CO₂

| Started | Ended | Energy (eV) | E_slab (eV) | Adsorption energy (eV) | Its bonds (Å) | Closest contacts (Å) | Height (Å) | Face's largest move (Å) | Counts |
| --- | --- | --- | --- | --- | --- | --- | --- | --- | --- |
| whole | whole | −369.6590 | −344.3896 | −0.512 | C–O 1.16, C–O 1.16 | O–K 2.81, C–Br 3.68 | 1.76 | 0.82 | yes |
| whole | whole | −369.6549 | −344.3896 | −0.508 | C–O 1.16, C–O 1.16 | O–K 2.83, C–Br 3.45 | 2.19 | 0.43 | yes |
| whole | whole | −369.6432 | −344.3896 | −0.497 | C–O 1.16, C–O 1.16 | O–K 2.84, C–Br 3.47 | 2.52 | 0.29 | yes |
| whole | whole | −369.6302 | −344.3896 | −0.484 | C–O 1.16, C–O 1.16 | O–K 2.85, C–Br 3.50 | 2.33 | 0.94 | yes |
| whole | whole | −369.6090 | −344.3896 | −0.462 | C–O 1.16, C–O 1.17 | O–K 2.92, C–Br 3.55 | 2.84 | 0.30 | yes |
| whole | whole | −369.5937 | −344.3896 | −0.447 | C–O 1.16, C–O 1.16 | O–K 2.91, C–Br 3.46 | 2.83 | 0.35 | yes |
| whole | whole | −369.5892 | −344.3896 | −0.443 | C–O 1.16, C–O 1.17 | O–K 2.94, C–Br 3.49 | 2.32 | 0.85 | yes |
| whole | whole | −369.5737 | −344.3896 | −0.427 | C–O 1.16, C–O 1.16 | O–K 2.86, C–Br 3.75 | 3.16 | 0.39 | yes |
| whole | whole | −369.5678 | −344.3896 | −0.421 | C–O 1.16, C–O 1.16 | C–N 3.05, O–N 3.26 | 0.96 | 0.39 | yes |
| whole | whole | −369.5170 | −344.3896 | −0.370 | C–O 1.16, C–O 1.16 | O–Br 3.47, C–Br 3.54 | 2.28 | 0.40 | yes |
| whole | whole | −369.5038 | −344.3896 | −0.357 | C–O 1.16, C–O 1.16 | C–N 3.01, O–N 3.22 | 0.78 | 0.37 | yes |
| whole | whole | −369.4734 | −344.3896 | −0.327 | C–O 1.16, C–O 1.16 | C–N 3.33, O–N 3.35 | 1.85 | 0.46 | yes |
| whole | whole | −369.4683 | −344.3896 | −0.322 | C–O 1.16, C–O 1.16 | C–N 3.05, O–N 3.11 | 1.73 | 0.33 | yes |
| whole | whole | −369.4474 | −344.3896 | −0.301 | C–O 1.16, C–O 1.16 | O–N 3.31, C–N 3.49 | 1.46 | 0.46 | yes |

#### CO

| Started | Ended | Energy (eV) | E_slab (eV) | Adsorption energy (eV) | Its bonds (Å) | Closest contacts (Å) | Height (Å) | Face's largest move (Å) | Counts |
| --- | --- | --- | --- | --- | --- | --- | --- | --- | --- |
| whole | whole | −360.7144 | −344.3896 | −0.285 | O–C 1.12 | C–K 3.13, O–N 3.37 | 1.75 | 0.80 | yes |
| whole | whole | −360.6759 | −344.3896 | −0.247 | O–C 1.12 | C–K 3.19, O–Br 3.78 | 2.48 | 0.29 | yes |
| whole | whole | −360.6425 | −344.3896 | −0.213 | O–C 1.13 | O–K 3.01, C–N 3.54 | 1.84 | 0.55 | yes |
| whole | whole | −360.6418 | −344.3896 | −0.213 | O–C 1.13 | O–K 3.04, C–N 3.53 | 1.90 | 0.50 | yes |
| whole | whole | −360.6166 | −344.3896 | −0.188 | O–C 1.12 | C–K 3.18, O–Br 3.89 | 2.96 | 0.27 | yes |
| whole | whole | −360.6142 | −344.3896 | −0.185 | O–C 1.13 | C–K 3.17, O–Br 3.76 | 2.88 | 0.36 | yes |
| whole | whole | −360.5579 | −344.3896 | −0.129 | O–C 1.13 | O–N 3.21, C–N 3.56 | 1.47 | 0.57 | yes |
| whole | whole | −360.5522 | −344.3896 | −0.123 | O–C 1.13 | O–N 3.43, C–N 3.56 | 1.37 | 0.60 | yes |
| whole | whole | −360.5490 | −344.3896 | −0.120 | O–C 1.13 | C–N 3.53, O–N 3.67 | 1.83 | 0.68 | yes |
| whole | whole | −360.5484 | −344.3896 | −0.119 | O–C 1.13 | C–Br 3.58, O–Br 3.97 | 2.44 | 0.24 | yes |
| whole | whole | −360.5429 | −344.3896 | −0.114 | O–C 1.13 | C–N 3.41, O–N 3.62 | 2.47 | 0.73 | yes |
| whole | whole | −360.5296 | −344.3896 | −0.101 | O–C 1.13 | C–N 3.31, O–N 3.38 | −0.10 | 1.04 | yes |
| whole | whole | −360.5233 | −344.3896 | −0.094 | O–C 1.13 | C–N 3.19, O–N 3.42 | 2.13 | 0.46 | yes |
| whole | whole | −360.5213 | −344.3896 | −0.092 | O–C 1.13 | O–Br 3.52, C–N 3.74 | 2.36 | 0.14 | yes |

#### NH₃

| Started | Ended | Energy (eV) | E_slab (eV) | Adsorption energy (eV) | Its bonds (Å) | Closest contacts (Å) | Height (Å) | Face's largest move (Å) | Counts |
| --- | --- | --- | --- | --- | --- | --- | --- | --- | --- |
| whole | whole | −365.7293 | −344.3896 | −0.563 | N–H 1.01, N–H 1.01, N–H 1.02 | H–O 2.64, N–K 2.78 | 1.22 | 0.65 | yes |
| whole | whole | −365.7272 | −344.3896 | −0.561 | N–H 1.01, N–H 1.01, N–H 1.02 | H–Br 2.77, N–K 2.79 | 1.48 | 0.67 | yes |
| whole | whole | −365.4115 | −344.3896 | −0.245 | N–H 1.01, N–H 1.01, N–H 1.01 | H–N 2.90, N–Se 3.19 | −0.63 | 0.86 | yes |
| whole | whole | −365.3966 | −344.3896 | −0.230 | N–H 1.01, N–H 1.01, N–H 1.01 | H–Br 2.81, N–K 3.25 | 1.52 | 0.95 | yes |
| whole | whole | −365.3912 | −344.3896 | −0.225 | N–H 1.01, N–H 1.01, N–H 1.01 | H–Br 2.86, N–K 3.23 | 1.61 | 0.60 | yes |
| whole | whole | −365.3877 | −344.3896 | −0.221 | N–H 1.01, N–H 1.01, N–H 1.01 | H–Se 3.03, N–Se 3.25 | −0.13 | 0.85 | yes, though still falling |
| whole | whole | −365.3412 | −344.3896 | −0.175 | N–H 1.01, N–H 1.01, N–H 1.01 | H–N 2.76, N–Se 3.16 | 0.93 | 0.61 | yes |
| whole | whole | −365.3373 | −344.3896 | −0.171 | N–H 1.01, N–H 1.01, N–H 1.01 | H–Br 2.89, N–Br 3.36 | 2.08 | 0.18 | yes |
| whole | whole | −365.3336 | −344.3896 | −0.167 | N–H 1.01, N–H 1.01, N–H 1.01 | H–Br 2.82, N–Se 3.75 | 1.93 | 0.58 | yes |
| whole | whole | −365.3297 | −344.3896 | −0.163 | N–H 1.01, N–H 1.01, N–H 1.01 | H–N 2.81, N–Se 3.01 | 1.34 | 0.93 | yes |
| whole | whole | −365.3236 | −344.3896 | −0.157 | N–H 1.01, N–H 1.01, N–H 1.01 | H–Br 2.86, N–N 3.55 | 1.81 | 0.90 | yes |
| whole | whole | −365.2953 | −344.3896 | −0.129 | N–H 1.01, N–H 1.01, N–H 1.01 | H–N 2.99, N–N 3.04 | 0.64 | 0.73 | yes |
| whole | whole | −365.2903 | −344.3896 | −0.124 | N–H 1.01, N–H 1.01, N–H 1.01 | H–Br 2.82, N–Br 3.61 | 2.71 | 0.61 | yes |
| whole | whole | −365.2540 | −344.3896 | −0.088 | N–H 1.01, N–H 1.01, N–H 1.01 | H–Br 2.84, N–Br 3.57 | 2.91 | 0.34 | yes |

For the most strongly bound try, H₂O, E = −360.3018 − (−344.3896) − (−15.3019) = −0.610 eV.

### The check in DFT

These lowest tries are run as they are in r²SCAN+rVV10, with a dipole correction, a 600 eV cutoff and a 3×2×1 mesh. Forces remain, since DFT relaxes nothing here and the held atoms never moved. For the clean slab VASP printed:

```
       N       E                     dE             d eps       ncg     rms          rms(c)
DAV:   1    -0.718742422925E+03   -0.71874E+03   -0.66087E+01  2432   0.158E+01    0.119E+01
DAV:   2    -0.105261081035E+04   -0.33387E+03   -0.70719E+02  3400   0.546E+01    0.694E+01
DAV:   3    -0.707939568601E+03    0.34467E+03   -0.38235E+02  3256   0.449E+01    0.881E+00
DAV:   4    -0.712236139216E+03   -0.42966E+01   -0.52894E+01  2952   0.125E+01    0.515E+00
DAV:   5    -0.713055145646E+03   -0.81901E+00   -0.13661E+01  3176   0.796E+00    0.371E+00
DAV:   6    -0.712794063244E+03    0.26108E+00   -0.12634E+00  3216   0.312E+00    0.260E+00
DAV:   7    -0.712627993675E+03    0.16607E+00   -0.31433E-01  3536   0.157E+00    0.186E+00
DAV:   8    -0.712482102143E+03    0.14589E+00   -0.16593E-01  3280   0.155E+00    0.108E+00
DAV:   9    -0.712422912526E+03    0.59190E-01   -0.13654E-01  3168   0.111E+00    0.624E-01
DAV:  10    -0.712404429026E+03    0.18483E-01   -0.47801E-02  3176   0.674E-01    0.441E-01
DAV:  11    -0.712390185258E+03    0.14244E-01   -0.17556E-02  3160   0.480E-01    0.287E-01
DAV:  12    -0.712382610570E+03    0.75747E-02   -0.14705E-02  3192   0.331E-01    0.190E-01
DAV:  13    -0.712378695624E+03    0.39149E-02   -0.59375E-03  3144   0.242E-01    0.125E-01
DAV:  14    -0.712377860184E+03    0.83544E-03   -0.50042E-03  3112   0.173E-01    0.135E-01
DAV:  15    -0.712378028191E+03   -0.16801E-03   -0.12819E-03  2952   0.903E-02    0.133E-01
DAV:  16    -0.712378051042E+03   -0.22851E-04   -0.88584E-05  1832   0.420E-02
   1 F= -.71237805E+03 E0= -.71237536E+03  d E =-.538918E-02

  FREE ENERGIE OF THE ION-ELECTRON SYSTEM (eV)
  ---------------------------------------------------
  free  energy   TOTEN  =      -712.37805104 eV

  energy  without entropy=     -712.37266186  energy(sigma->0) =     -712.37535645

 dipolmoment           0.000000      0.000000     -1.203559 electrons x Angstroem
```

With H₂O:

```
       N       E                     dE             d eps       ncg     rms          rms(c)
DAV:   1    -0.729218339363E+03   -0.72922E+03   -0.81652E+00  2616   0.141E+01    0.593E+00
DAV:   2    -0.733465080155E+03   -0.42467E+01   -0.30313E+00  3376   0.171E+01    0.964E+00
DAV:   3    -0.728137015588E+03    0.53281E+01   -0.11149E+00  2912   0.128E+01    0.298E+00
DAV:   4    -0.728312639606E+03   -0.17562E+00   -0.14381E+00  2816   0.286E+00    0.213E+00
DAV:   5    -0.728136574045E+03    0.17607E+00   -0.30973E-01  3328   0.170E+00    0.118E+00
DAV:   6    -0.728084807353E+03    0.51767E-01   -0.18103E-01  3120   0.107E+00    0.596E-01
DAV:   7    -0.728055271939E+03    0.29535E-01   -0.51822E-02  3488   0.778E-01    0.351E-01
DAV:   8    -0.728028348164E+03    0.26924E-01   -0.17741E-02  3288   0.699E-01    0.213E-01
DAV:   9    -0.728012475422E+03    0.15873E-01   -0.19230E-02  3144   0.567E-01    0.144E-01
DAV:  10    -0.728029759356E+03   -0.17284E-01   -0.13381E-02  3192   0.420E-01    0.153E+00
DAV:  11    -0.728005125210E+03    0.24634E-01   -0.13989E-02  2248   0.368E-01    0.151E-01
DAV:  12    -0.728010123994E+03   -0.49988E-02   -0.69004E-03  2280   0.211E-01    0.649E-02
DAV:  13    -0.728010000789E+03    0.12320E-03   -0.17395E-03  3176   0.160E-01    0.866E-02
DAV:  14    -0.728010108695E+03   -0.10791E-03   -0.11662E-03  2688   0.881E-02    0.611E-02
DAV:  15    -0.728010669867E+03   -0.56117E-03   -0.17615E-04  2184   0.597E-02    0.119E-01
DAV:  16    -0.728010576906E+03    0.92962E-04   -0.16225E-04  1984   0.404E-02    0.113E-01
DAV:  17    -0.728010233635E+03    0.34327E-03   -0.23324E-05  1488   0.342E-02    0.586E-02
DAV:  18    -0.728010218601E+03    0.15035E-04   -0.36289E-05  1528   0.195E-02
   1 F= -.72801022E+03 E0= -.72800801E+03  d E =-.441678E-02

  FREE ENERGIE OF THE ION-ELECTRON SYSTEM (eV)
  ---------------------------------------------------
  free  energy   TOTEN  =      -728.01021860 eV

  energy  without entropy=     -728.00580182  energy(sigma->0) =     -728.00801021

 dipolmoment           0.000000      0.000000     -1.097238 electrons x Angstroem

 POSITION                                       TOTAL-FORCE (eV/Angst)
 -----------------------------------------------------------------------------------
      0.41108     12.37155     27.45477        -0.035678      0.021426     -0.010174
      1.81546     12.95780     27.63991         0.001462      0.021816     -0.010920
      3.87043      4.21289      8.37629        -0.675531     -0.086633     -0.372812
      4.84770      4.42040      8.81876         0.615562      0.158214      0.318354
      1.10784      5.07433      9.99117         0.361959     -0.016636     -0.680900
      0.62623      5.15229     10.96882        -0.293940      0.082209      0.732136
      1.73481      3.52491     13.82543        -0.017982      0.006808     -0.014681
      1.59754      4.57951     14.09552         0.012202     -0.022140      0.028456
      4.71391      4.83736     15.65367        -0.011501     -0.003024      0.015078
      5.64852      4.73682     16.22151         0.011064      0.010155     -0.002308
      0.41712      2.28143     18.10609        -0.007222     -0.006261      0.017439
      0.45281      3.20467     18.69847         0.007075      0.021831      0.006233
      4.26333      4.20695     19.74073        -0.006556     -0.021042     -0.005370
      3.89776      3.28413     20.20908         0.025554      0.011797     -0.010524
      4.80229      1.21120     23.55072         0.288355     -0.731676     -0.595604
      4.47462      1.99550     24.23475        -0.297171      0.697419      0.576969
      1.86590      2.65286     26.40450         0.669480      0.028287      0.390366
      0.91128      2.57402     25.87843        -0.658315     -0.042930     -0.374756
      6.06654      0.18863      9.34767        -0.020535      0.016621      0.080595
      1.22293     11.57663     11.82488        -0.156786     -0.079650      0.177445
      6.22878      1.84817     11.41716        -0.023746     -0.024361      0.118236
      3.88054      0.64976     13.52430         0.065372      0.146196      0.150361
      0.11219     11.52541     14.80230        -0.010720      0.017654      0.122597
      6.11170      1.07101     14.89780         0.086942      0.027745      0.003808
      0.40251     12.10091     18.81796        -0.005409      0.016334      0.153679
      4.38414      9.39243     21.09888        -0.096341     -0.156924      0.211154
      0.83820     12.86535     21.31083        -0.008751     -0.053750      0.273497
     -1.33792     11.42435     23.12382        -0.061937     -0.008611      0.065352
      3.32179      9.09940     24.10671         0.058434      0.009748      0.046075
      0.94785     11.80386     24.40841         0.053415     -0.018167      0.069942
      1.30840     12.14789     27.74375         0.010954     -0.034289      0.017155
      1.30193      0.57238     12.99508        -0.021382     -0.032293     -0.126303
     -1.28411     12.64873     16.76907        -0.007161      0.004330     -0.208915
      2.75318     11.38418     22.45606        -0.034775      0.055045     -0.065793
      2.05892     10.13668     26.15616        -0.001373      0.051282     -0.040344
      2.75992     11.02603      9.02551        -0.064879     -0.089916      0.053706
      1.77249      9.05869      9.74218         0.112764      0.137673      0.055101
     -0.49508      9.46418      9.79239        -0.058465     -0.096157     -0.130322
     -0.07154      1.67526      9.82016        -0.094506      0.068493     -0.098692
      2.53181     12.29910     11.10884         0.103921      0.036939     -0.297359
      1.25483      8.85115     13.32643         0.067895      0.052403      0.034694
      4.43792      8.14370     14.27800        -0.136384     -0.095499     -0.022826
      1.60716     11.08655     14.30157        -0.120871      0.088817     -0.534158
      4.70269      1.76299     14.41424         0.008898     -0.110787     -0.318546
     -0.02901      7.86013     14.98127         0.020162     -0.065758      0.155086
     -0.58886      9.35238     18.28933        -0.030323     -0.008170      0.051147
      5.26720      7.23714     18.81696         0.028019      0.010670      0.031944
      3.01660      7.55010     19.20938        -0.064094     -0.101039     -0.107001
      2.82552      0.14529     19.74191        -0.053485     -0.006216     -0.301416
     -0.94403     10.24074     20.54545         0.176493      0.169650     -0.329931
      4.51614      6.38414     22.81747         0.043360      0.013252      0.044577
      1.08975      5.54842     23.78749         0.016981     -0.130701     -0.153088
      4.81597      8.67692     23.59313        -0.030808      0.081903     -0.283486
     -0.47518     12.50971     24.00019         0.003202      0.001937     -0.117752
      3.23532      5.56311     24.59676        -0.009969     -0.007499     -0.117563
      5.35264      8.34870      7.86166         0.039617      0.081720      0.109869
      2.53759      1.41115      9.93620         0.131686     -0.061265      0.056064
      4.30461     11.08047     12.34917         0.042596      0.004065      0.031123
      4.27060      6.58653     12.51618         0.024462      0.005796      0.031822
      2.70200     10.39752     16.38226         0.097839     -0.098357      0.313030
      3.36753      1.64288     16.59377        -0.084745     -0.039015      0.188132
      2.00427      6.38136     17.41409         0.056040      0.092517      0.142801
      3.68099     12.70931     19.61820         0.027104     -0.051288      0.089105
      0.84874      8.90331     21.62177         0.029010     -0.079432      0.104905
      1.10258      3.63944     22.35772        -0.096997      0.179139      0.186322
     -0.65836      8.12339     25.75721         0.013205     -0.027364      0.035285
      4.84938     12.29100     26.26928        -0.012746     -0.023039      0.041907
 -----------------------------------------------------------------------------------
    total drift:                                0.065549     -0.072177     -0.119319
```

For H₂O alone:

```
  FREE ENERGIE OF THE ION-ELECTRON SYSTEM (eV)
  ---------------------------------------------------
  free  energy   TOTEN  =       -15.06444121 eV

  energy  without entropy=      -15.06444121  energy(sigma->0) =      -15.06444121
```

So E = −728.0080 − (−712.3754) − (−15.0644) = −0.568 eV, against PET-MAD's −0.610. The largest force on the molecule's atoms is 0.04 eV/Å.

With NH₃:

```
       N       E                     dE             d eps       ncg     rms          rms(c)
DAV:   1    -0.742233622680E+03   -0.74223E+03   -0.75914E+00  2432   0.166E+01    0.133E+01
DAV:   2    -0.122724089521E+04   -0.48501E+03   -0.61990E+02  3560   0.632E+01    0.812E+01
DAV:   3    -0.704955809731E+03    0.52229E+03   -0.42578E+02  3360   0.555E+01    0.127E+01
DAV:   4    -0.729123241579E+03   -0.24167E+02   -0.21762E+02  3048   0.196E+01    0.589E+00
DAV:   5    -0.733766882271E+03   -0.46436E+01   -0.50033E+01  3280   0.141E+01    0.437E+00
DAV:   6    -0.733651815487E+03    0.11507E+00   -0.29510E+00  3408   0.437E+00    0.317E+00
DAV:   7    -0.733455803287E+03    0.19601E+00   -0.45319E-01  3632   0.182E+00    0.226E+00
DAV:   8    -0.733287944760E+03    0.16786E+00   -0.22476E-01  3544   0.172E+00    0.125E+00
DAV:   9    -0.733229303422E+03    0.58641E-01   -0.14030E-01  3208   0.117E+00    0.913E-01
DAV:  10    -0.733195284769E+03    0.34019E-01   -0.42963E-02  3352   0.771E-01    0.709E-01
DAV:  11    -0.733166682821E+03    0.28602E-01   -0.25787E-02  3128   0.699E-01    0.503E-01
DAV:  12    -0.733146226701E+03    0.20456E-01   -0.30348E-02  3144   0.650E-01    0.328E-01
DAV:  13    -0.733137690180E+03    0.85365E-02   -0.27107E-02  3216   0.482E-01    0.231E-01
DAV:  14    -0.733136030159E+03    0.16600E-02   -0.91210E-03  3448   0.286E-01    0.180E-01
DAV:  15    -0.733133990882E+03    0.20393E-02   -0.51001E-03  2632   0.237E-01    0.127E-01
DAV:  16    -0.733132926000E+03    0.10649E-02   -0.47400E-03  3008   0.166E-01    0.116E-01
DAV:  17    -0.733131751952E+03    0.11740E-02   -0.99084E-04  2816   0.145E-01    0.991E-02
DAV:  18    -0.733131215682E+03    0.53627E-03   -0.78964E-04  2840   0.136E-01    0.144E-01
DAV:  19    -0.733131299617E+03   -0.83935E-04   -0.79688E-04  2536   0.656E-02    0.170E-01
DAV:  20    -0.733131484593E+03   -0.18498E-03   -0.10479E-04  1680   0.597E-02    0.181E-01
DAV:  21    -0.733130906739E+03    0.57785E-03   -0.74265E-04  2736   0.141E-01    0.131E-01
DAV:  22    -0.733130457348E+03    0.44939E-03   -0.13341E-03  3072   0.148E-01    0.147E-01
DAV:  23    -0.733130277319E+03    0.18003E-03   -0.99947E-04  2808   0.680E-02    0.123E-01
DAV:  24    -0.733130261598E+03    0.15721E-04   -0.52757E-05  1512   0.310E-02
   1 F= -.73313026E+03 E0= -.73312707E+03  d E =-.638479E-02

  FREE ENERGIE OF THE ION-ELECTRON SYSTEM (eV)
  ---------------------------------------------------
  free  energy   TOTEN  =      -733.13026160 eV

  energy  without entropy=     -733.12387681  energy(sigma->0) =     -733.12706920

 dipolmoment           0.000000      0.000000     -1.269893 electrons x Angstroem

 POSITION                                       TOTAL-FORCE (eV/Angst)
 -----------------------------------------------------------------------------------
      0.27267     12.46286     27.76326        -0.020208      0.023628     -0.033742
      1.73045     12.81045     28.40921         0.038856      0.042949      0.044109
      1.47416     12.98230     26.81302         0.009730      0.029079     -0.040455
      3.87043      4.21289      8.37629        -0.660821     -0.083217     -0.363311
      4.84770      4.42040      8.81876         0.600708      0.154455      0.314130
      1.10784      5.07433      9.99117         0.355828     -0.015353     -0.666271
      0.62623      5.15229     10.96882        -0.288018      0.081722      0.722887
      1.73481      3.52491     13.82543        -0.019763      0.020709     -0.011524
      1.59754      4.57951     14.09552         0.014092     -0.033456      0.024646
      4.71391      4.83736     15.65367        -0.006854     -0.001423      0.016052
      5.64852      4.73682     16.22151         0.008573      0.012324     -0.006199
      0.41712      2.28143     18.10609        -0.006952     -0.005465      0.015679
      0.45281      3.20467     18.69847         0.006631      0.025797      0.005649
      4.26333      4.20695     19.74073        -0.006498     -0.019217     -0.005328
      3.89776      3.28413     20.20908         0.023789      0.010660     -0.008475
      4.74294      1.33273     23.26611         0.205592     -0.895035     -0.487637
      4.51147      2.24185     23.82255        -0.197074      0.851433      0.478653
      1.32584      3.08622     26.43311        -0.471538      0.629909      0.446399
      1.91093      2.32496     25.91319         0.457644     -0.667624     -0.434612
      1.27391     12.38740     27.61113        -0.018724     -0.081417      0.034166
      6.06654      0.18863      9.34767        -0.019532      0.021208      0.080716
      1.22293     11.57663     11.82488        -0.160452     -0.078154      0.182786
      6.22878      1.84817     11.41716        -0.023732     -0.020463      0.123658
      3.88054      0.64976     13.52430         0.065105      0.148025      0.149483
      0.11219     11.52541     14.80230        -0.015792      0.018972      0.121253
      6.11170      1.07101     14.89780         0.086260      0.029354      0.000323
      0.40251     12.10091     18.81796        -0.006874      0.016607      0.149501
      4.38414      9.39243     21.09888        -0.140816     -0.180525      0.224440
      0.83820     12.86535     21.31083        -0.021485     -0.032297      0.232107
     -1.31178     11.45453     23.05476        -0.064988     -0.068283      0.036690
      3.29757      9.15639     24.08729         0.051398     -0.007948     -0.004249
      0.88486     11.96758     24.45174         0.031709     -0.036524      0.053425
      1.30193      0.57238     12.99508        -0.020059     -0.029481     -0.116987
     -1.28411     12.64873     16.76907        -0.007130     -0.000127     -0.198836
      2.73587     11.44767     22.51100        -0.027328      0.025892     -0.058918
      1.94624     10.15540     26.09316         0.004486      0.056813     -0.045708
      2.75992     11.02603      9.02551        -0.062120     -0.082728      0.064091
      1.77249      9.05869      9.74218         0.111802      0.133472      0.062766
     -0.49508      9.46418      9.79239        -0.070311     -0.097813     -0.137404
     -0.07154      1.67526      9.82016        -0.094786      0.062673     -0.095227
      2.53181     12.29910     11.10884         0.108786      0.022861     -0.296219
      1.25483      8.85115     13.32643         0.064962      0.053336      0.036672
      4.43792      8.14370     14.27800        -0.132212     -0.094008     -0.020417
      1.60716     11.08655     14.30157        -0.115435      0.083551     -0.526852
      4.70269      1.76299     14.41424         0.006520     -0.111640     -0.309677
     -0.02901      7.86013     14.98127         0.018503     -0.064734      0.152263
     -0.58886      9.35238     18.28933        -0.036073     -0.008372      0.059594
      5.26720      7.23714     18.81696         0.021943     -0.003245      0.023806
      3.01660      7.55010     19.20938        -0.061661     -0.098920     -0.113309
      2.82552      0.14529     19.74191        -0.041448     -0.004313     -0.317183
     -0.94403     10.24074     20.54545         0.217275      0.243418     -0.353974
      4.46007      6.42530     22.79869         0.007563     -0.004655      0.043126
      1.03832      5.57008     23.76466         0.054809     -0.135491     -0.181235
      4.78376      8.71525     23.56682        -0.019983      0.107338     -0.266193
     -0.52875     12.61364     23.91686         0.029588      0.034828     -0.091590
      3.17426      5.63736     24.59178        -0.011120     -0.022529     -0.108966
      5.35264      8.34870      7.86166         0.045832      0.087258      0.129549
      2.53759      1.41115      9.93620         0.125873     -0.056471      0.059566
      4.30461     11.08047     12.34917         0.038201      0.008650      0.035760
      4.27060      6.58653     12.51618         0.022788      0.005088      0.036495
      2.70200     10.39752     16.38226         0.096594     -0.098551      0.305327
      3.36753      1.64288     16.59377        -0.082905     -0.036876      0.179532
      2.00427      6.38136     17.41409         0.053796      0.097197      0.132770
      3.68099     12.70931     19.61820         0.011714     -0.058930      0.094757
      0.84874      8.90331     21.62177         0.044076     -0.038135      0.118250
      1.10258      3.63944     22.35772        -0.091469      0.206496      0.198705
     -0.71569      8.14564     25.75171         0.011733     -0.033913      0.071346
      4.60570     12.49566     26.04298        -0.028596     -0.038372      0.039371
 -----------------------------------------------------------------------------------
    total drift:                                0.082349     -0.107656     -0.220224
```

For NH₃ alone:

```
  FREE ENERGIE OF THE ION-ELECTRON SYSTEM (eV)
  ---------------------------------------------------
  free  energy   TOTEN  =       -20.19720939 eV

  energy  without entropy=      -20.19720939  energy(sigma->0) =      -20.19720939
```

So E = −733.1271 − (−712.3754) − (−20.1972) = −0.555 eV, against PET-MAD's −0.563. The largest force on the molecule's atoms is 0.09 eV/Å.

With CO₂:

```
       N       E                     dE             d eps       ncg     rms          rms(c)
DAV:   1    -0.744241932824E+03   -0.74424E+03   -0.66893E+01  2492   0.161E+01    0.120E+01
DAV:   2    -0.109268357316E+04   -0.34844E+03   -0.68766E+02  3588   0.553E+01    0.717E+01
DAV:   3    -0.739720255063E+03    0.35296E+03   -0.38047E+02  3376   0.439E+01    0.665E+00
DAV:   4    -0.738975842037E+03    0.74441E+00   -0.36870E+01  3064   0.116E+01    0.501E+00
DAV:   5    -0.738560167823E+03    0.41567E+00   -0.29994E+00  3384   0.569E+00    0.342E+00
DAV:   6    -0.738199135542E+03    0.36103E+00   -0.90697E-01  3360   0.260E+00    0.225E+00
DAV:   7    -0.738012375307E+03    0.18676E+00   -0.31606E-01  3632   0.168E+00    0.146E+00
DAV:   8    -0.737906175755E+03    0.10620E+00   -0.15279E-01  3296   0.130E+00    0.856E-01
DAV:   9    -0.737857621171E+03    0.48555E-01   -0.10386E-01  3408   0.100E+00    0.399E-01
DAV:  10    -0.737852776179E+03    0.48450E-02   -0.41885E-02  3384   0.493E-01    0.315E-01
DAV:  11    -0.737847304415E+03    0.54718E-02   -0.67041E-03  3288   0.331E-01    0.264E-01
DAV:  12    -0.737841256242E+03    0.60482E-02   -0.77129E-03  3128   0.318E-01    0.122E-01
DAV:  13    -0.737841319903E+03   -0.63661E-04   -0.60326E-03  3264   0.198E-01    0.967E-02
DAV:  14    -0.737841944460E+03   -0.62456E-03   -0.14979E-03  2960   0.124E-01    0.644E-02
DAV:  15    -0.737843321154E+03   -0.13767E-02   -0.14525E-03  3040   0.916E-02    0.476E-02
DAV:  16    -0.737844718268E+03   -0.13971E-02   -0.37216E-04  2600   0.601E-02    0.366E-02
DAV:  17    -0.737845713822E+03   -0.99555E-03   -0.12540E-04  2048   0.439E-02    0.415E-02
DAV:  18    -0.737846567953E+03   -0.85413E-03   -0.17202E-04  2136   0.560E-02    0.226E-02
DAV:  19    -0.737847034049E+03   -0.46610E-03   -0.20483E-04  2264   0.518E-02    0.369E-02
DAV:  20    -0.737847132189E+03   -0.98140E-04   -0.12500E-04  2024   0.410E-02    0.187E-02
DAV:  21    -0.737847184874E+03   -0.52685E-04   -0.62065E-05  1552   0.380E-02
   1 F= -.73784718E+03 E0= -.73784463E+03  d E =-.510225E-02

  FREE ENERGIE OF THE ION-ELECTRON SYSTEM (eV)
  ---------------------------------------------------
  free  energy   TOTEN  =      -737.84718487 eV

  energy  without entropy=     -737.84208262  energy(sigma->0) =     -737.84463375

 dipolmoment           0.000000      0.000000     -1.266873 electrons x Angstroem

 POSITION                                       TOTAL-FORCE (eV/Angst)
 -----------------------------------------------------------------------------------
      3.79123      0.09709     28.33068        -0.011414     -0.051758     -0.052335
      3.87043      4.21289      8.37629        -0.669299     -0.086524     -0.368511
      4.84770      4.42040      8.81876         0.608029      0.154788      0.316281
      1.10784      5.07433      9.99117         0.357975     -0.018123     -0.672395
      0.62623      5.15229     10.96882        -0.290314      0.079635      0.725565
      1.73481      3.52491     13.82543        -0.019779      0.015657     -0.013327
      1.59754      4.57951     14.09552         0.012704     -0.031402      0.025110
      4.71391      4.83736     15.65367        -0.011165     -0.003869      0.013531
      5.64852      4.73682     16.22151         0.009868      0.009916     -0.005217
      0.41712      2.28143     18.10609        -0.007592     -0.004511      0.014519
      0.45281      3.20467     18.69847         0.006653      0.021169      0.004072
      4.26333      4.20695     19.74073        -0.006922     -0.019299     -0.007488
      3.89776      3.28413     20.20908         0.024939      0.011676     -0.013778
      4.87312      1.23664     23.73151        -0.093545     -0.718529     -0.592520
      4.99377      2.05094     24.44831         0.078983      0.694484      0.580078
      1.47949      3.09411     26.57159        -0.334689      0.623416      0.443892
      1.92252      2.27557     26.00022         0.320727     -0.662622     -0.449276
      6.06654      0.18863      9.34767        -0.020521      0.021406      0.080536
      1.22293     11.57663     11.82488        -0.155968     -0.076805      0.178071
      6.22878      1.84817     11.41716        -0.023618     -0.022485      0.115739
      3.88054      0.64976     13.52430         0.062610      0.144221      0.147517
      0.11219     11.52541     14.80230        -0.008742      0.016203      0.120232
      6.11170      1.07101     14.89780         0.086280      0.028674      0.002086
      0.40251     12.10091     18.81796        -0.018862     -0.000132      0.127395
      4.38414      9.39243     21.09888        -0.070759     -0.123250      0.244918
      0.83820     12.86535     21.31083         0.002246     -0.048694      0.209349
     -1.32470     11.40061     23.22387        -0.012451      0.072232      0.091839
      3.36273      9.08333     24.17472        -0.013558      0.040892      0.073529
      0.98702     11.82170     24.45970         0.049407     -0.014720      0.053474
      1.93492     12.06879     28.21742        -0.018810     -0.101781     -0.011273
      3.92171      1.23788     28.45937         0.021263      0.151786      0.013120
      1.30193      0.57238     12.99508        -0.020577     -0.025116     -0.122467
     -1.28411     12.64873     16.76907        -0.003977      0.003354     -0.205821
      2.76566     11.42817     22.49658        -0.037759      0.009793     -0.125096
      2.02571     10.15541     26.15884         0.007610      0.019246     -0.063026
      2.75992     11.02603      9.02551        -0.064616     -0.087809      0.054645
      1.77249      9.05869      9.74218         0.113652      0.133905      0.056652
     -0.49508      9.46418      9.79239        -0.063376     -0.096149     -0.132539
     -0.07154      1.67526      9.82016        -0.095926      0.066439     -0.096630
      2.53181     12.29910     11.10884         0.102591      0.033873     -0.294319
      1.25483      8.85115     13.32643         0.067072      0.051099      0.035748
      4.43792      8.14370     14.27800        -0.136981     -0.096274     -0.022437
      1.60716     11.08655     14.30157        -0.121768      0.088365     -0.528886
      4.70269      1.76299     14.41424         0.006218     -0.107723     -0.311364
     -0.02901      7.86013     14.98127         0.019562     -0.066395      0.154539
     -0.58886      9.35238     18.28933        -0.024859     -0.007336      0.042623
      5.26720      7.23714     18.81696         0.029373      0.021294      0.034272
      3.01660      7.55010     19.20938        -0.066083     -0.098592     -0.105067
      2.82552      0.14529     19.74191        -0.076029     -0.022776     -0.212470
     -0.94403     10.24074     20.54545         0.135866      0.169247     -0.286381
      4.53337      6.38492     22.80525         0.037463      0.072536      0.057133
      1.11906      5.53231     23.80580         0.020277     -0.127655     -0.158544
      4.84513      8.67549     23.62032        -0.057843     -0.032165     -0.353842
     -0.48003     12.48537     24.12684         0.081315     -0.018869     -0.188567
      3.27930      5.52697     24.58406         0.007884     -0.016142     -0.124402
      5.35264      8.34870      7.86166         0.040202      0.080685      0.112942
      2.53759      1.41115      9.93620         0.129911     -0.057663      0.056320
      4.30461     11.08047     12.34917         0.040177      0.006753      0.033767
      4.27060      6.58653     12.51618         0.022917      0.002432      0.034429
      2.70200     10.39752     16.38226         0.095600     -0.098313      0.308718
      3.36753      1.64288     16.59377        -0.082462     -0.037319      0.178213
      2.00427      6.38136     17.41409         0.055896      0.091905      0.141025
      3.68099     12.70931     19.61820         0.045547     -0.061242      0.099914
      0.84874      8.90331     21.62177         0.071942     -0.054801      0.127083
      1.10258      3.63944     22.35772        -0.068399      0.172035      0.186007
     -0.57550      8.04733     25.73185         0.029303     -0.015769      0.104646
      5.00765     12.11083     26.40488        -0.093397      0.003496      0.118448
 -----------------------------------------------------------------------------------
    total drift:                                0.112997     -0.049492     -0.118008
```

For CO₂ alone:

```
  FREE ENERGIE OF THE ION-ELECTRON SYSTEM (eV)
  ---------------------------------------------------
  free  energy   TOTEN  =       -25.19075556 eV

  energy  without entropy=      -25.19075556  energy(sigma->0) =      -25.19075556
```

So E = −737.8446 − (−712.3754) − (−25.1908) = −0.279 eV, against PET-MAD's −0.512. The largest force on the molecule's atoms is 0.15 eV/Å.

### Result

| Molecule | PET-MAD (eV) | DFT at that geometry, where checked (eV) | Closest contacts (Å) |
| --- | --- | --- | --- |
| H₂O | −0.61 | −0.57 | H–Br 2.50, O–K 2.67 |
| NH₃ | −0.56 | −0.55 | H–O 2.64, N–K 2.78 |
| CO₂ | −0.51 | −0.28 | O–K 2.81, C–Br 3.68 |
| CO | −0.29 |  | C–K 3.13, O–N 3.37 |
| H₂O, split | 0.72 or lower |  | H–Br 1.44, O–Se 1.86 |

DFT differs from PET-MAD by +0.04, +0.01 and +0.23 eV. The largest in size, 0.23 eV, is taken as PET-MAD's error bar for the molecules that were checked.

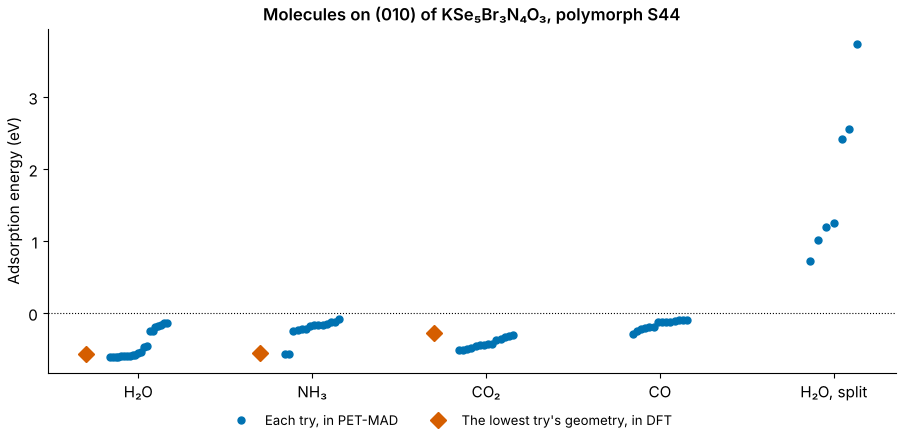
The adsorption energy at the end of each try that counts. Below zero the molecule is bound.

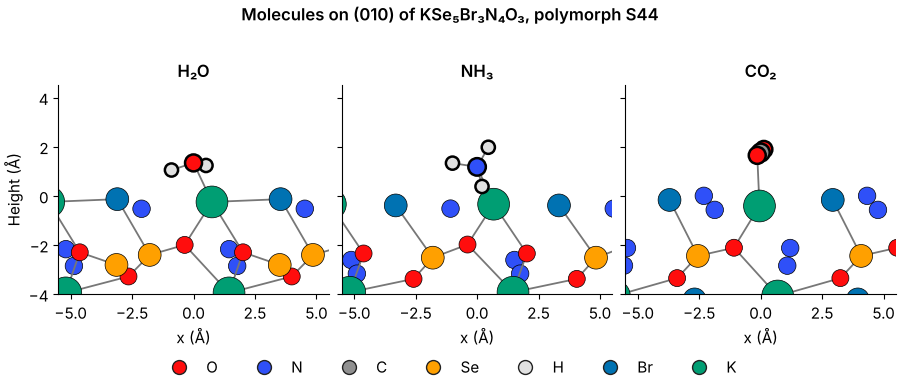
The geometries of the most strongly bound molecules in PET-MAD, seen along y, with a slice of the slab 7.2 Å deep. The molecule's atoms have heavy outlines and are drawn in front, and heights are from the face's outermost atom, which can lie outside the slice.

### Limits

These are static energies at 0 K for one molecule in each cell, with no zero-point energy or entropy. No barrier to splitting was calculated, and a search from random starts can miss the lowest site. Molecules with a spin, such as O₂, were left out, as PET-MAD has none. CO₂ was only started straight, and its lowest try stayed nearly so. Bent and bonded to the face, it might bind far more strongly. The lowest try of H₂O, split hadn't finished relaxing, so its energy is an upper bound in PET-MAD. Under H₂O an atom of the face moves 1.2 Å. Under H₂O, split, an atom of the face moves 1.4 Å.
